# Simulated properties of BaSrMo3PbO9, polymorph F2

The nominal charges in BaSrMo3PbO9 are Ba +2, Sr +2, Mo +4, Pb +2 and O -2. A structure search gave the polymorphs and their orderings their names. “The learned potential” is the interatomic potential of that search. Our DFT code, like VASP, is a plane-wave DFT code. These logs supplement a report on the compound, whose other calculations supply the inputs that aren't derived here.

F2-1, one ordering of polymorph F2, as relaxed in r²SCAN+rVV10 with no U, in fractional coordinates:
P-1; a 7.013, b 7.432, c 7.479, α 98.9, β 92.1, γ 92.7
Ba 2i 0.167 0.039 0.798
Sr 2i 0.490 0.639 0.846
Mo 2i 0.337 0.729 0.439
Mo 2i 0.000 0.607 0.894
Mo 2i 0.665 0.055 0.782
Pb 2i 0.842 0.679 0.506
O 2i 0.157 0.797 0.046
O 2i 0.501 0.735 0.229
O 2i 0.806 0.575 0.075
O 2i 0.162 0.548 0.295
O 1d 0.500 0.000 0.000
O 2i 0.820 0.819 0.823
O 2i 0.506 0.120 0.378
O 2i 0.840 0.073 0.578
O 2i 0.838 0.335 0.337
O 1h 0.500 0.500 0.500
Ba has 11 O at 2.77–2.90 Å; Sr has 11 O at 2.64–3.01 Å; Mo has 6 O at 1.91–2.20 Å; Pb has 6 O at 2.42–2.89 Å (uncounted ones from 2.91); Mo–Mo contacts of 2.42–2.48 Å.
By those neighbours, the Ba polyhedra share corners, edges and faces with one another and form sheets; the Sr polyhedra share corners and faces with one another and form sheets; the Mo polyhedra share corners and edges with one another and form a three-dimensional network; the Pb polyhedra share corners and edges with one another and form chains. All the bonds between cations and anions together form a three-dimensional network.

F2-20, an ordering of polymorph F2, as relaxed in r²SCAN+rVV10 with no U, in fractional coordinates:
P1; a 9.697, b 9.977, c 10.065, α 68.8, β 63.8, γ 64.1
Ba 0.588 0.447 0.222
Ba 0.916 0.046 0.286
Ba 0.085 0.956 0.713
Ba 0.413 0.547 0.785
Sr 0.748 0.886 0.107
Sr 0.580 0.734 0.931
Sr 0.245 0.394 0.598
Sr 0.252 0.110 0.899
Mo 0.000 0.608 0.891
Mo 0.834 0.220 0.947
Mo 0.663 0.280 0.556
Mo 0.498 0.893 0.611
Mo 0.832 0.436 0.730
Mo 0.664 0.060 0.776
Mo 0.499 0.108 0.394
Mo 0.336 0.721 0.443
Mo 0.167 0.783 0.049
Mo 0.000 0.394 0.105
Mo 0.334 0.939 0.224
Mo 0.169 0.564 0.268
Pb 0.760 0.612 0.417
Pb 0.921 0.765 0.586
Pb 0.076 0.244 0.414
Pb 0.425 0.256 0.082
O 0.911 0.294 0.046
O 0.822 0.596 0.087
O 0.512 0.745 0.239
O 0.908 0.546 0.793
O 0.336 0.842 0.836
O 0.493 0.497 0.503
O 0.588 0.959 0.705
O 0.986 0.755 0.246
O 0.674 0.907 0.408
O 0.591 0.203 0.456
O 0.997 0.500 0.496
O 0.667 0.666 0.666
O 0.750 0.126 0.872
O 0.654 0.423 0.926
O 0.843 0.082 0.580
O 0.245 0.878 0.128
O 0.159 0.663 0.660
O 0.830 0.832 0.831
O 0.409 0.797 0.543
O 0.326 0.098 0.597
O 0.017 0.247 0.751
O 0.415 0.039 0.294
O 0.841 0.338 0.338
O 0.999 0.001 0.999
O 0.093 0.461 0.198
O 0.480 0.252 0.751
O 0.173 0.405 0.901
O 0.091 0.704 0.953
O 0.501 0.997 0.000
O 0.169 0.170 0.168
O 0.250 0.628 0.369
O 0.156 0.920 0.422
O 0.351 0.588 0.074
O 0.743 0.372 0.635
O 0.662 0.158 0.164
O 0.333 0.333 0.329
Ba has 11 O at 2.71–2.94 Å; Sr has 11 O at 2.55–3.01 Å; Mo has 6 O at 1.91–2.23 Å; Pb has 5 to 7 O at 2.42–2.91 Å (uncounted ones from 2.90); Mo–Mo contacts of 2.42–2.49 Å.
By those neighbours, the Ba polyhedra share corners, edges and faces with one another and form sheets; the Sr polyhedra share corners and faces with one another and form sheets; the Mo polyhedra share corners and edges with one another and form a three-dimensional network; the Pb polyhedra share corners and edges with one another and form isolated groups. All the bonds between cations and anions together form a three-dimensional network.

F2-219, an ordering of polymorph F2, as partly relaxed in r²SCAN+rVV10 with no U, in fractional coordinates:
P1; a 9.690, b 10.000, c 10.048, α 69.0, β 63.8, γ 64.0
Ba 0.749 0.877 0.119
Ba 0.585 0.455 0.219
Ba 0.917 0.786 0.547
Ba 0.419 0.275 0.057
Sr 0.246 0.393 0.602
Sr 0.084 0.946 0.725
Sr 0.414 0.568 0.770
Sr 0.252 0.102 0.898
Mo 0.005 0.612 0.882
Mo 0.835 0.223 0.941
Mo 0.660 0.274 0.563
Mo 0.496 0.894 0.609
Mo 0.836 0.439 0.727
Mo 0.669 0.055 0.779
Mo 0.494 0.114 0.393
Mo 0.331 0.722 0.450
Mo 0.170 0.773 0.058
Mo 0.005 0.395 0.102
Mo 0.332 0.939 0.228
Mo 0.169 0.553 0.277
Pb 0.910 0.071 0.248
Pb 0.754 0.588 0.418
Pb 0.580 0.744 0.921
Pb 0.070 0.223 0.421
O 0.918 0.294 0.040
O 0.828 0.590 0.083
O 0.508 0.743 0.250
O 0.924 0.536 0.790
O 0.337 0.836 0.836
O 0.495 0.500 0.512
O 0.588 0.956 0.705
O 0.991 0.752 0.253
O 0.672 0.913 0.411
O 0.581 0.206 0.465
O 0.996 0.496 0.497
O 0.662 0.664 0.667
O 0.751 0.127 0.873
O 0.655 0.420 0.922
O 0.846 0.082 0.581
O 0.248 0.869 0.133
O 0.170 0.667 0.668
O 0.838 0.834 0.829
O 0.407 0.800 0.546
O 0.320 0.094 0.599
O 0.017 0.242 0.747
O 0.415 0.038 0.296
O 0.839 0.338 0.338
O 0.006 0.002 0.002
O 0.092 0.459 0.198
O 0.482 0.251 0.760
O 0.183 0.409 0.902
O 0.091 0.707 0.954
O 0.497 0.992 0.998
O 0.163 0.166 0.168
O 0.248 0.626 0.377
O 0.154 0.922 0.429
O 0.348 0.575 0.075
O 0.742 0.375 0.633
O 0.673 0.165 0.170
O 0.332 0.334 0.337
Ba has 11 O at 2.70–2.97 Å; Sr has 11 O at 2.59–2.98 Å; Mo has 6 O at 1.91–2.24 Å; Pb has 5 to 7 O at 2.39–2.92 Å (uncounted ones from 2.88); Mo–Mo contacts of 2.45–2.49 Å.
By those neighbours, the Ba polyhedra share corners, edges and faces with one another and form a three-dimensional network; the Sr polyhedra share corners, edges and faces with one another and form chains; the Mo polyhedra share corners and edges with one another and form a three-dimensional network; the Pb polyhedra share corners and edges with one another and form isolated groups. All the bonds between cations and anions together form a three-dimensional network.

A calculation below may use another cell or other axes, or relax the structure again.

## Magnetism of BaSrMo3PbO9, polymorph F2

These runs look for the magnetic ground state. They fix a Hubbard U, try several fillings of the open shells, and go on to compare spin orders where there are any to compare.

Starting structure, polymorph F2 (state F2-219), from a relaxation in r²SCAN+rVV10 that didn't meet its tolerances
atoms  volume (Å³ an atom)
60     12.808

Our DFT code, linear response in r²SCAN+U, polymorph F2, in a first state, with U in = Mo 4.0 eV, cell repeated 1×1×1
Crystal: 60 atoms, lattice volume = 768.459 Å³
Mo (atom 2 and its equivalents): n₀ = 4.2442, χ₀ = -0.4813 eV⁻¹, χ = -0.1801 eV⁻¹, U = 3.394 eV
Mo (atom 3 and its equivalents): n₀ = 4.2738, χ₀ = -0.4858 eV⁻¹, χ = -0.1796 eV⁻¹, U = 3.423 eV
Mo (atom 12 and its equivalents): n₀ = 4.2394, χ₀ = -0.4793 eV⁻¹, χ = -0.1788 eV⁻¹, U = 3.430 eV
Mo (atom 13 and its equivalents): n₀ = 4.2542, χ₀ = -0.4777 eV⁻¹, χ = -0.1786 eV⁻¹, U = 3.430 eV
Mo (atom 22 and its equivalents): n₀ = 4.2412, χ₀ = -0.4925 eV⁻¹, χ = -0.1792 eV⁻¹, U = 3.468 eV
Mo (atom 23 and its equivalents): n₀ = 4.2649, χ₀ = -0.4794 eV⁻¹, χ = -0.1796 eV⁻¹, U = 3.405 eV
Mo (atom 32 and its equivalents): n₀ = 4.2497, χ₀ = -0.4866 eV⁻¹, χ = -0.1801 eV⁻¹, U = 3.418 eV
Mo (atom 33 and its equivalents): n₀ = 4.2452, χ₀ = -0.4653 eV⁻¹, χ = -0.1788 eV⁻¹, U = 3.370 eV
(the other sites' lines are left out, though they count in each element's mean)

Our DFT code, linear response in r²SCAN+U, polymorph F2, in the lowest state of the search below, with U in = Mo 3.42 eV, cell repeated 1×1×1
Crystal: 60 atoms, lattice volume = 768.459 Å³
Mo (atom 2 and its equivalents): n₀ = 4.2704, χ₀ = -0.5240 eV⁻¹, χ = -0.1835 eV⁻¹, U = 3.455 eV
Mo (atom 3 and its equivalents): n₀ = 4.2969, χ₀ = -0.5168 eV⁻¹, χ = -0.1827 eV⁻¹, U = 3.456 eV
Mo (atom 12 and its equivalents): n₀ = 4.2598, χ₀ = -0.5178 eV⁻¹, χ = -0.1821 eV⁻¹, U = 3.479 eV
Mo (atom 13 and its equivalents): n₀ = 4.2734, χ₀ = -0.5144 eV⁻¹, χ = -0.1818 eV⁻¹, U = 3.476 eV
Mo (atom 22 and its equivalents): n₀ = 4.2603, χ₀ = -0.5237 eV⁻¹, χ = -0.1824 eV⁻¹, U = 3.494 eV
Mo (atom 23 and its equivalents): n₀ = 4.2938, χ₀ = -0.5245 eV⁻¹, χ = -0.1832 eV⁻¹, U = 3.469 eV
Mo (atom 32 and its equivalents): n₀ = 4.2765, χ₀ = -0.5302 eV⁻¹, χ = -0.1836 eV⁻¹, U = 3.478 eV
Mo (atom 33 and its equivalents): n₀ = 4.2753, χ₀ = -0.5160 eV⁻¹, χ = -0.1825 eV⁻¹, U = 3.454 eV
(the other sites' lines are left out, though they count in each element's mean)

U by element, polymorph F2. The U used comes from the state before the last search, as the mean over that element's sites, and the last column is how far it moves when recalculated in that search's lowest state
element  U used (eV)  from             change (eV)
Mo       3.42         linear response  0.05

Occupation-matrix control in r²SCAN+U, polymorph F2, Mo with 1 electrons: 5 of 5 starts converged (the shell has 5 high-spin fillings), and the lowest 5 are listed
start            above lowest (eV an ion)  gap (eV)  moments (μB)
↑ x2-y2, ↓ none  0.0000                    0.84      Mo |m| 0.38 to 0.82
↑ z2, ↓ none     0.0000                    0.84      Mo |m| 0.38 to 0.82
↑ xy, ↓ none     0.0136                    0.73      Mo |m| 0.35 to 0.85
↑ yz, ↓ none     0.0788                    0.84      Mo |m| 0.41 to 0.67
↑ xz, ↓ none     0.0789                    0.83      Mo |m| 0.42 to 0.66

The routes to the ground state at that U, polymorph F2. Each is named for its start, which the run is free to leave. The fillings tried have the nominal charge's count of electrons, or one within an electron of it. Where none of them beat the state that the search began with, an element's lowest filling is that state's
route                          E (eV)         gap (eV)  moments (μB)
lowest of all                  -165842.27974  0.976     Mo |m| 0.74 to 0.81
each element's lowest filling  -165840.78453  0.841     Mo |m| 0.43 to 0.64
Our code's search              -165842.27974  0.976     Mo |m| 0.74 to 0.81
U-ramping                      not converged            none

The state that goes on, after relaxation of the cell and atoms in r²SCAN+U+D4, polymorph F2
state      atoms  volume (Å³ an atom)  space group  E (eV)         gap (eV)  moments (μB)
filling 1  60     13.498               P1           -165849.00633  0.941     Mo |m| 0.01 to 1.10

The primitive cell to which the supercells and wavevectors below refer, and its spins, polymorph F2
a =   9.7702   0.0413   0.1176  (Å; length 9.771)
b =   4.4482   9.1311  -0.1349  (Å; length 10.158)
c =   4.6086   1.7200   9.1169  (Å; length 10.359)
element  fractional position   moment (μB)
Mo       0.0000 0.6270 0.8708  +1.10
Mo       0.8388 0.2094 0.9527  +1.03
Mo       0.6674 0.0442 0.7951  +1.07
Mo       0.4952 0.1222 0.3799  +1.10
Mo       0.3311 0.7116 0.4615  +1.08
Mo       0.1700 0.5391 0.2908  +1.09
The search's lowest state had opposed moments. At least one of them, on Mo, is too small in this relaxed state to count among these spins, so every order below may lie above a state that keeps it.

The order that is called the lowest from here on, polymorph F2
uuuudddddduu in 100/011/002

The lowest order after its own relaxation in r²SCAN+U+D4, polymorph F2. A supercell has its own k-mesh, so this energy doesn't compare with the primitive cell's
state         atoms  volume (Å³ an atom)  space group  E (eV)         gap (eV)  moments (μB)
lowest order  120    13.477               P1           -331698.52181  1.139     Mo |m| 0.00 to 1.11



Our DFT code, the lowest of the runs with spin–orbit coupling, polymorph F2. Fully relativistic potentials give this energy a zero of its own.
r²SCAN+U gives a shell that isn't half full too little orbital moment, in an f shell by several times, so its orbital and total moments here are unreliable
Magnetization: |M| = 0.0000 μB,  M = (+0.0000, +0.0000, +0.0000) μB
E sigma→0 (E₀):  -331136.356475 eV
--- Hubbard shell moments (per corrected site; Tr N in electrons; μ in μ_B) ---
  shell 0 (Mo): Tr N=4.1803  μ_S=(-0.4177, -0.1287, +1.6851)  μ_L=(-0.0162, +0.0120, -0.0210)  μ=(-0.4339, -0.1167, +1.6641)
  shell 1 (Mo): Tr N=4.2055  μ_S=(-0.4235, -0.1305, +1.7038)  μ_L=(-0.0097, +0.0099, -0.0254)  μ=(-0.4332, -0.1207, +1.6784)
  shell 2 (Mo): Tr N=4.1683  μ_S=(-0.0066, -0.0010, +0.0263)  μ_L=(+0.0068, +0.0005, -0.0007)  μ=(+0.0003, -0.0005, +0.0256)
  shell 3 (Mo): Tr N=4.1924  μ_S=(+0.0116, +0.0006, -0.0417)  μ_L=(-0.0004, +0.0081, +0.0023)  μ=(+0.0112, +0.0087, -0.0394)
  shell 4 (Mo): Tr N=4.1727  μ_S=(-0.0239, -0.0083, +0.0913)  μ_L=(+0.0158, -0.0012, -0.0019)  μ=(-0.0081, -0.0095, +0.0894)
  (the other shells' lines are left out)

Our DFT code, high-frequency dielectric response in HSE06, polymorph F2
The run left the spins that it started with, so it sets no share of exact exchange, and the final method is HSE06+D4.

### Limits

An order is the lowest only among the collinear ones that were tried, and on the one state of the open shells that they started from. Any temperature is for classical spins with fitted couplings. For an open f shell that isn't half filled, those leave out the shell's large anisotropy, and the temperature is no prediction.

## Charges and bonding of BaSrMo3PbO9 in polymorph F2

Values are weighted means over 2 orderings of this polymorph, ordering F2-1 (P-1) (60%) and ordering F2-20 (P1) (33%), which together stand for 94% of its weight at 300 K. Each one's share includes the orderings that it stands for, which have no DFT of their own. Their spin orders differ, so the means and the spread mix the effect of that with the effect of the atoms' order.

Bader's analysis divides space at the surfaces across which the electron density has no gradient, so that each nucleus has a basin. The basins were found in the density of all electrons, rebuilt from the projector-augmented waves, with the weights of Yu and Trinkle in critic2. The smooth valence density was then added up in them, since a grid can't resolve the cusps at the nuclei.

### Ordering F2-1 (P-1)

The cell has 30 atoms, and these vectors in Å, which fix the axes x, y and z and all fractional coordinates: a₁ = (7.0129, 0.0028, -0.0001); a₂ = (-0.3534, 7.4240, -0.0034); a₃ = (-0.2745, -1.1657, 7.3824). The density is that of r²SCAN+rVV10 in VASP at 600 eV, on a 5×5×5 mesh of k-points, and is tabulated on a grid of 108×108×108 points.

```
       N       E                     dE             d eps       ncg     rms          rms(c)
DAV:   1    -0.540061218321E+03   -0.54006E+03   -0.84377E+00 29208   0.184E+01    0.127E+01
DAV:   2    -0.540311676695E+03   -0.25046E+00   -0.44476E+00 33984   0.110E+01    0.892E+00
DAV:   3    -0.539970315766E+03    0.34136E+00   -0.52667E+00 33288   0.802E+00    0.628E+00
DAV:   4    -0.539871738656E+03    0.98577E-01   -0.44488E-01 35896   0.419E+00    0.144E+00
DAV:   5    -0.539872176884E+03   -0.43823E-03   -0.14805E-01 37352   0.200E+00    0.726E-01
DAV:   6    -0.539869533256E+03    0.26436E-02   -0.25145E-02 37336   0.951E-01    0.350E-01
DAV:   7    -0.539869736723E+03   -0.20347E-03   -0.61584E-03 38816   0.411E-01    0.247E-01
DAV:   8    -0.539869862986E+03   -0.12626E-03   -0.78310E-04 37528   0.178E-01    0.687E-02
DAV:   9    -0.539869883067E+03   -0.20081E-04   -0.13253E-04 30160   0.706E-02    0.369E-02
DAV:  10    -0.539869887627E+03   -0.45597E-05   -0.37200E-05 18728   0.428E-02
   1 F= -.53986989E+03 E0= -.53985807E+03  d E =-.236333E-01
```

This is critic2's table, with the atoms in order of atomic number. Volumes are in bohr³, each of 0.14818 Å³. The last column has the valence electrons in each basin, and the columns cp, ncp and mult, which label the sites, aren't used. Nor are Pop and Lap, the sums of the whole density and its Laplacian, which the cusps spoil.

```
* Integrated atomic properties
# Integrable properties 1 to 4
# Id   cp   ncp   Name  Z   mult     Volume            Pop             Lap          electrons
  1    1    1      O    8   --   7.71141716E+01  9.35729812E+00  1.05598745E+00  7.18215796E+00
  2    2    2      O    8   --   8.32493051E+01  9.16881057E+00 -3.70062163E-03  7.17219915E+00
  3    3    3      O    8   --   8.31533207E+01  9.32130798E+00  3.50078884E-01  7.17412050E+00
  4    4    4      O    8   --   7.43981982E+01  9.16695716E+00 -5.05094463E-01  7.18277211E+00
  5    5    5      O    8   --   8.34026505E+01  9.66284746E+00  3.83649610E-01  7.33150374E+00
  6    6    6      O    8   --   8.06471850E+01  9.27846364E+00 -8.06250473E-02  7.31712291E+00
  7    7    7      O    8   --   7.59586963E+01  9.18065589E+00 -1.67017581E-01  7.17223733E+00
  8    8    8      O    8   --   7.82797391E+01  9.13309109E+00  3.93122820E-01  7.15848856E+00
  9    9    8      O    8   --   7.82797391E+01  9.13309109E+00  3.93122820E-01  7.15848856E+00
  10   10   7      O    8   --   7.59586963E+01  9.18065589E+00 -1.67017581E-01  7.17223733E+00
  11   11   9      O    8   --   8.03905314E+01  9.27872955E+00  3.84939874E-02  7.31513748E+00
  12   12   6      O    8   --   8.06471850E+01  9.27846364E+00 -8.06250473E-02  7.31712291E+00
  13   13   4      O    8   --   7.43981982E+01  9.16695716E+00 -5.05094463E-01  7.18277211E+00
  14   14   3      O    8   --   8.31533207E+01  9.32130798E+00  3.50078884E-01  7.17412050E+00
  15   15   2      O    8   --   8.32493051E+01  9.16881057E+00 -3.70062163E-03  7.17219915E+00
  16   16   1      O    8   --   7.71141716E+01  9.35729812E+00  1.05598745E+00  7.18215796E+00
  17   17   9      O    8   --   8.03905314E+01  9.27872955E+00  3.84939874E-02  7.31513748E+00
  18   18   10     O    8   --   8.32704101E+01  9.66263787E+00  1.92372117E-01  7.33106584E+00
  19   19   11     Sr   38  --   1.07500215E+02  3.54207537E+01  1.95485496E-01  8.37797435E+00
  20   20   11     Sr   38  --   1.07500215E+02  3.54207537E+01  1.95485496E-01  8.37797435E+00
  21   21   12     Mo   42  --   6.76552279E+01  3.81626740E+01 -4.95764677E-02  1.18200878E+01
  22   22   13     Mo   42  --   6.83922099E+01  3.82496836E+01 -2.86263776E-03  1.18855582E+01
  23   23   14     Mo   42  --   6.75795651E+01  3.84939720E+01  5.48480582E-01  1.18408162E+01
  24   24   14     Mo   42  --   6.75795651E+01  3.84939720E+01  5.48480582E-01  1.18408162E+01
  25   25   13     Mo   42  --   6.83922099E+01  3.82496836E+01 -2.86263777E-03  1.18855582E+01
  26   26   12     Mo   42  --   6.76552279E+01  3.81626740E+01 -4.95764677E-02  1.18200878E+01
  27   27   15     Ba   56  --   1.40341939E+02  5.44764893E+01 -1.79871497E+00  8.43501618E+00
  28   28   15     Ba   56  --   1.40341939E+02  5.44764893E+01 -1.79871497E+00  8.43501618E+00
  29   29   16     Pb   82  --   1.28810264E+02  7.54096461E+01 -2.62068299E-01  1.46350252E+01
  30   30   16     Pb   82  --   1.28810264E+02  7.54096461E+01 -2.62068299E-01  1.46350252E+01
------------------------------------------------------------------------------------------------
  Sum                            2.59361420E+03  7.27522551E+02 -1.49230628E-12  2.63999998E+02
```

critic2 took 3.1 s, reading the grids included, with 16 threads (AMD EPYC).

The basins hold 264.000 of the cell's 264 valence electrons, and fill 384.33 of its 384.33 Å³. An atom's charge is the valence count that the calculation gives it, less the electrons N in its basin. Its radius is that of a sphere of the basin's volume.

| Site | Atoms | Fractional position | Valence | N | Charge (e) | Volume (Å³) | Radius (Å) |
| --- | --- | --- | --- | --- | --- | --- | --- |
| Ba | 2 | 0.167 0.039 0.798 | 10 | 8.435 | +1.565 | 20.80 | 1.71 |
| Sr | 2 | 0.490 0.639 0.846 | 10 | 8.378 | +1.622 | 15.93 | 1.56 |
| Mo1 | 2 | 0.337 0.729 0.439 | 14 | 11.820 | +2.180 | 10.03 | 1.34 |
| Mo2 | 2 | 0.000 0.607 0.894 | 14 | 11.886 | +2.114 | 10.13 | 1.34 |
| Mo3 | 2 | 0.665 0.055 0.782 | 14 | 11.841 | +2.159 | 10.01 | 1.34 |
| Pb | 2 | 0.842 0.679 0.506 | 16 | 14.635 | +1.365 | 19.09 | 1.66 |
| O1 | 2 | 0.157 0.797 0.046 | 6 | 7.182 | -1.182 | 11.43 | 1.40 |
| O2 | 2 | 0.501 0.735 0.229 | 6 | 7.172 | -1.172 | 12.34 | 1.43 |
| O3 | 2 | 0.806 0.575 0.075 | 6 | 7.174 | -1.174 | 12.32 | 1.43 |
| O4 | 2 | 0.162 0.548 0.295 | 6 | 7.183 | -1.183 | 11.02 | 1.38 |
| O5 | 1 | 0.500 0.000 0.000 | 6 | 7.332 | -1.332 | 12.36 | 1.43 |
| O6 | 2 | 0.820 0.819 0.823 | 6 | 7.317 | -1.317 | 11.95 | 1.42 |
| O7 | 2 | 0.506 0.120 0.378 | 6 | 7.172 | -1.172 | 11.26 | 1.39 |
| O8 | 2 | 0.840 0.073 0.578 | 6 | 7.159 | -1.159 | 11.60 | 1.40 |
| O9 | 2 | 0.838 0.335 0.337 | 6 | 7.315 | -1.315 | 11.91 | 1.42 |
| O10 | 1 | 0.500 0.500 0.500 | 6 | 7.331 | -1.331 | 12.34 | 1.43 |

For an error bar the charges were found again in r²SCAN with lighter settings: 500 eV, a 4×3×3 mesh, a grid of 90×90×90 points and no rVV10.

```
* Integrated atomic properties
# Integrable properties 1 to 4
# Id   cp   ncp   Name  Z   mult     Volume            Pop             Lap          electrons
  1    1    1      O    8   --   7.70579621E+01  9.24463354E+00  2.76790862E-01  7.18054378E+00
  2    2    2      O    8   --   8.32155695E+01  9.19499274E+00  6.00487180E-02  7.17228007E+00
  3    3    3      O    8   --   8.31190498E+01  9.13288504E+00 -2.13549269E-01  7.17399390E+00
  4    4    4      O    8   --   7.43382230E+01  9.08010621E+00  1.58525866E-01  7.18186628E+00
  5    5    5      O    8   --   8.33436334E+01  9.98817311E+00  5.02893246E-01  7.33231588E+00
  6    6    6      O    8   --   8.06012764E+01  9.36689470E+00 -6.09685125E-01  7.31859911E+00
  7    7    7      O    8   --   7.59026092E+01  9.15886856E+00  3.36621073E-02  7.17117818E+00
  8    8    8      O    8   --   7.81991141E+01  9.10131682E+00 -9.57035533E-01  7.15806915E+00
  9    9    8      O    8   --   7.81991141E+01  9.10131682E+00 -9.57035533E-01  7.15806915E+00
  10   10   7      O    8   --   7.59026092E+01  9.15886856E+00  3.36621073E-02  7.17117818E+00
  11   11   9      O    8   --   8.03667306E+01  9.27454113E+00 -1.53959811E-01  7.31702552E+00
  12   12   6      O    8   --   8.06012764E+01  9.36689470E+00 -6.09685125E-01  7.31859911E+00
  13   13   4      O    8   --   7.43382230E+01  9.08010621E+00  1.58525866E-01  7.18186628E+00
  14   14   3      O    8   --   8.31190498E+01  9.13288504E+00 -2.13549269E-01  7.17399390E+00
  15   15   2      O    8   --   8.32155695E+01  9.19499274E+00  6.00487180E-02  7.17228007E+00
  16   16   1      O    8   --   7.70579621E+01  9.24463354E+00  2.76790862E-01  7.18054378E+00
  17   17   9      O    8   --   8.03667306E+01  9.27454113E+00 -1.53959811E-01  7.31702552E+00
  18   18   10     O    8   --   8.32329428E+01  9.98891148E+00 -7.80625605E-01  7.33270197E+00
  19   19   11     Sr   38  --   1.07568916E+02  3.48555302E+01  1.10966083E-01  8.37710944E+00
  20   20   11     Sr   38  --   1.07568916E+02  3.48555302E+01  1.10966083E-01  8.37710944E+00
  21   21   12     Mo   42  --   6.77157324E+01  3.78041136E+01  3.84132440E-02  1.18212050E+01
  22   22   13     Mo   42  --   6.84749305E+01  3.80901236E+01 -2.32158586E-02  1.18862802E+01
  23   23   14     Mo   42  --   6.76348050E+01  3.87758116E+01  5.75159817E-01  1.18415877E+01
  24   24   14     Mo   42  --   6.76348050E+01  3.87758116E+01  5.75159817E-01  1.18415877E+01
  25   25   13     Mo   42  --   6.84749305E+01  3.80901236E+01 -2.32158586E-02  1.18862802E+01
  26   26   12     Mo   42  --   6.77157324E+01  3.78041136E+01  3.84132440E-02  1.18212050E+01
  27   27   15     Ba   56  --   1.40432111E+02  5.31866875E+01  4.57024841E-01  8.43455027E+00
  28   28   15     Ba   56  --   1.40432111E+02  5.31866875E+01  4.57024841E-01  8.43455027E+00
  29   29   16     Pb   82  --   1.28891781E+02  7.44311737E+01  3.85720240E-01  1.46332070E+01
  30   30   16     Pb   82  --   1.28891781E+02  7.44311737E+01  3.85720240E-01  1.46332070E+01
------------------------------------------------------------------------------------------------
  Sum                            2.59361420E+03  7.21372442E+02 -3.48165941E-12  2.64000009E+02
```

critic2 took 2.5 s, reading the grids included, with 16 threads (AMD EPYC).

The error bar is the size of the change in each element's mean. It covers the settings, but neither the functional nor the choice of how to divide space.

| Element | First run (e) | Lighter settings (e) | ± |
| --- | --- | --- | --- |
| Ba | +1.565 | +1.565 | 0.000 |
| Sr | +1.622 | +1.623 | 0.001 |
| Mo | +2.151 | +2.150 | 0.001 |
| Pb | +1.365 | +1.367 | 0.002 |
| O | -1.223 | -1.223 | 0.000 |

Hirshfeld's rule divides space otherwise. It shares the density at each point among the atoms in proportion to their free, neutral densities, and usually gives smaller charges. Here it was applied to the smooth valence density of the first run.

```
* Integrated atomic properties
# Integrable properties 1 to 4
# Id   cp   ncp   Name  Z   mult     Volume            Pop             Lap          electrons
  1    1    1      O    8   --   5.05530415E+01  8.48044224E+00 -2.58435641E+00  6.30441181E+00
  2    2    2      O    8   --   5.38298111E+01  8.31393901E+00 -2.45874436E+00  6.31690362E+00
  3    3    3      O    8   --   5.38186994E+01  8.46758653E+00 -2.47223454E+00  6.31997796E+00
  4    4    4      O    8   --   4.90546349E+01  8.29103176E+00 -2.52763441E+00  6.30495325E+00
  5    5    5      O    8   --   5.26788722E+01  8.70922786E+00 -2.73038622E+00  6.37804846E+00
  6    6    6      O    8   --   5.18120162E+01  8.33421942E+00 -2.66180901E+00  6.37226890E+00
  7    7    7      O    8   --   5.01835556E+01  8.31367653E+00 -2.52060884E+00  6.30419356E+00
  8    8    8      O    8   --   5.25572968E+01  8.30700584E+00 -2.40117750E+00  6.33160515E+00
  9    9    8      O    8   --   5.25572968E+01  8.30700584E+00 -2.40117750E+00  6.33160515E+00
  10   10   7      O    8   --   5.01835556E+01  8.31367653E+00 -2.52060884E+00  6.30419356E+00
  11   11   9      O    8   --   5.17982595E+01  8.34449252E+00 -2.62183569E+00  6.38009008E+00
  12   12   6      O    8   --   5.18120162E+01  8.33421942E+00 -2.66180901E+00  6.37226890E+00
  13   13   4      O    8   --   4.90546349E+01  8.29103176E+00 -2.52763441E+00  6.30495325E+00
  14   14   3      O    8   --   5.38186994E+01  8.46758653E+00 -2.47223454E+00  6.31997796E+00
  15   15   2      O    8   --   5.38298111E+01  8.31393901E+00 -2.45874436E+00  6.31690362E+00
  16   16   1      O    8   --   5.05530415E+01  8.48044224E+00 -2.58435641E+00  6.30441181E+00
  17   17   9      O    8   --   5.17982595E+01  8.34449252E+00 -2.62183569E+00  6.38009008E+00
  18   18   10     O    8   --   5.28483407E+01  8.72179203E+00 -2.64618846E+00  6.38976261E+00
  19   19   11     Sr   38  --   1.56443052E+02  3.67117435E+01  4.10896417E+00  9.66443552E+00
  20   20   11     Sr   38  --   1.56443052E+02  3.67117435E+01  4.10896417E+00  9.66443552E+00
  21   21   12     Mo   42  --   1.10896517E+02  3.97157330E+01  4.05766574E+00  1.33724806E+01
  22   22   13     Mo   42  --   1.10846989E+02  3.97564514E+01  3.93940104E+00  1.33917457E+01
  23   23   14     Mo   42  --   1.10671138E+02  4.00250170E+01  3.94372364E+00  1.33726929E+01
  24   24   14     Mo   42  --   1.10671138E+02  4.00250170E+01  3.94372364E+00  1.33726929E+01
  25   25   13     Mo   42  --   1.10846989E+02  3.97564514E+01  3.93940104E+00  1.33917457E+01
  26   26   12     Mo   42  --   1.10896517E+02  3.97157330E+01  4.05766574E+00  1.33724806E+01
  27   27   15     Ba   56  --   1.85768061E+02  5.57829382E+01  4.64354977E+00  9.73551279E+00
  28   28   15     Ba   56  --   1.85768061E+02  5.57829382E+01  4.64354977E+00  9.73551279E+00
  29   29   16     Pb   82  --   1.55810420E+02  7.62014884E+01  2.24338375E+00  1.54448214E+01
  30   30   16     Pb   82  --   1.55810420E+02  7.62014884E+01  2.24338375E+00  1.54448214E+01
------------------------------------------------------------------------------------------------
  Sum                            2.59361420E+03  7.27522551E+02  2.71014322E-11  2.63999998E+02
```

critic2 took 8.4 s, reading the grids included, with 16 threads (AMD EPYC).

| Element | Valence | Mean N | Hirshfeld charge (e) | Bader charge (e) |
| --- | --- | --- | --- | --- |
| Ba | 10 | 9.736 | +0.264 | +1.565 |
| Sr | 10 | 9.664 | +0.336 | +1.622 |
| Mo | 14 | 13.379 | +0.621 | +2.151 |
| Pb | 16 | 15.445 | +0.555 | +1.365 |
| O | 6 | 6.335 | -0.335 | -1.223 |

The nominal charges are oxidation states that were assumed with the composition, and not calculated, so they need not be this structure's. Against them the mean Bader charges are Ba +1.56 for +2 (78%), Sr +1.62 for +2 (81%), Mo +2.15 for +4 (54%), Pb +1.37 for +2 (68%) and O -1.22 for -2 (61%).

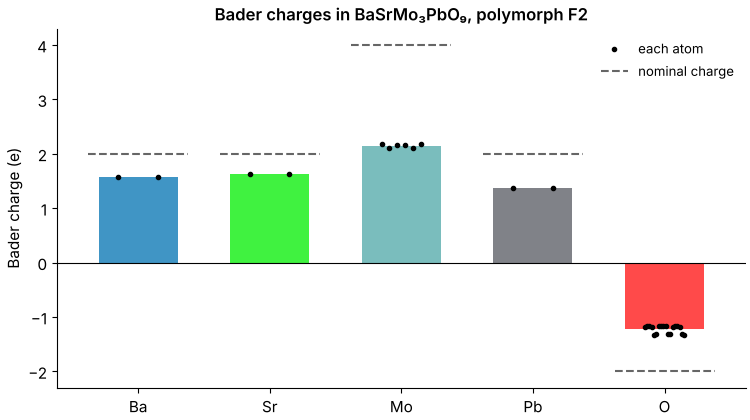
Ordering F2-1 (P-1). The Bader charge of each atom (dots) and each element's mean (bars), with the assumed nominal charges (dashed).

Neighbours are pairs with no third atom in the sphere that they span, and within 1.2 times either atom's nearest distance, with each distance scaled by the two covalent radii. A contact with under a fifth of the density of the densest one between the same elements is left out, as is one whose line dips twice. Along each pair's straight line the density of all electrons was interpolated, and its least value found. That lies close to the bond critical point of an unbent bond. It is low where closed shells touch, and higher where electrons are shared. Its place divides the distance into two radii.

| Pair | Distance (Å) | In the cell | Least density (e/Å³) | First radius (Å) | Second radius (Å) |
| --- | --- | --- | --- | --- | --- |
| Mo1–O7 | 1.912 | 2 | 0.975 | 0.99 | 0.92 |
| Mo2–O1 | 1.936 | 2 | 0.912 | 1.01 | 0.93 |
| Mo3–O1 | 1.937 | 2 | 0.910 | 1.01 | 0.93 |
| Mo1–O4 | 1.944 | 2 | 0.903 | 1.01 | 0.93 |
| Mo3–O7 | 1.952 | 2 | 0.872 | 1.02 | 0.94 |
| Mo2–O4 | 1.966 | 2 | 0.850 | 1.02 | 0.94 |
| Mo1–O8 | 1.985 | 2 | 0.862 | 1.03 | 0.95 |
| Mo1–O2 | 1.985 | 2 | 0.860 | 1.03 | 0.95 |
| Mo2–O3 | 1.992 | 2 | 0.845 | 1.04 | 0.96 |
| Mo2–O3 | 1.997 | 2 | 0.832 | 1.04 | 0.96 |
| Mo3–O2 | 2.005 | 2 | 0.814 | 1.04 | 0.96 |
| Mo3–O8 | 2.005 | 2 | 0.813 | 1.04 | 0.96 |
| Mo3–O5 | 2.116 | 2 | 0.596 | 1.10 | 1.02 |
| Mo3–O6 | 2.157 | 2 | 0.542 | 1.10 | 1.06 |
| Mo2–O6 | 2.182 | 2 | 0.510 | 1.11 | 1.07 |
| Mo2–O9 | 2.189 | 2 | 0.504 | 1.12 | 1.07 |
| Mo1–O10 | 2.190 | 2 | 0.503 | 1.12 | 1.07 |
| Mo1–O9 | 2.202 | 2 | 0.490 | 1.12 | 1.08 |
| Mo2–Mo2 | 2.419 | 1 | 0.742 | 1.21 | 1.21 |
| Mo1–Mo3 | 2.477 | 2 | 0.672 | 1.24 | 1.24 |
| Pb–O6 | 2.450 | 2 | 0.346 | 1.30 | 1.15 |
| Pb–O9 | 2.509 | 2 | 0.306 | 1.33 | 1.18 |
| Sr–O7 | 2.639 | 2 | 0.180 | 1.37 | 1.27 |
| Sr–O10 | 2.642 | 2 | 0.188 | 1.35 | 1.29 |
| Sr–O6 | 2.645 | 2 | 0.187 | 1.35 | 1.30 |
| Sr–O9 | 2.663 | 2 | 0.175 | 1.38 | 1.28 |
| Sr–O3 | 2.689 | 2 | 0.158 | 1.40 | 1.29 |
| Sr–O5 | 2.748 | 2 | 0.149 | 1.40 | 1.35 |
| Sr–O2 | 2.750 | 2 | 0.137 | 1.43 | 1.32 |
| Ba–O1 | 2.773 | 2 | 0.187 | 1.50 | 1.28 |
| Ba–O5 | 2.783 | 2 | 0.190 | 1.50 | 1.28 |
| Ba–O9 | 2.806 | 2 | 0.180 | 1.52 | 1.29 |
| Ba–O8 | 2.809 | 2 | 0.170 | 1.52 | 1.29 |
| Ba–O8 | 2.820 | 2 | 0.166 | 1.52 | 1.30 |
| Ba–O1 | 2.832 | 2 | 0.163 | 1.53 | 1.30 |
| Ba–O2 | 2.839 | 2 | 0.159 | 1.53 | 1.31 |
| Ba–O6 | 2.862 | 2 | 0.159 | 1.55 | 1.32 |
| Ba–O3 | 2.872 | 2 | 0.150 | 1.55 | 1.32 |
| Ba–O6 | 2.897 | 2 | 0.151 | 1.56 | 1.33 |
| Ba–O7 | 2.898 | 2 | 0.142 | 1.56 | 1.33 |
| Ba–Pb | 3.322 | 2 | 0.122 | 1.66 | 1.66 |
| Sr–Sr | 3.321 | 1 | 0.048 | 1.66 | 1.66 |

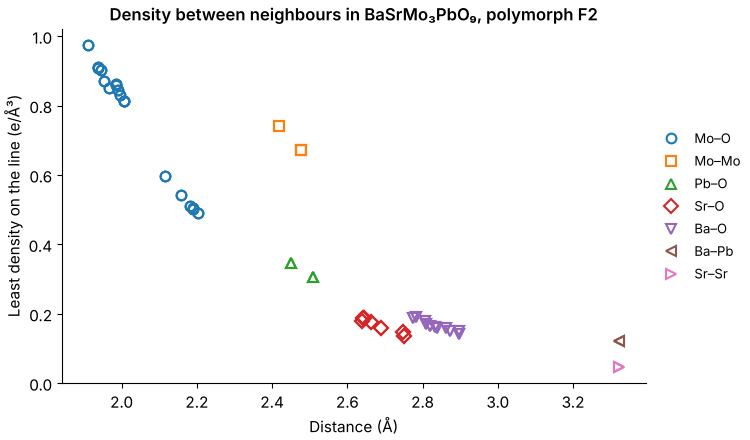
Ordering F2-1 (P-1). The least electron density on the straight line between each pair of neighbours, against their distance.

This is the density in e/Å³ along the densest contact of each pair of elements, against the share of the way from the first atom to the second.

| Share | Mo–O, 1.91 Å | Mo–Mo, 2.42 Å | Pb–O, 2.45 Å | Sr–O, 2.64 Å | Ba–O, 2.78 Å | Ba–Pb, 3.32 Å | Sr–Sr, 3.32 Å |
| --- | --- | --- | --- | --- | --- | --- | --- |
| 0.15 | 47.3 | 15.8 | 33.7 | 12.8 | 23.1 | 10.6 | 5.06 |
| 0.20 | 12.8 | 7.5 | 14.8 | 4.29 | 6.25 | 3 | 2.55 |
| 0.25 | 7.28 | 4.7 | 6.86 | 2.56 | 2.56 | 1.55 | 1.3 |
| 0.30 | 4.89 | 2.71 | 3.1 | 1.5 | 1.5 | 0.866 | 0.59 |
| 0.35 | 3.07 | 1.59 | 1.48 | 0.815 | 0.915 | 0.456 | 0.256 |
| 0.40 | 1.89 | 1.04 | 0.78 | 0.437 | 0.536 | 0.241 | 0.115 |
| 0.45 | 1.26 | 0.806 | 0.476 | 0.254 | 0.319 | 0.146 | 0.0613 |
| 0.50 | 1 | 0.742 | 0.36 | 0.19 | 0.214 | 0.122 | 0.0477 |
| 0.55 | 1 | 0.806 | 0.355 | 0.204 | 0.191 | 0.15 | 0.0613 |
| 0.60 | 1.23 | 1.04 | 0.446 | 0.288 | 0.241 | 0.233 | 0.115 |
| 0.65 | 1.69 | 1.59 | 0.654 | 0.463 | 0.376 | 0.409 | 0.256 |
| 0.70 | 2.42 | 2.71 | 1.07 | 0.806 | 0.657 | 0.798 | 0.59 |
| 0.75 | 3.52 | 4.7 | 1.83 | 1.47 | 1.24 | 1.81 | 1.3 |
| 0.80 | 5.04 | 7.5 | 3.13 | 2.69 | 2.34 | 4.88 | 2.55 |
| 0.85 | 6.94 | 15.8 | 5.12 | 4.72 | 4.3 | 14 | 5.06 |

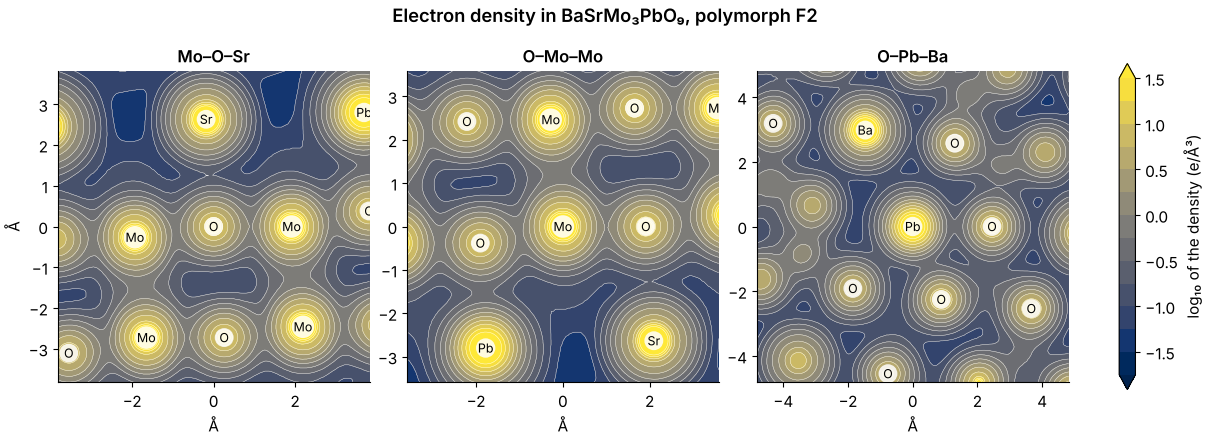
Ordering F2-1 (P-1). The density of all electrons in planes through Mo–O–Sr, O–Mo–Mo and O–Pb–Ba, with contours a quarter of a decade apart. Atoms within 0.35 Å of a plane are labelled.

The electron localisation function, ELF, is near 1 where electrons pair, 0.5 in a uniform gas, and near 0 between closed shells. It was found from the smooth valence orbitals on a grid of 42×48×48 points, so it is only qualitative near a nucleus, and means nothing inside the cores. These are its values along the same lines.

| Share | Mo–O | Mo–Mo | Pb–O | Sr–O | Ba–O | Ba–Pb | Sr–Sr |
| --- | --- | --- | --- | --- | --- | --- | --- |
| 0.25 | 0.79 | 0.80 | 0.15 | 0.89 | 0.89 | 0.90 | 0.87 |
| 0.30 | 0.77 | 0.71 | 0.22 | 0.87 | 0.90 | 0.87 | 0.79 |
| 0.35 | 0.67 | 0.57 | 0.33 | 0.77 | 0.86 | 0.75 | 0.52 |
| 0.40 | 0.47 | 0.45 | 0.35 | 0.47 | 0.72 | 0.41 | 0.16 |
| 0.45 | 0.27 | 0.42 | 0.24 | 0.16 | 0.39 | 0.12 | 0.03 |
| 0.50 | 0.21 | 0.43 | 0.16 | 0.06 | 0.12 | 0.08 | 0.01 |
| 0.55 | 0.31 | 0.42 | 0.21 | 0.13 | 0.09 | 0.21 | 0.03 |
| 0.60 | 0.55 | 0.45 | 0.41 | 0.39 | 0.23 | 0.43 | 0.16 |
| 0.65 | 0.75 | 0.57 | 0.65 | 0.68 | 0.53 | 0.52 | 0.52 |
| 0.70 | 0.82 | 0.71 | 0.79 | 0.81 | 0.75 | 0.53 | 0.79 |
| 0.75 | 0.81 | 0.80 | 0.83 | 0.85 | 0.83 | 0.40 | 0.87 |

| Pair | Mean ELF where the density is least |
| --- | --- |
| Mo–O | 0.20 |
| Mo–Mo | 0.44 |
| Pb–O | 0.16 |
| Sr–O | 0.06 |
| Ba–O | 0.07 |
| Ba–Pb | 0.08 |
| Sr–Sr | 0.01 |

Its maxima above 0.6 that lie over 0.45 Å from every nucleus mark bonding pairs, lone pairs, or the closed outer shell of an anion or a cation. One this close to a heavy atom can lie inside its core. In a void with almost no density the function is unreliable. Those over 0.5 Å beyond the nearest atom's covalent radius aren't listed. This is the highest beside each site.

| Nearest site | ELF | Fractional position | Distance (Å) | Next nearest | Its distance (Å) |
| --- | --- | --- | --- | --- | --- |
| Ba | 0.91 | 0.929 0.021 0.250 | 0.83 | O6 | 2.21 |
| Sr | 0.89 | 0.571 0.438 0.188 | 0.70 | O3 | 2.16 |
| O8 | 0.87 | 0.881 0.021 0.521 | 0.62 | O8 | 2.22 |
| O3 | 0.87 | 0.286 0.438 0.938 | 0.65 | Sr | 2.22 |
| O2 | 0.87 | 0.476 0.333 0.812 | 0.58 | Sr | 2.24 |
| O6 | 0.86 | 0.238 0.229 0.146 | 0.61 | Sr | 2.10 |
| O10 | 0.86 | 0.500 0.479 0.417 | 0.62 | Sr | 2.03 |
| O5 | 0.85 | 0.452 0.062 0.000 | 0.58 | Mo3 | 2.14 |
| O9 | 0.85 | 0.786 0.396 0.333 | 0.60 | Mo1 | 2.24 |
| O1 | 0.84 | 0.143 0.854 0.000 | 0.59 | Mo2 | 2.08 |
| O7 | 0.84 | 0.500 0.125 0.458 | 0.60 | Mo1 | 1.62 |
| Mo1 | 0.84 | 0.714 0.229 0.521 | 0.55 | O8 | 1.59 |
| O4 | 0.84 | 0.214 0.604 0.271 | 0.59 | Mo1 | 1.63 |
| Mo2 | 0.84 | 0.929 0.417 0.125 | 0.55 | O3 | 1.57 |
| Mo3 | 0.84 | 0.738 0.042 0.771 | 0.53 | O8 | 1.68 |

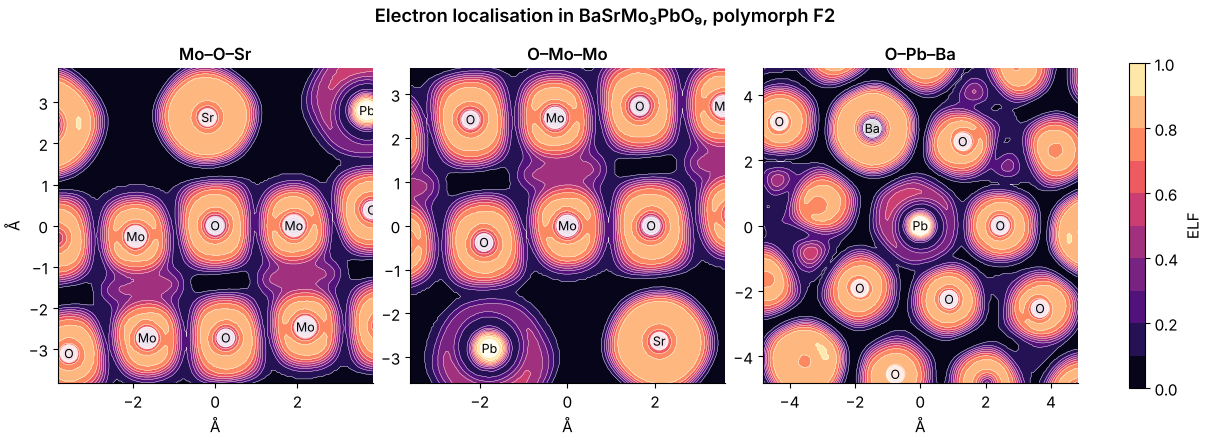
Ordering F2-1 (P-1). The electron localisation function of the valence electrons in planes through Mo–O–Sr, O–Mo–Mo and O–Pb–Ba. Atoms within 0.35 Å of a plane are labelled, and values inside their cores mean nothing. Any specks or ragged edges where the density is low are numerical noise.

VASP averages an electron's electrostatic energy in the smooth density over a small sphere round each nucleus. Between atoms of one element, a lower energy tends to bind the core electrons more tightly. It isn't a core level, which also feels exchange and correlation, and the true shape of the atom's own shells inside its sphere. So calculated core levels can split by more or less. These are VASP's values in eV, with the atoms in order of atomic number.

```
 average (electrostatic) potential at core
       1-117.4981       2-117.1286       3-117.0494       4-117.4886       5-116.2961
       6-116.3807       7-117.5729       8-116.9913       9-116.9913      10-117.5729
      11-116.3831      12-116.3807      13-117.4886      14-117.0494      15-117.1286
      16-117.4981      17-116.3831      18-116.3464      19 -57.8398      20 -57.8398
      21-106.8920      22-106.6789      23-106.7705      24-106.7705      25-106.6789
      26-106.8920      27 -84.2000      28 -84.2000      29 -54.0901      30 -54.0901
```

| Site | Energy at the core (eV) | Below the element's mean (eV) | Madelung potential of the Bader charges (V) | Of the nominal charges (V) |
| --- | --- | --- | --- | --- |
| Ba | -84.200 | 0.00 | -14.17 | -19.62 |
| Sr | -57.840 | 0.00 | -15.41 | -21.15 |
| Mo1 | -106.892 | +0.11 | -23.86 | -41.64 |
| Mo2 | -106.679 | -0.10 | -23.22 | -40.98 |
| Mo3 | -106.770 | -0.01 | -23.60 | -41.68 |
| Pb | -54.090 | 0.00 | -13.79 | -20.51 |
| O1 | -117.498 | +0.52 | +13.97 | +24.97 |
| O2 | -117.129 | +0.15 | +13.72 | +23.35 |
| O3 | -117.049 | +0.07 | +13.53 | +23.56 |
| O4 | -117.489 | +0.51 | +13.46 | +24.61 |
| O5 | -116.296 | -0.68 | +14.00 | +21.44 |
| O6 | -116.381 | -0.60 | +13.36 | +21.11 |
| O7 | -117.573 | +0.59 | +14.10 | +25.08 |
| O8 | -116.991 | +0.01 | +13.51 | +23.71 |
| O9 | -116.383 | -0.60 | +13.14 | +20.98 |
| O10 | -116.346 | -0.63 | +13.55 | +21.04 |

The Madelung potentials are Ewald sums over point charges at the other nuclei. A higher one binds electrons more tightly, but it leaves out the atom's own charge and the shapes of its neighbours, so it need not follow small shifts. Their energy, E = ½ Σ qV, is -12.26 eV per atom with the Bader charges and -34.57 with the nominal ones.

### Ordering F2-20 (P1)

The cell has 60 atoms, and these vectors in Å, which fix the axes x, y and z and all fractional coordinates: a₁ = (9.6968, 0.0002, 0.0002); a₂ = (4.3580, 8.9748, -0.0019); a₃ = (4.4482, 1.8836, 8.8296). The density is that of r²SCAN+rVV10 in VASP at 600 eV, on a 4×4×4 mesh of k-points, and is tabulated on a grid of 144×144×144 points. A Hubbard U − J of 0.6 eV on the d shell of Mo is added, as calculated in VASP for this composition, chosen within the range tried to match HSE06's moment, and the structure is kept as it was relaxed, without a U and with the relaxation's own spins. That relaxation ended with no gap. The spins are all under 0.05 μB, as in the relaxation, which need not be the lowest order.

```
       N       E                     dE             d eps       ncg     rms          rms(c)
DAV:   1     0.140580391520E+05    0.14058E+05   -0.24053E+05 47640   0.244E+03
DAV:   2     0.245979559606E+04   -0.11598E+05   -0.10826E+05 56088   0.114E+03
DAV:   3    -0.678126587999E+03   -0.31379E+04   -0.29668E+04 66736   0.603E+02
DAV:   4    -0.133547965360E+04   -0.65735E+03   -0.63244E+03 85344   0.291E+02
DAV:   5    -0.140852859376E+04   -0.73049E+02   -0.67593E+02 86320   0.107E+02
DAV:   6    -0.141871602017E+04   -0.10187E+02   -0.93771E+01 91768   0.315E+01    0.638E+01
DAV:   7    -0.109459796050E+04    0.32412E+03   -0.12945E+02 81208   0.495E+01    0.358E+01
DAV:   8    -0.107015497540E+04    0.24443E+02   -0.27091E+02 86240   0.511E+01    0.237E+01
DAV:   9    -0.107221169998E+04   -0.20567E+01   -0.31606E+01 77128   0.220E+01    0.209E+01
DAV:  10    -0.107260968165E+04   -0.39798E+00   -0.37838E+00 85576   0.745E+00    0.167E+01
DAV:  11    -0.107226099552E+04    0.34869E+00   -0.15686E+00 75848   0.607E+00    0.925E+00
DAV:  12    -0.107239199687E+04   -0.13100E+00   -0.24910E+00 79992   0.696E+00    0.294E+00
DAV:  13    -0.107236338449E+04    0.28612E-01   -0.43177E-01 85624   0.332E+00    0.263E+00
DAV:  14    -0.107239110172E+04   -0.27717E-01   -0.17802E-01 85176   0.148E+00    0.171E+00
DAV:  15    -0.107238358369E+04    0.75180E-02   -0.35707E-02 87664   0.885E-01    0.102E+00
DAV:  16    -0.107238397844E+04   -0.39475E-03   -0.19156E-02 84280   0.547E-01    0.492E-01
DAV:  17    -0.107238462105E+04   -0.64261E-03   -0.41200E-03 85224   0.247E-01    0.284E-01
DAV:  18    -0.107238464503E+04   -0.23979E-04   -0.68304E-04 76352   0.117E-01    0.188E-01
DAV:  19    -0.107238478461E+04   -0.13959E-03   -0.11888E-03 81440   0.126E-01    0.776E-02
DAV:  20    -0.107238486358E+04   -0.78970E-04   -0.37637E-04 76352   0.785E-02    0.647E-02
DAV:  21    -0.107238493387E+04   -0.70286E-04   -0.50052E-05 38608   0.401E-02    0.632E-02
DAV:  22    -0.107238500910E+04   -0.75232E-04   -0.48991E-05 40112   0.307E-02    0.656E-02
DAV:  23    -0.107238484995E+04    0.15915E-03   -0.44970E-05 38896   0.375E-02    0.620E-02
DAV:  24    -0.107238474488E+04    0.10507E-03   -0.65968E-05 42464   0.292E-02    0.568E-02
DAV:  25    -0.107238416793E+04    0.57695E-03   -0.11530E-03 62696   0.912E-02    0.328E-02
DAV:  26    -0.107238450337E+04   -0.33544E-03   -0.36969E-04 61176   0.711E-02    0.455E-02
DAV:  27    -0.107238449055E+04    0.12821E-04   -0.18346E-05 35080   0.261E-02
   1 F= -.10723845E+04 E0= -.10723626E+04  d E =-.438528E-01  mag=     0.0069
```

This is critic2's table, with the atoms in order of atomic number. Volumes are in bohr³, each of 0.14818 Å³. The last column has the valence electrons in each basin, and the columns cp, ncp and mult, which label the sites, aren't used. Nor are Pop and Lap, the sums of the whole density and its Laplacian, which the cusps spoil.

```
* Integrated atomic properties
# Integrable properties 1 to 4
# Id   cp   ncp   Name  Z   mult     Volume            Pop             Lap          electrons
  1    1    1      O    8   --   7.74567131E+01  9.17700002E+00  4.37494828E+00  7.19831926E+00
  2    2    2      O    8   --   8.31055766E+01  9.15044997E+00 -5.30039755E+00  7.16950162E+00
  3    3    3      O    8   --   8.31487609E+01  9.14925126E+00  4.40556380E-01  7.17246087E+00
  4    4    4      O    8   --   7.61397470E+01  9.19725718E+00  2.40364143E+00  7.21226086E+00
  5    5    5      O    8   --   8.20839816E+01  9.31146686E+00 -3.90021819E+00  7.33644134E+00
  6    6    6      O    8   --   8.27682017E+01  9.29363979E+00  9.40627343E+00  7.31914566E+00
  7    7    7      O    8   --   7.65749916E+01  9.18562717E+00  1.48315018E+00  7.19710238E+00
  8    8    8      O    8   --   8.06250829E+01  9.16834062E+00 -5.51771171E+00  7.16597000E+00
  9    9    9      O    8   --   8.00106437E+01  9.14307072E+00  1.11482904E-01  7.16598947E+00
  10   10   10     O    8   --   7.65542298E+01  9.22376869E+00  6.05906382E-01  7.19271882E+00
  11   11   11     O    8   --   8.11078485E+01  9.29266146E+00 -7.32073059E-01  7.30674086E+00
  12   12   12     O    8   --   7.97229784E+01  9.40551469E+00 -6.43638209E-01  7.31452428E+00
  13   13   13     O    8   --   7.74518069E+01  9.18431223E+00  1.11762411E+00  7.19111530E+00
  14   14   14     O    8   --   8.00087286E+01  9.15540515E+00  8.90227342E-01  7.17443351E+00
  15   15   15     O    8   --   7.78482979E+01  9.13888420E+00 -4.45382898E+00  7.16349507E+00
  16   16   16     O    8   --   7.67788634E+01  9.16812123E+00  2.58644048E+00  7.20046783E+00
  17   17   17     O    8   --   7.99361906E+01  9.31863509E+00 -1.68951124E+00  7.31787622E+00
  18   18   18     O    8   --   8.09281784E+01  9.31274714E+00  4.23528963E+00  7.33106315E+00
  19   19   19     O    8   --   7.76949458E+01  9.22634911E+00  2.65853169E+00  7.18969978E+00
  20   20   20     O    8   --   8.28155445E+01  9.28800804E+00 -1.53566288E+00  7.17594618E+00
  21   21   21     O    8   --   8.30511421E+01  9.16201909E+00 -2.40715499E+00  7.17419866E+00
  22   22   22     O    8   --   7.58941607E+01  9.17769301E+00 -1.78620530E+00  7.20061983E+00
  23   23   23     O    8   --   8.04935356E+01  9.27683801E+00 -2.70554711E+00  7.30076543E+00
  24   24   24     O    8   --   8.28788892E+01  9.39706757E+00  4.22479011E+00  7.32995796E+00
  25   25   25     O    8   --   7.52758206E+01  9.15342979E+00  6.45764949E+00  7.18511312E+00
  26   26   26     O    8   --   8.24556996E+01  9.18126693E+00 -1.30051321E+01  7.17381763E+00
  27   27   27     O    8   --   8.26636862E+01  9.17777806E+00 -1.12559094E+00  7.17742827E+00
  28   28   28     O    8   --   7.79371010E+01  9.17378247E+00  2.52729799E+00  7.19576966E+00
  29   29   29     O    8   --   8.34731954E+01  9.35051999E+00  7.12882877E+00  7.34524857E+00
  30   30   30     O    8   --   8.01713855E+01  9.29627199E+00  4.89833340E+00  7.31586920E+00
  31   31   31     O    8   --   7.66844254E+01  9.17562961E+00  1.85934891E+00  7.18551402E+00
  32   32   32     O    8   --   7.79806802E+01  9.13452888E+00 -6.39933338E-01  7.16351314E+00
  33   33   33     O    8   --   8.00107363E+01  9.15640733E+00  8.34591906E+00  7.17641728E+00
  34   34   34     O    8   --   7.55027731E+01  9.15663300E+00  5.83091610E+00  7.18055234E+00
  35   35   35     O    8   --   8.02015774E+01  9.30606178E+00 -5.71755167E+00  7.31966929E+00
  36   36   36     O    8   --   8.09609937E+01  9.32534471E+00  8.23920979E+00  7.31916600E+00
  37   37   37     Sr   38  --   1.08501549E+02  3.49001888E+01  1.49318543E+00  8.37457650E+00
  38   38   38     Sr   38  --   1.06537133E+02  3.49787970E+01  9.06533805E-02  8.39112791E+00
  39   39   39     Sr   38  --   1.07739635E+02  3.58784966E+01 -1.52256005E+00  8.37887249E+00
  40   40   40     Sr   38  --   1.07580495E+02  3.50444065E+01  1.74448546E+00  8.37969766E+00
  41   41   41     Mo   42  --   6.73456305E+01  3.85674217E+01 -1.87888240E+00  1.18618166E+01
  42   42   42     Mo   42  --   6.76559588E+01  3.88266197E+01 -1.32861411E+00  1.18450887E+01
  43   43   43     Mo   42  --   6.74635654E+01  3.83646750E+01 -1.79960330E+00  1.18201747E+01
  44   44   44     Mo   42  --   6.76460171E+01  3.83006003E+01 -1.03403617E+00  1.18414592E+01
  45   45   45     Mo   42  --   6.75693014E+01  4.14432243E+01 -4.05745089E+00  1.18355405E+01
  46   46   46     Mo   42  --   6.67981228E+01  3.82626110E+01 -7.85394978E-01  1.17810380E+01
  47   47   47     Mo   42  --   6.77086273E+01  3.84661096E+01 -6.40987451E-01  1.18499967E+01
  48   48   48     Mo   42  --   6.80006456E+01  3.96997644E+01 -2.74609819E+00  1.18319038E+01
  49   49   49     Mo   42  --   6.67783019E+01  4.35275311E+01 -8.39221121E+00  1.18145710E+01
  50   50   50     Mo   42  --   6.83232615E+01  4.39191369E+01 -7.77901146E+00  1.18694834E+01
  51   51   51     Mo   42  --   6.67097283E+01  3.87289618E+01  2.02488530E+00  1.18021617E+01
  52   52   52     Mo   42  --   6.77773402E+01  3.83312387E+01 -8.01965088E-01  1.18110843E+01
  53   53   53     Ba   56  --   1.39054341E+02  5.29596377E+01  1.25957276E+00  8.43937349E+00
  54   54   54     Ba   56  --   1.39699165E+02  5.29521642E+01 -2.33296001E+00  8.43714344E+00
  55   55   55     Ba   56  --   1.40080473E+02  5.24719470E+01 -2.98188504E+00  8.43656612E+00
  56   56   56     Ba   56  --   1.40512528E+02  5.30013238E+01  9.15657047E-01  8.43794991E+00
  57   57   57     Pb   82  --   1.31140014E+02  7.78877746E+01  3.13145107E+00  1.46172652E+01
  58   58   58     Pb   82  --   1.28510690E+02  7.76209503E+01  8.66241357E-01  1.46363355E+01
  59   59   59     Pb   82  --   1.28940031E+02  7.90296041E+01  1.05990825E+01  1.46352307E+01
  60   60   60     Pb   82  --   1.29234672E+02  8.84537281E+01 -1.27097626E+01  1.46326466E+01
------------------------------------------------------------------------------------------------
  Sum                            5.18570434E+03  1.48370870E+03 -2.63131739E-11  5.27999997E+02
```

critic2 took 12.2 s, reading the grids included, with 16 threads (AMD EPYC).

The basins hold 528.000 of the cell's 528 valence electrons, and fill 768.44 of its 768.44 Å³. An atom's charge is the valence count that the calculation gives it, less the electrons N in its basin. Its radius is that of a sphere of the basin's volume.

The moments are sums of VASP's spin density in soft-edged spheres round the atoms, as large as can be without overlapping. They miss the spin between the spheres, so they can lie below VASP's projected moments.

| Site | Atoms | Fractional position | Valence | N | Charge (e) | Volume (Å³) | Radius (Å) | Moment in a sphere (μB) |
| --- | --- | --- | --- | --- | --- | --- | --- | --- |
| Ba1 | 1 | 0.588 0.447 0.222 | 10 | 8.439 | +1.561 | 20.61 | 1.70 | 0.00 |
| Ba2 | 1 | 0.916 0.046 0.286 | 10 | 8.437 | +1.563 | 20.70 | 1.70 | 0.00 |
| Ba3 | 1 | 0.085 0.956 0.713 | 10 | 8.437 | +1.563 | 20.76 | 1.70 | 0.00 |
| Ba4 | 1 | 0.413 0.547 0.785 | 10 | 8.438 | +1.562 | 20.82 | 1.71 | 0.00 |
| Sr1 | 1 | 0.748 0.886 0.107 | 10 | 8.375 | +1.625 | 16.08 | 1.57 | 0.00 |
| Sr2 | 1 | 0.580 0.734 0.931 | 10 | 8.391 | +1.609 | 15.79 | 1.56 | 0.00 |
| Sr3 | 1 | 0.245 0.394 0.598 | 10 | 8.379 | +1.621 | 15.97 | 1.56 | 0.00 |
| Sr4 | 1 | 0.252 0.110 0.899 | 10 | 8.380 | +1.620 | 15.94 | 1.56 | 0.00 |
| Mo1 | 1 | 0.000 0.608 0.891 | 14 | 11.862 | +2.138 | 9.98 | 1.34 | 0.00 |
| Mo2 | 1 | 0.834 0.220 0.947 | 14 | 11.845 | +2.155 | 10.03 | 1.34 | 0.00 |
| Mo3 | 1 | 0.663 0.280 0.556 | 14 | 11.820 | +2.180 | 10.00 | 1.34 | 0.00 |
| Mo4 | 1 | 0.498 0.893 0.611 | 14 | 11.841 | +2.159 | 10.02 | 1.34 | 0.00 |
| Mo5 | 1 | 0.832 0.436 0.730 | 14 | 11.835 | +2.165 | 10.01 | 1.34 | 0.00 |
| Mo6 | 1 | 0.664 0.060 0.776 | 14 | 11.781 | +2.219 | 9.90 | 1.33 | 0.00 |
| Mo7 | 1 | 0.499 0.108 0.394 | 14 | 11.850 | +2.150 | 10.03 | 1.34 | +0.01 |
| Mo8 | 1 | 0.336 0.721 0.443 | 14 | 11.832 | +2.168 | 10.08 | 1.34 | 0.00 |
| Mo9 | 1 | 0.167 0.783 0.049 | 14 | 11.815 | +2.185 | 9.90 | 1.33 | 0.00 |
| Mo10 | 1 | 0.000 0.394 0.105 | 14 | 11.870 | +2.130 | 10.12 | 1.34 | 0.00 |
| Mo11 | 1 | 0.334 0.939 0.224 | 14 | 11.802 | +2.198 | 9.89 | 1.33 | 0.00 |
| Mo12 | 1 | 0.169 0.564 0.268 | 14 | 11.811 | +2.189 | 10.04 | 1.34 | 0.00 |
| Pb1 | 1 | 0.760 0.612 0.417 | 16 | 14.617 | +1.383 | 19.43 | 1.67 | 0.00 |
| Pb2 | 1 | 0.921 0.765 0.586 | 16 | 14.636 | +1.364 | 19.04 | 1.66 | 0.00 |
| Pb3 | 1 | 0.076 0.244 0.414 | 16 | 14.635 | +1.365 | 19.11 | 1.66 | 0.00 |
| Pb4 | 1 | 0.424 0.256 0.082 | 16 | 14.633 | +1.367 | 19.15 | 1.66 | 0.00 |
| O1 | 1 | 0.911 0.294 0.046 | 6 | 7.198 | -1.198 | 11.48 | 1.40 | 0.00 |
| O2 | 1 | 0.822 0.596 0.087 | 6 | 7.170 | -1.170 | 12.32 | 1.43 | 0.00 |
| O3 | 1 | 0.512 0.745 0.239 | 6 | 7.173 | -1.173 | 12.32 | 1.43 | 0.00 |
| O4 | 1 | 0.908 0.546 0.793 | 6 | 7.212 | -1.212 | 11.28 | 1.39 | 0.00 |
| O5 | 1 | 0.336 0.842 0.836 | 6 | 7.336 | -1.336 | 12.16 | 1.43 | 0.00 |
| O6 | 1 | 0.493 0.497 0.503 | 6 | 7.319 | -1.319 | 12.26 | 1.43 | 0.00 |
| O7 | 1 | 0.588 0.959 0.705 | 6 | 7.197 | -1.197 | 11.35 | 1.39 | 0.00 |
| O8 | 1 | 0.986 0.755 0.246 | 6 | 7.166 | -1.166 | 11.95 | 1.42 | 0.00 |
| O9 | 1 | 0.674 0.907 0.408 | 6 | 7.166 | -1.166 | 11.86 | 1.41 | 0.00 |
| O10 | 1 | 0.591 0.203 0.456 | 6 | 7.193 | -1.193 | 11.34 | 1.39 | 0.00 |
| O11 | 1 | 0.997 0.500 0.496 | 6 | 7.307 | -1.307 | 12.02 | 1.42 | 0.00 |
| O12 | 1 | 0.667 0.666 0.666 | 6 | 7.314 | -1.314 | 11.81 | 1.41 | 0.00 |
| O13 | 1 | 0.750 0.126 0.872 | 6 | 7.191 | -1.191 | 11.48 | 1.40 | 0.00 |
| O14 | 1 | 0.654 0.423 0.926 | 6 | 7.174 | -1.174 | 11.86 | 1.41 | 0.00 |
| O15 | 1 | 0.843 0.082 0.580 | 6 | 7.163 | -1.163 | 11.54 | 1.40 | 0.00 |
| O16 | 1 | 0.245 0.878 0.128 | 6 | 7.200 | -1.200 | 11.38 | 1.40 | 0.00 |
| O17 | 1 | 0.159 0.662 0.660 | 6 | 7.318 | -1.318 | 11.85 | 1.41 | 0.00 |
| O18 | 1 | 0.830 0.832 0.831 | 6 | 7.331 | -1.331 | 11.99 | 1.42 | 0.00 |
| O19 | 1 | 0.409 0.797 0.543 | 6 | 7.190 | -1.190 | 11.51 | 1.40 | 0.00 |
| O20 | 1 | 0.326 0.098 0.597 | 6 | 7.176 | -1.176 | 12.27 | 1.43 | 0.00 |
| O21 | 1 | 0.017 0.247 0.751 | 6 | 7.174 | -1.174 | 12.31 | 1.43 | 0.00 |
| O22 | 1 | 0.415 0.039 0.294 | 6 | 7.201 | -1.201 | 11.25 | 1.39 | 0.00 |
| O23 | 1 | 0.841 0.338 0.338 | 6 | 7.301 | -1.301 | 11.93 | 1.42 | 0.00 |
| O24 | 1 | 0.999 0.001 0.999 | 6 | 7.330 | -1.330 | 12.28 | 1.43 | 0.00 |
| O25 | 1 | 0.093 0.461 0.198 | 6 | 7.185 | -1.185 | 11.15 | 1.39 | 0.00 |
| O26 | 1 | 0.480 0.252 0.751 | 6 | 7.174 | -1.174 | 12.22 | 1.43 | 0.00 |
| O27 | 1 | 0.173 0.405 0.901 | 6 | 7.177 | -1.177 | 12.25 | 1.43 | 0.00 |
| O28 | 1 | 0.091 0.704 0.953 | 6 | 7.196 | -1.196 | 11.55 | 1.40 | 0.00 |
| O29 | 1 | 0.501 0.997 0.000 | 6 | 7.345 | -1.345 | 12.37 | 1.43 | 0.00 |
| O30 | 1 | 0.169 0.170 0.168 | 6 | 7.316 | -1.316 | 11.88 | 1.42 | 0.00 |
| O31 | 1 | 0.250 0.628 0.369 | 6 | 7.186 | -1.186 | 11.36 | 1.39 | 0.00 |
| O32 | 1 | 0.156 0.920 0.422 | 6 | 7.163 | -1.163 | 11.56 | 1.40 | 0.00 |
| O33 | 1 | 0.351 0.588 0.074 | 6 | 7.176 | -1.176 | 11.86 | 1.41 | 0.00 |
| O34 | 1 | 0.743 0.372 0.635 | 6 | 7.181 | -1.181 | 11.19 | 1.39 | 0.00 |
| O35 | 1 | 0.662 0.158 0.164 | 6 | 7.320 | -1.320 | 11.88 | 1.42 | 0.00 |
| O36 | 1 | 0.333 0.333 0.329 | 6 | 7.319 | -1.319 | 12.00 | 1.42 | 0.00 |

For an error bar the charges were found again in r²SCAN+U with lighter settings: 500 eV, a 1×1×1 mesh, a grid of 120×120×120 points and no rVV10.

```
* Integrated atomic properties
# Integrable properties 1 to 4
# Id   cp   ncp   Name  Z   mult     Volume            Pop             Lap          electrons
  1    1    1      O    8   --   7.73464298E+01  9.13968957E+00 -4.32243434E+00  7.19196553E+00
  2    2    2      O    8   --   8.31335469E+01  9.10756733E+00  3.82562435E+00  7.17721164E+00
  3    3    3      O    8   --   8.31411234E+01  9.11990518E+00  2.44914440E+00  7.17617486E+00
  4    4    4      O    8   --   7.60993176E+01  9.18706491E+00 -1.05863835E+02  7.21081914E+00
  5    5    5      O    8   --   8.21235835E+01  9.31174910E+00 -6.13536197E+00  7.34301525E+00
  6    6    6      O    8   --   8.28382224E+01  9.28875123E+00  2.27494713E+00  7.32602677E+00
  7    7    7      O    8   --   7.65091828E+01  9.16014545E+00 -5.85576902E+00  7.19552544E+00
  8    8    8      O    8   --   8.06998539E+01  9.10871633E+00 -6.05192762E+00  7.17241687E+00
  9    9    9      O    8   --   8.00803633E+01  9.22512563E+00  1.92812003E+00  7.17449950E+00
  10   10   10     O    8   --   7.65033835E+01  9.20730470E+00 -1.70590702E+00  7.19067479E+00
  11   11   11     O    8   --   8.11094214E+01  9.27886189E+00  7.02137514E+00  7.31052984E+00
  12   12   12     O    8   --   7.97415366E+01  9.53731001E+00  2.11377684E+00  7.31912770E+00
  13   13   13     O    8   --   7.73614362E+01  9.20699753E+00 -3.97756826E+00  7.18854141E+00
  14   14   14     O    8   --   8.00015379E+01  9.13762259E+00 -2.98329626E-01  7.17778259E+00
  15   15   15     O    8   --   7.78780224E+01  9.14538572E+00 -5.73566780E+00  7.16953499E+00
  16   16   16     O    8   --   7.67257671E+01  9.14811864E+00 -6.87468218E+01  7.19961524E+00
  17   17   17     O    8   --   7.99480040E+01  9.29551670E+00 -2.35667933E-01  7.32289611E+00
  18   18   18     O    8   --   8.09474889E+01  9.30045452E+00 -2.28319913E+00  7.33664306E+00
  19   19   19     O    8   --   7.75572019E+01  9.21240220E+00 -2.12877601E+00  7.18156994E+00
  20   20   20     O    8   --   8.28154911E+01  9.13550822E+00  9.90173929E-01  7.18045423E+00
  21   21   21     O    8   --   8.30742921E+01  9.23526914E+00 -4.90107810E+00  7.18175089E+00
  22   22   22     O    8   --   7.58333080E+01  9.18442179E+00 -5.02018931E+00  7.19749301E+00
  23   23   23     O    8   --   8.05241653E+01  9.25202495E+00 -1.00957538E+01  7.30671932E+00
  24   24   24     O    8   --   8.29266093E+01  9.50998119E+00 -3.60731635E+00  7.33608956E+00
  25   25   25     O    8   --   7.52012233E+01  9.20372123E+00 -3.60344493E+00  7.18318286E+00
  26   26   26     O    8   --   8.25310655E+01  9.23162032E+00 -5.83013195E+00  7.18297167E+00
  27   27   27     O    8   --   8.26289884E+01  9.15343671E+00  6.09689071E+00  7.18076892E+00
  28   28   28     O    8   --   7.78230514E+01  9.14212923E+00 -4.50438749E+01  7.18935389E+00
  29   29   29     O    8   --   8.35175436E+01  9.39807977E+00 -4.96897776E-01  7.35183261E+00
  30   30   30     O    8   --   8.01758125E+01  9.28229270E+00 -1.32946742E+01  7.32028208E+00
  31   31   31     O    8   --   7.66225165E+01  9.14602598E+00 -1.04078652E+00  7.18341410E+00
  32   32   32     O    8   --   7.79876813E+01  9.11175576E+00 -8.09048424E-01  7.16957478E+00
  33   33   33     O    8   --   8.00587299E+01  9.18323510E+00 -5.92504466E-01  7.18421388E+00
  34   34   34     O    8   --   7.54416496E+01  9.20292060E+00 -5.19065796E+00  7.17851455E+00
  35   35   35     O    8   --   8.02319303E+01  9.31441895E+00 -5.96081501E+00  7.32510963E+00
  36   36   36     O    8   --   8.09798250E+01  9.30681023E+00 -8.61530622E+00  7.32452700E+00
  37   37   37     Sr   38  --   1.08594066E+02  3.62266166E+01  2.28101490E+01  8.37270696E+00
  38   38   38     Sr   38  --   1.06598025E+02  3.49388503E+01  1.87795490E+01  8.38945086E+00
  39   39   39     Sr   38  --   1.07849205E+02  3.47934696E+01  3.98399770E+00  8.37785119E+00
  40   40   40     Sr   38  --   1.07688733E+02  3.56759803E+01  9.08766826E+00  8.37861505E+00
  41   41   41     Mo   42  --   6.72740784E+01  1.24334101E+02  1.26265098E+02  1.18518707E+01
  42   42   42     Mo   42  --   6.75676581E+01  3.81984567E+01  4.02539300E+00  1.18357913E+01
  43   43   43     Mo   42  --   6.73598869E+01  3.81041860E+01  4.38323651E+00  1.18115227E+01
  44   44   44     Mo   42  --   6.75853134E+01  3.87448538E+01  5.53451626E+00  1.18355533E+01
  45   45   45     Mo   42  --   6.75891672E+01  3.81963079E+01  1.24289797E+00  1.18337306E+01
  46   46   46     Mo   42  --   6.68291391E+01  3.95306310E+01  5.14187938E+00  1.17821092E+01
  47   47   47     Mo   42  --   6.77093979E+01  4.19330650E+01  7.89748614E+00  1.18493022E+01
  48   48   48     Mo   42  --   6.79226392E+01  3.82331565E+01  3.96286660E+00  1.18256593E+01
  49   49   49     Mo   42  --   6.67212784E+01  7.05972933E+01  8.37529671E+01  1.18091468E+01
  50   50   50     Mo   42  --   6.83004669E+01  3.83312304E+01  1.00147911E+01  1.18642115E+01
  51   51   51     Mo   42  --   6.66589204E+01  3.85834735E+01  4.53188860E-01  1.17958326E+01
  52   52   52     Mo   42  --   6.77418957E+01  3.83931995E+01 -1.91362571E+00  1.18062365E+01
  53   53   53     Ba   56  --   1.39188430E+02  5.15157191E+01  3.20986751E+00  8.43901825E+00
  54   54   54     Ba   56  --   1.39861609E+02  5.20093505E+01  2.38666847E+00  8.43721049E+00
  55   55   55     Ba   56  --   1.40256510E+02  5.16233941E+01  4.21822770E+00  8.43670132E+00
  56   56   56     Ba   56  --   1.40659313E+02  5.20022466E+01 -3.54415512E+01  8.43724662E+00
  57   57   57     Pb   82  --   1.31110593E+02  7.55676484E+01  4.09792662E+00  1.46097592E+01
  58   58   58     Pb   82  --   1.28402464E+02  7.37091304E+01  5.61221685E+00  1.46271886E+01
  59   59   59     Pb   82  --   1.28922561E+02  7.99157360E+01  1.22017009E+01  1.46273499E+01
  60   60   60     Pb   82  --   1.29193684E+02  7.72686591E+01 -9.63424033E-01  1.46251025E+01
------------------------------------------------------------------------------------------------
  Sum                            5.18570434E+03  1.57053910E+03 -1.78340676E-11  5.27999991E+02
```

critic2 took 4.8 s, reading the grids included, with 16 threads (AMD EPYC).

Then they were found with those settings in the hybrid HSE06, with no U.

```
       N       E                     dE             d eps       ncg     rms          rms(c)
DAV:   1    -0.598177987302E+03   -0.59818E+03   -0.20567E+01  2016   0.321E+01    0.728E+00
DAV:   2    -0.598234680275E+03   -0.56693E-01   -0.14055E+00  2080   0.727E+00    0.821E+00
DAV:   3    -0.598148473311E+03    0.86207E-01   -0.39257E-01  2176   0.464E+00    0.748E+00
DAV:   4    -0.598147475675E+03    0.99764E-03   -0.28973E-01  2272   0.268E+00    0.627E+00
DAV:   5    -0.598176240778E+03   -0.28765E-01   -0.22485E-01  2256   0.148E+00    0.514E+00
DAV:   6    -0.598211951205E+03   -0.35710E-01   -0.19428E-01  2096   0.928E-01    0.415E+00
DAV:   7    -0.598244907091E+03   -0.32956E-01   -0.16524E-01  2032   0.664E-01    0.335E+00
DAV:   8    -0.598270580284E+03   -0.25673E-01   -0.12838E-01  1808   0.526E-01    0.272E+00
DAV:   9    -0.598287912372E+03   -0.17332E-01   -0.92130E-02  1760   0.433E-01    0.221E+00
DAV:  10    -0.598298102537E+03   -0.10190E-01   -0.59567E-02  1504   0.351E-01    0.180E+00
DAV:  11    -0.598303357599E+03   -0.52551E-02   -0.38806E-02  1536   0.307E-01    0.146E+00
DAV:  12    -0.598305648291E+03   -0.22907E-02   -0.22398E-02  1344   0.265E-01    0.117E+00
DAV:  13    -0.598306274276E+03   -0.62599E-03   -0.12369E-02  1120   0.247E-01    0.933E-01
DAV:  14    -0.598306263806E+03    0.10470E-04   -0.82860E-03  1136   0.239E-01    0.737E-01
DAV:  15    -0.598306065596E+03    0.19821E-03   -0.47115E-03  1008   0.223E-01
   1 F= -.59830607E+03 E0= -.59830607E+03  d E =-.416155E-11  mag=     0.0000
```

```
* Integrated atomic properties
# Integrable properties 1 to 4
# Id   cp   ncp   Name  Z   mult     Volume            Pop             Lap          electrons
  1    1    1      O    8   --   7.75565589E+01  9.15951996E+00 -4.05214400E+00  7.21126519E+00
  2    2    2      O    8   --   8.34919836E+01  9.12627242E+00  5.79626065E+00  7.19631699E+00
  3    3    3      O    8   --   8.34178820E+01  9.13103868E+00  2.49590891E+00  7.18835396E+00
  4    4    4      O    8   --   7.64028845E+01  9.20782064E+00 -1.10197214E+02  7.23105909E+00
  5    5    5      O    8   --   8.23244749E+01  9.32554961E+00 -6.27668380E+00  7.35688077E+00
  6    6    6      O    8   --   8.32211800E+01  9.30709216E+00  1.76910847E+00  7.34392140E+00
  7    7    7      O    8   --   7.67502019E+01  9.17808406E+00 -6.14650719E+00  7.21256560E+00
  8    8    8      O    8   --   8.10860395E+01  9.12171996E+00 -5.85693605E+00  7.18658015E+00
  9    9    9      O    8   --   8.05186148E+01  9.24541694E+00  1.75886770E+00  7.19486134E+00
  10   10   10     O    8   --   7.66786469E+01  9.22585473E+00 -2.06518709E+00  7.20851888E+00
  11   11   11     O    8   --   8.18567080E+01  9.30266750E+00  5.74456225E+00  7.33423552E+00
  12   12   12     O    8   --   8.02852661E+01  9.55661008E+00  1.66941782E+00  7.33858755E+00
  13   13   13     O    8   --   7.75965225E+01  9.22490840E+00 -2.52626512E+00  7.20547811E+00
  14   14   14     O    8   --   8.03143279E+01  9.14935572E+00 -3.79900542E-01  7.19098479E+00
  15   15   15     O    8   --   7.83140313E+01  9.16014118E+00 -5.78763164E+00  7.18522516E+00
  16   16   16     O    8   --   7.68648406E+01  9.16420927E+00 -6.83650044E+01  7.21485596E+00
  17   17   17     O    8   --   8.03334034E+01  9.31179108E+00 -3.83379026E-01  7.33940501E+00
  18   18   18     O    8   --   8.13167009E+01  9.31682803E+00 -2.22379573E+00  7.35291283E+00
  19   19   19     O    8   --   7.78891545E+01  9.23101860E+00 -1.24889909E+00  7.19971391E+00
  20   20   20     O    8   --   8.30179236E+01  9.14443734E+00  1.00358890E+00  7.19076040E+00
  21   21   21     O    8   --   8.34506173E+01  9.25662591E+00 -2.87962638E+00  7.20300661E+00
  22   22   22     O    8   --   7.62479887E+01  9.20791598E+00 -4.98760569E+00  7.22029360E+00
  23   23   23     O    8   --   8.10978669E+01  9.27311694E+00 -9.93518331E+00  7.32744299E+00
  24   24   24     O    8   --   8.31541892E+01  9.52603950E+00 -3.97249662E+00  7.35182196E+00
  25   25   25     O    8   --   7.56887140E+01  9.22683431E+00 -3.58566812E+00  7.20573438E+00
  26   26   26     O    8   --   8.28897595E+01  9.25378275E+00 -3.82728155E+00  7.20387755E+00
  27   27   27     O    8   --   8.28047895E+01  9.16067357E+00  6.22874498E+00  7.19006553E+00
  28   28   28     O    8   --   7.80171136E+01  9.15907684E+00 -2.78696636E+01  7.20561368E+00
  29   29   29     O    8   --   8.38660857E+01  9.41455091E+00 -1.32555874E-01  7.36823271E+00
  30   30   30     O    8   --   8.07261578E+01  9.30226316E+00 -1.14276928E+01  7.34004526E+00
  31   31   31     O    8   --   7.68684692E+01  9.16405030E+00 -1.26511851E+00  7.20034928E+00
  32   32   32     O    8   --   7.84596083E+01  9.13484999E+00 -1.74290381E+00  7.19211397E+00
  33   33   33     O    8   --   8.04090798E+01  9.20423764E+00 -9.23080552E-01  7.20438695E+00
  34   34   34     O    8   --   7.58291034E+01  9.22372620E+00 -4.90393269E+00  7.19840616E+00
  35   35   35     O    8   --   8.06051120E+01  9.33169293E+00 -7.59288032E+00  7.34202348E+00
  36   36   36     O    8   --   8.15321183E+01  9.32661524E+00 -7.71111338E+00  7.34421343E+00
  37   37   37     Sr   38  --   1.08371189E+02  3.62175484E+01  2.28380321E+01  8.36368421E+00
  38   38   38     Sr   38  --   1.06341614E+02  3.49279566E+01  1.71994739E+01  8.37880256E+00
  39   39   39     Sr   38  --   1.07590174E+02  3.47838920E+01  3.70694664E+00  8.36839672E+00
  40   40   40     Sr   38  --   1.07424821E+02  3.56657920E+01  8.83170164E+00  8.36861087E+00
  41   41   41     Mo   42  --   6.70140211E+01  1.24298516E+02  1.16843176E+02  1.18147795E+01
  42   42   42     Mo   42  --   6.74223100E+01  3.81690160E+01  3.43741409E+00  1.18067902E+01
  43   43   43     Mo   42  --   6.73096919E+01  3.80821292E+01  4.84264243E+00  1.17893141E+01
  44   44   44     Mo   42  --   6.73664795E+01  3.87091410E+01  4.64637824E+00  1.17997247E+01
  45   45   45     Mo   42  --   6.74012075E+01  3.81644432E+01  1.24087206E+00  1.18028355E+01
  46   46   46     Mo   42  --   6.67879928E+01  3.95060614E+01  5.30360839E+00  1.17578189E+01
  47   47   47     Mo   42  --   6.73834017E+01  4.18903320E+01  7.25565627E+00  1.18074091E+01
  48   48   48     Mo   42  --   6.77219759E+01  3.81978713E+01  4.13794849E+00  1.17907656E+01
  49   49   49     Mo   42  --   6.65734434E+01  7.05653867E+01  7.58533441E+01  1.17772231E+01
  50   50   50     Mo   42  --   6.79881691E+01  3.82894349E+01  8.89534160E+00  1.18235316E+01
  51   51   51     Mo   42  --   6.65443895E+01  3.85566645E+01  1.62767402E-01  1.17689939E+01
  52   52   52     Mo   42  --   6.76837076E+01  3.83704889E+01 -2.20605134E+00  1.17834119E+01
  53   53   53     Ba   56  --   1.38525315E+02  5.15001557E+01  3.31395543E+00  8.42367054E+00
  54   54   54     Ba   56  --   1.39279879E+02  5.19946507E+01  3.54112083E+00  8.42266920E+00
  55   55   55     Ba   56  --   1.39677242E+02  5.16096679E+01  5.10769591E+00  8.42308635E+00
  56   56   56     Ba   56  --   1.40073760E+02  5.19885158E+01 -3.13293769E+01  8.42357128E+00
  57   57   57     Pb   82  --   1.29221354E+02  7.55266772E+01  2.21573391E+00  1.45685688E+01
  58   58   58     Pb   82  --   1.26597521E+02  7.36678386E+01  6.43618839E+00  1.45854646E+01
  59   59   59     Pb   82  --   1.27130250E+02  7.98755541E+01  1.23869572E+01  1.45869302E+01
  60   60   60     Pb   82  --   1.27390313E+02  7.72278042E+01 -2.86163508E+00  1.45838274E+01
------------------------------------------------------------------------------------------------
  Sum                            5.18570434E+03  1.57054193E+03 -5.28546096E-11  5.27999991E+02
```

The error bar is the root of the sum of the squares of the two changes in each element's mean. It covers the settings and the choice between these two functionals, and not the choice of how to divide space.

| Element | First run (e) | Lighter settings (e) | HSE06 (e) | ± |
| --- | --- | --- | --- | --- |
| Ba | +1.562 | +1.562 | +1.577 | 0.014 |
| Sr | +1.619 | +1.620 | +1.630 | 0.010 |
| Mo | +2.170 | +2.175 | +2.206 | 0.032 |
| Pb | +1.370 | +1.378 | +1.419 | 0.042 |
| O | -1.229 | -1.232 | -1.249 | 0.018 |

Hirshfeld's rule divides space otherwise. It shares the density at each point among the atoms in proportion to their free, neutral densities, and usually gives smaller charges. Here it was applied to the smooth valence density of the first run.

```
* Integrated atomic properties
# Integrable properties 1 to 4
# Id   cp   ncp   Name  Z   mult     Volume            Pop             Lap          electrons
  1    1    1      O    8   --   5.03025201E+01  8.28510538E+00 -2.58716034E+00  6.30552593E+00
  2    2    2      O    8   --   5.39505309E+01  8.30186886E+00 -2.45694315E+00  6.32042189E+00
  3    3    3      O    8   --   5.39278960E+01  8.29744211E+00 -2.46147148E+00  6.32018527E+00
  4    4    4      O    8   --   4.90891661E+01  8.28972995E+00 -2.60372825E+00  6.30304308E+00
  5    5    5      O    8   --   5.22849809E+01  8.35673514E+00 -2.71419665E+00  6.38187097E+00
  6    6    6      O    8   --   5.29861507E+01  8.36596993E+00 -2.63456997E+00  6.39140605E+00
  7    7    7      O    8   --   4.98504578E+01  8.29944351E+00 -2.55299917E+00  6.30980925E+00
  8    8    8      O    8   --   5.31911712E+01  8.33114373E+00 -2.43028945E+00  6.32794532E+00
  9    9    9      O    8   --   5.29190712E+01  8.30621071E+00 -2.42649753E+00  6.32821277E+00
  10   10   10     O    8   --   5.00546330E+01  8.33719501E+00 -2.57721772E+00  6.30516840E+00
  11   11   11     O    8   --   5.21190980E+01  8.36682582E+00 -2.58637970E+00  6.37958118E+00
  12   12   12     O    8   --   5.15411821E+01  8.47118627E+00 -2.64835148E+00  6.37922416E+00
  13   13   13     O    8   --   5.05377321E+01  8.30295133E+00 -2.54072419E+00  6.30879082E+00
  14   14   14     O    8   --   5.28145535E+01  8.30631122E+00 -2.47821065E+00  6.32481968E+00
  15   15   15     O    8   --   5.23995302E+01  8.30949175E+00 -2.42486943E+00  6.33329352E+00
  16   16   16     O    8   --   4.98699011E+01  8.27002095E+00 -2.60010597E+00  6.30146534E+00
  17   17   17     O    8   --   5.15395836E+01  8.37343179E+00 -2.68236051E+00  6.37195476E+00
  18   18   18     O    8   --   5.17587696E+01  8.35922274E+00 -2.68848637E+00  6.37699629E+00
  19   19   19     O    8   --   5.09492755E+01  8.35351359E+00 -2.53201359E+00  6.31590354E+00
  20   20   20     O    8   --   5.37451665E+01  8.43360028E+00 -2.48789861E+00  6.32111328E+00
  21   21   21     O    8   --   5.38232102E+01  8.30793363E+00 -2.47237259E+00  6.31966381E+00
  22   22   22     O    8   --   4.94960548E+01  8.28993442E+00 -2.53532005E+00  6.31105544E+00
  23   23   23     O    8   --   5.21250975E+01  8.35451348E+00 -2.61224351E+00  6.37744503E+00
  24   24   24     O    8   --   5.25555479E+01  8.44580569E+00 -2.71517693E+00  6.37886102E+00
  25   25   25     O    8   --   4.95570747E+01  8.28603517E+00 -2.48948513E+00  6.31578440E+00
  26   26   26     O    8   --   5.36156479E+01  8.32746727E+00 -2.47273012E+00  6.31960310E+00
  27   27   27     O    8   --   5.37095561E+01  8.32458531E+00 -2.47441233E+00  6.32380708E+00
  28   28   28     O    8   --   5.06221386E+01  8.28486641E+00 -2.57508468E+00  6.30597567E+00
  29   29   29     O    8   --   5.26705652E+01  8.39316147E+00 -2.68199818E+00  6.38781324E+00
  30   30   30     O    8   --   5.16797390E+01  8.36035156E+00 -2.64015607E+00  6.37907774E+00
  31   31   31     O    8   --   5.02156950E+01  8.29764644E+00 -2.53668271E+00  6.30648300E+00
  32   32   32     O    8   --   5.24596385E+01  8.30598624E+00 -2.42376268E+00  6.33415275E+00
  33   33   33     O    8   --   5.28498524E+01  8.30560971E+00 -2.48429211E+00  6.32516435E+00
  34   34   34     O    8   --   4.98087999E+01  8.28773420E+00 -2.49850109E+00  6.31017247E+00
  35   35   35     O    8   --   5.16895692E+01  8.36236593E+00 -2.67620555E+00  6.37539272E+00
  36   36   36     O    8   --   5.20704568E+01  8.39116714E+00 -2.63295115E+00  6.38425589E+00
  37   37   37     Sr   38  --   1.58288832E+02  3.61958267E+01  4.09684199E+00  9.66383596E+00
  38   38   38     Sr   38  --   1.53190905E+02  3.62571930E+01  3.99749286E+00  9.66521036E+00
  39   39   39     Sr   38  --   1.56493613E+02  3.71682913E+01  4.08676544E+00  9.66406961E+00
  40   40   40     Sr   38  --   1.55968151E+02  3.63191669E+01  4.01793655E+00  9.65150896E+00
  41   41   41     Mo   42  --   1.10124382E+02  4.00856711E+01  3.91361956E+00  1.33800767E+01
  42   42   42     Mo   42  --   1.10722158E+02  4.03512739E+01  3.91240486E+00  1.33704605E+01
  43   43   43     Mo   42  --   1.10831059E+02  3.99163369E+01  4.01177353E+00  1.33716924E+01
  44   44   44     Mo   42  --   1.10787963E+02  3.98340637E+01  3.99176210E+00  1.33749278E+01
  45   45   45     Mo   42  --   1.10632136E+02  4.29880289E+01  4.09211790E+00  1.33791309E+01
  46   46   46     Mo   42  --   1.10638164E+02  3.98314152E+01  4.06630338E+00  1.33503407E+01
  47   47   47     Mo   42  --   1.10718134E+02  3.99971908E+01  3.99459426E+00  1.33804988E+01
  48   48   48     Mo   42  --   1.11578478E+02  4.12376671E+01  3.99149798E+00  1.33699671E+01
  49   49   49     Mo   42  --   1.10242531E+02  4.50698860E+01  4.01181619E+00  1.33585017E+01
  50   50   50     Mo   42  --   1.11428722E+02  4.54398960E+01  4.05054176E+00  1.33891712E+01
  51   51   51     Mo   42  --   1.10166387E+02  4.02908551E+01  4.05689640E+00  1.33640121E+01
  52   52   52     Mo   42  --   1.11285917E+02  3.98937775E+01  4.09075846E+00  1.33722437E+01
  53   53   53     Ba   56  --   1.83775916E+02  5.42548803E+01  4.62255598E+00  9.73213263E+00
  54   54   54     Ba   56  --   1.84645479E+02  5.42640733E+01  4.65288677E+00  9.74269389E+00
  55   55   55     Ba   56  --   1.85421022E+02  5.37804051E+01  4.63386371E+00  9.73909648E+00
  56   56   56     Ba   56  --   1.85788390E+02  5.43084913E+01  4.61898915E+00  9.73935258E+00
  57   57   57     Pb   82  --   1.59817625E+02  7.86880018E+01  2.33204475E+00  1.54330613E+01
  58   58   58     Pb   82  --   1.55590482E+02  7.84110625E+01  2.23015978E+00  1.54452352E+01
  59   59   59     Pb   82  --   1.56459073E+02  7.98401000E+01  2.31285598E+00  1.54619952E+01
  60   60   60     Pb   82  --   1.56328809E+02  8.92425777E+01  2.24936975E+00  1.54393423E+01
------------------------------------------------------------------------------------------------
  Sum                            5.18570434E+03  1.48370870E+03  2.60965471E-10  5.27999997E+02
```

critic2 took 28.8 s, reading the grids included, with 16 threads (AMD EPYC).

| Element | Valence | Mean N | Hirshfeld charge (e) | Bader charge (e) |
| --- | --- | --- | --- | --- |
| Ba | 10 | 9.738 | +0.262 | +1.562 |
| Sr | 10 | 9.661 | +0.339 | +1.619 |
| Mo | 14 | 13.372 | +0.628 | +2.170 |
| Pb | 16 | 15.445 | +0.555 | +1.370 |
| O | 6 | 6.338 | -0.338 | -1.229 |

The nominal charges are oxidation states that were assumed with the composition, and not calculated, so they need not be this structure's. Against them the mean Bader charges are Ba +1.56 for +2 (78%), Sr +1.62 for +2 (81%), Mo +2.17 for +4 (54%), Pb +1.37 for +2 (68%) and O -1.23 for -2 (61%).

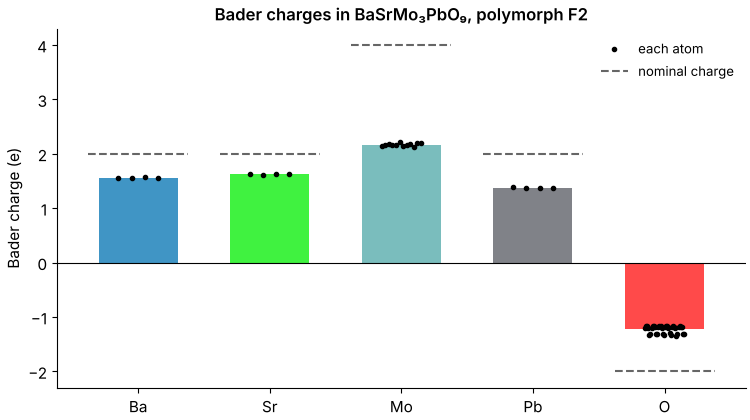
Ordering F2-20 (P1). The Bader charge of each atom (dots) and each element's mean (bars), with the assumed nominal charges (dashed).

Neighbours are pairs with no third atom in the sphere that they span, and within 1.2 times either atom's nearest distance, with each distance scaled by the two covalent radii. A contact with under a fifth of the density of the densest one between the same elements is left out, as is one whose line dips twice. Along each pair's straight line the density of all electrons was interpolated, and its least value found. That lies close to the bond critical point of an unbent bond. It is low where closed shells touch, and higher where electrons are shared. Its place divides the distance into two radii.

| Pair | Distance (Å) | In the cell | Least density (e/Å³) | First radius (Å) | Second radius (Å) |
| --- | --- | --- | --- | --- | --- |
| Mo12–O31 | 1.909 | 1 | 0.982 | 0.99 | 0.92 |
| Mo11–O16 | 1.912 | 1 | 0.972 | 0.99 | 0.92 |
| Mo6–O13 | 1.921 | 1 | 0.952 | 1.00 | 0.92 |
| Mo5–O34 | 1.927 | 1 | 0.935 | 1.00 | 0.92 |
| Mo6–O7 | 1.929 | 1 | 0.934 | 1.00 | 0.93 |
| Mo10–O1 | 1.930 | 1 | 0.924 | 1.00 | 0.93 |
| Mo7–O10 | 1.931 | 1 | 0.923 | 1.00 | 0.93 |
| Mo1–O28 | 1.933 | 1 | 0.918 | 1.01 | 0.93 |
| Mo3–O10 | 1.933 | 1 | 0.917 | 1.01 | 0.93 |
| Mo2–O1 | 1.939 | 1 | 0.904 | 1.01 | 0.93 |
| Mo5–O4 | 1.940 | 1 | 0.912 | 1.01 | 0.93 |
| Mo8–O19 | 1.941 | 1 | 0.900 | 1.01 | 0.93 |
| Mo9–O28 | 1.941 | 1 | 0.898 | 1.01 | 0.93 |
| Mo4–O7 | 1.943 | 1 | 0.897 | 1.01 | 0.93 |
| Mo12–O25 | 1.944 | 1 | 0.900 | 1.01 | 0.93 |
| Mo3–O34 | 1.949 | 1 | 0.879 | 1.01 | 0.94 |
| Mo9–O16 | 1.951 | 1 | 0.874 | 1.01 | 0.94 |
| Mo11–O22 | 1.952 | 1 | 0.882 | 1.02 | 0.94 |
| Mo4–O19 | 1.954 | 1 | 0.872 | 1.02 | 0.94 |
| Mo8–O31 | 1.956 | 1 | 0.864 | 1.02 | 0.94 |
| Mo2–O13 | 1.961 | 1 | 0.852 | 1.02 | 0.94 |
| Mo7–O22 | 1.965 | 1 | 0.850 | 1.02 | 0.94 |
| Mo10–O25 | 1.965 | 1 | 0.850 | 1.02 | 0.94 |
| Mo11–O3 | 1.967 | 1 | 0.902 | 1.02 | 0.94 |
| Mo1–O4 | 1.969 | 1 | 0.844 | 1.02 | 0.95 |
| Mo1–O2 | 1.972 | 1 | 0.888 | 1.03 | 0.95 |
| Mo5–O14 | 1.973 | 1 | 0.886 | 1.03 | 0.95 |
| Mo5–O21 | 1.975 | 1 | 0.880 | 1.03 | 0.95 |
| Mo7–O9 | 1.983 | 1 | 0.859 | 1.03 | 0.95 |
| Mo11–O32 | 1.983 | 1 | 0.861 | 1.03 | 0.95 |
| Mo12–O8 | 1.985 | 1 | 0.858 | 1.03 | 0.95 |
| Mo1–O27 | 1.989 | 1 | 0.849 | 1.03 | 0.95 |
| Mo12–O33 | 1.990 | 1 | 0.847 | 1.03 | 0.96 |
| Mo6–O26 | 1.991 | 1 | 0.847 | 1.04 | 0.96 |
| Mo6–O15 | 1.991 | 1 | 0.847 | 1.04 | 0.96 |
| Mo7–O20 | 1.992 | 1 | 0.841 | 1.04 | 0.96 |
| Mo4–O20 | 1.998 | 1 | 0.829 | 1.04 | 0.96 |
| Mo3–O26 | 2.002 | 1 | 0.820 | 1.04 | 0.96 |
| Mo10–O27 | 2.002 | 1 | 0.820 | 1.04 | 0.96 |
| Mo3–O15 | 2.004 | 1 | 0.814 | 1.04 | 0.96 |
| Mo10–O2 | 2.005 | 1 | 0.813 | 1.04 | 0.96 |
| Mo9–O8 | 2.006 | 1 | 0.807 | 1.04 | 0.96 |
| Mo2–O21 | 2.009 | 1 | 0.803 | 1.04 | 0.96 |
| Mo4–O9 | 2.009 | 1 | 0.803 | 1.04 | 0.96 |
| Mo8–O32 | 2.009 | 1 | 0.804 | 1.04 | 0.96 |
| Mo9–O33 | 2.010 | 1 | 0.804 | 1.05 | 0.96 |
| Mo8–O3 | 2.022 | 1 | 0.776 | 1.05 | 0.97 |
| Mo2–O14 | 2.026 | 1 | 0.769 | 1.05 | 0.97 |
| Mo9–O24 | 2.111 | 1 | 0.602 | 1.10 | 1.01 |
| Mo2–O24 | 2.116 | 1 | 0.594 | 1.08 | 1.04 |
| Mo9–O5 | 2.116 | 1 | 0.597 | 1.08 | 1.04 |
| Mo3–O6 | 2.127 | 1 | 0.579 | 1.08 | 1.04 |
| Mo8–O6 | 2.130 | 1 | 0.577 | 1.09 | 1.04 |
| Mo4–O5 | 2.135 | 1 | 0.568 | 1.09 | 1.05 |
| Mo2–O35 | 2.155 | 1 | 0.543 | 1.10 | 1.06 |
| Mo6–O29 | 2.159 | 1 | 0.541 | 1.10 | 1.06 |
| Mo8–O17 | 2.165 | 1 | 0.530 | 1.10 | 1.06 |
| Mo11–O29 | 2.168 | 1 | 0.527 | 1.11 | 1.06 |
| Mo1–O17 | 2.175 | 1 | 0.518 | 1.11 | 1.07 |
| Mo7–O35 | 2.175 | 1 | 0.518 | 1.11 | 1.07 |
| Mo3–O23 | 2.177 | 1 | 0.515 | 1.11 | 1.07 |
| Mo1–O18 | 2.181 | 1 | 0.511 | 1.11 | 1.07 |
| Mo6–O18 | 2.183 | 1 | 0.511 | 1.11 | 1.07 |
| Mo7–O36 | 2.189 | 1 | 0.503 | 1.12 | 1.07 |
| Mo4–O12 | 2.190 | 1 | 0.499 | 1.12 | 1.07 |
| Mo10–O30 | 2.191 | 1 | 0.500 | 1.12 | 1.07 |
| Mo10–O23 | 2.192 | 1 | 0.497 | 1.12 | 1.07 |
| Mo11–O30 | 2.196 | 1 | 0.495 | 1.12 | 1.08 |
| Mo12–O36 | 2.201 | 1 | 0.490 | 1.12 | 1.08 |
| Mo5–O12 | 2.204 | 1 | 0.486 | 1.12 | 1.08 |
| Mo12–O11 | 2.226 | 1 | 0.460 | 1.14 | 1.09 |
| Mo5–O11 | 2.231 | 1 | 0.456 | 1.14 | 1.09 |
| Mo1–Mo10 | 2.421 | 1 | 0.739 | 1.21 | 1.21 |
| Mo4–Mo7 | 2.444 | 1 | 0.712 | 1.22 | 1.22 |
| Mo2–Mo5 | 2.453 | 1 | 0.701 | 1.23 | 1.23 |
| Mo11–Mo8 | 2.474 | 1 | 0.676 | 1.24 | 1.24 |
| Mo12–Mo9 | 2.480 | 1 | 0.670 | 1.24 | 1.24 |
| Mo3–Mo6 | 2.490 | 1 | 0.659 | 1.25 | 1.25 |
| Pb3–O23 | 2.416 | 1 | 0.370 | 1.28 | 1.14 |
| Pb2–O17 | 2.420 | 1 | 0.368 | 1.28 | 1.14 |
| Pb1–O11 | 2.424 | 1 | 0.364 | 1.28 | 1.14 |
| Pb1–O12 | 2.439 | 1 | 0.352 | 1.29 | 1.15 |
| Pb2–O18 | 2.462 | 1 | 0.337 | 1.30 | 1.16 |
| Pb4–O35 | 2.463 | 1 | 0.336 | 1.31 | 1.16 |
| Pb3–O30 | 2.498 | 1 | 0.312 | 1.32 | 1.17 |
| Ba1–O10 | 2.711 | 1 | 0.213 | 1.46 | 1.25 |
| Ba1–O6 | 2.726 | 1 | 0.214 | 1.47 | 1.25 |
| Ba4–O6 | 2.759 | 1 | 0.199 | 1.49 | 1.27 |
| Ba2–O1 | 2.765 | 1 | 0.191 | 1.49 | 1.27 |
| Ba3–O24 | 2.768 | 1 | 0.196 | 1.49 | 1.27 |
| Ba1–O3 | 2.782 | 1 | 0.179 | 1.50 | 1.28 |
| Ba4–O19 | 2.782 | 1 | 0.184 | 1.50 | 1.28 |
| Ba1–O36 | 2.783 | 1 | 0.190 | 1.50 | 1.28 |
| Ba2–O24 | 2.784 | 1 | 0.190 | 1.50 | 1.28 |
| Ba3–O28 | 2.785 | 1 | 0.183 | 1.50 | 1.28 |
| Ba4–O12 | 2.790 | 1 | 0.187 | 1.51 | 1.28 |
| Ba1–O23 | 2.799 | 1 | 0.180 | 1.51 | 1.29 |
| Ba3–O15 | 2.802 | 1 | 0.172 | 1.51 | 1.29 |
| Ba2–O32 | 2.814 | 1 | 0.169 | 1.52 | 1.29 |
| Ba2–O8 | 2.814 | 1 | 0.167 | 1.52 | 1.29 |
| Ba3–O32 | 2.817 | 1 | 0.167 | 1.52 | 1.30 |
| Ba3–O21 | 2.819 | 1 | 0.165 | 1.52 | 1.30 |
| Ba1–O2 | 2.826 | 1 | 0.165 | 1.53 | 1.30 |
| Ba3–O5 | 2.827 | 1 | 0.173 | 1.53 | 1.30 |
| Ba2–O9 | 2.829 | 1 | 0.163 | 1.53 | 1.30 |
| Ba1–O14 | 2.832 | 1 | 0.164 | 1.53 | 1.30 |
| Ba2–O30 | 2.832 | 1 | 0.171 | 1.53 | 1.30 |
| Ba3–O18 | 2.836 | 1 | 0.170 | 1.53 | 1.30 |
| Ba4–O28 | 2.836 | 1 | 0.162 | 1.53 | 1.30 |
| Ba2–O35 | 2.839 | 1 | 0.166 | 1.53 | 1.31 |
| Ba4–O27 | 2.843 | 1 | 0.160 | 1.54 | 1.31 |
| Ba2–O15 | 2.845 | 1 | 0.158 | 1.54 | 1.31 |
| Ba4–O26 | 2.846 | 1 | 0.157 | 1.54 | 1.31 |
| Ba3–O20 | 2.848 | 1 | 0.157 | 1.54 | 1.31 |
| Ba4–O33 | 2.849 | 1 | 0.158 | 1.54 | 1.31 |
| Ba1–O1 | 2.854 | 1 | 0.156 | 1.54 | 1.31 |
| Ba1–O33 | 2.856 | 1 | 0.155 | 1.54 | 1.31 |
| Ba3–O19 | 2.858 | 1 | 0.155 | 1.54 | 1.31 |
| Ba4–O17 | 2.858 | 1 | 0.159 | 1.54 | 1.31 |
| Ba2–O10 | 2.860 | 1 | 0.154 | 1.54 | 1.32 |
| Ba4–O14 | 2.861 | 1 | 0.153 | 1.54 | 1.32 |
| Ba1–O35 | 2.863 | 1 | 0.162 | 1.55 | 1.32 |
| Ba2–O23 | 2.863 | 1 | 0.162 | 1.55 | 1.32 |
| Ba4–O34 | 2.880 | 1 | 0.148 | 1.56 | 1.32 |
| Ba3–O17 | 2.881 | 1 | 0.156 | 1.56 | 1.33 |
| Ba2–O16 | 2.883 | 1 | 0.147 | 1.56 | 1.33 |
| Ba4–O5 | 2.883 | 1 | 0.155 | 1.56 | 1.33 |
| Ba3–O13 | 2.924 | 1 | 0.135 | 1.58 | 1.35 |
| Sr2–O7 | 2.555 | 1 | 0.219 | 1.33 | 1.23 |
| Sr2–O5 | 2.596 | 1 | 0.208 | 1.35 | 1.25 |
| Sr4–O16 | 2.612 | 1 | 0.192 | 1.36 | 1.25 |
| Sr3–O31 | 2.627 | 1 | 0.185 | 1.37 | 1.26 |
| Sr2–O29 | 2.650 | 1 | 0.183 | 1.38 | 1.27 |
| Sr2–O18 | 2.650 | 1 | 0.185 | 1.35 | 1.30 |
| Sr3–O17 | 2.659 | 1 | 0.181 | 1.36 | 1.30 |
| Sr4–O29 | 2.663 | 1 | 0.179 | 1.36 | 1.30 |
| Sr4–O5 | 2.665 | 1 | 0.179 | 1.36 | 1.31 |
| Sr3–O36 | 2.667 | 1 | 0.175 | 1.39 | 1.28 |
| Sr2–O12 | 2.670 | 1 | 0.172 | 1.39 | 1.28 |
| Sr4–O30 | 2.671 | 1 | 0.172 | 1.39 | 1.28 |
| Sr1–O35 | 2.673 | 1 | 0.175 | 1.36 | 1.31 |
| Sr3–O6 | 2.675 | 1 | 0.175 | 1.36 | 1.31 |
| Sr3–O11 | 2.677 | 1 | 0.169 | 1.39 | 1.28 |
| Sr1–O29 | 2.688 | 1 | 0.170 | 1.37 | 1.32 |
| Sr1–O13 | 2.689 | 1 | 0.161 | 1.40 | 1.29 |
| Sr4–O27 | 2.700 | 1 | 0.154 | 1.40 | 1.30 |
| Sr3–O20 | 2.711 | 1 | 0.151 | 1.41 | 1.30 |
| Sr1–O18 | 2.715 | 1 | 0.156 | 1.38 | 1.33 |
| Sr1–O2 | 2.719 | 1 | 0.147 | 1.41 | 1.31 |
| Sr4–O26 | 2.721 | 1 | 0.146 | 1.41 | 1.31 |
| Sr4–O24 | 2.753 | 1 | 0.147 | 1.40 | 1.35 |
| Sr1–O24 | 2.759 | 1 | 0.145 | 1.41 | 1.35 |
| Sr3–O21 | 2.759 | 1 | 0.135 | 1.43 | 1.32 |
| Sr2–O33 | 2.762 | 1 | 0.137 | 1.44 | 1.33 |
| Sr1–O3 | 2.785 | 1 | 0.127 | 1.45 | 1.34 |
| Sr1–O8 | 2.803 | 1 | 0.123 | 1.46 | 1.35 |
| Sr1–O9 | 2.853 | 1 | 0.111 | 1.46 | 1.40 |
| Sr1–O22 | 2.951 | 1 | 0.090 | 1.51 | 1.45 |
| Sr1–O28 | 2.990 | 1 | 0.084 | 1.52 | 1.47 |
| Mo5–Pb1 | 3.222 | 1 | 0.137 | 1.61 | 1.61 |
| Ba2–Pb2 | 3.305 | 1 | 0.126 | 1.65 | 1.65 |
| Ba3–Pb3 | 3.331 | 1 | 0.120 | 1.67 | 1.67 |
| Ba4–Pb4 | 3.342 | 1 | 0.118 | 1.67 | 1.67 |
| Ba3–Pb2 | 3.740 | 1 | 0.054 | 1.87 | 1.87 |
| Sr1–Pb1 | 3.329 | 1 | 0.081 | 1.56 | 1.76 |
| Sr2–Pb2 | 3.610 | 1 | 0.053 | 1.70 | 1.91 |
| Ba1–Sr2 | 3.274 | 1 | 0.080 | 1.74 | 1.54 |
| Ba2–Sr4 | 3.870 | 1 | 0.036 | 2.05 | 1.82 |
| Sr3–Sr4 | 3.319 | 1 | 0.048 | 1.66 | 1.66 |
| Ba1–Ba2 | 3.920 | 1 | 0.038 | 1.96 | 1.96 |

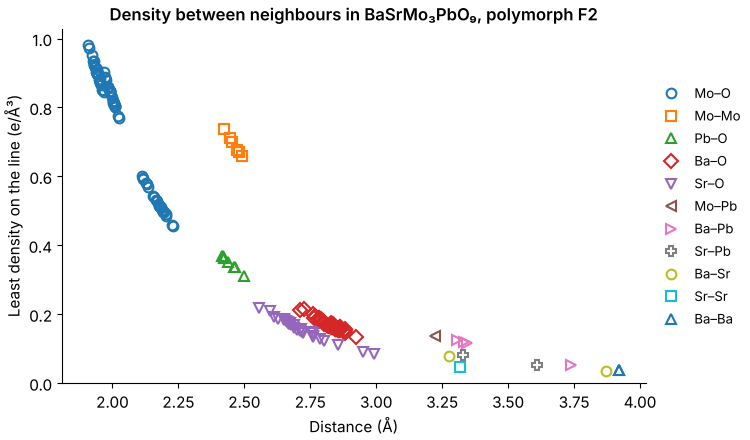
Ordering F2-20 (P1). The least electron density on the straight line between each pair of neighbours, against their distance.

This is the density in e/Å³ along the densest contact of each pair of elements, against the share of the way from the first atom to the second.

| Share | Mo–O, 1.91 Å | Mo–Mo, 2.42 Å | Pb–O, 2.42 Å | Ba–O, 2.73 Å | Sr–O, 2.55 Å | Mo–Pb, 3.22 Å | Ba–Pb, 3.30 Å | Sr–Pb, 3.33 Å | Ba–Sr, 3.27 Å | Sr–Sr, 3.32 Å | Ba–Ba, 3.92 Å |
| --- | --- | --- | --- | --- | --- | --- | --- | --- | --- | --- | --- |
| 0.15 | 47.6 | 15.8 | 35.2 | 25 | 15.1 | 7.64 | 10.9 | 5.02 | 11.4 | 5.07 | 4.87 |
| 0.20 | 12.9 | 7.49 | 15.4 | 6.9 | 4.7 | 3.92 | 3.06 | 2.52 | 3.17 | 2.55 | 1.81 |
| 0.25 | 7.29 | 4.69 | 7.24 | 2.74 | 2.76 | 1.67 | 1.58 | 1.28 | 1.63 | 1.3 | 0.896 |
| 0.30 | 4.9 | 2.69 | 3.31 | 1.6 | 1.67 | 0.709 | 0.883 | 0.579 | 0.931 | 0.592 | 0.404 |
| 0.35 | 3.08 | 1.57 | 1.58 | 0.985 | 0.939 | 0.342 | 0.468 | 0.255 | 0.497 | 0.257 | 0.174 |
| 0.40 | 1.9 | 1.03 | 0.833 | 0.588 | 0.516 | 0.206 | 0.249 | 0.124 | 0.257 | 0.116 | 0.0805 |
| 0.45 | 1.26 | 0.8 | 0.509 | 0.355 | 0.303 | 0.152 | 0.151 | 0.0832 | 0.137 | 0.0617 | 0.0467 |
| 0.50 | 1.01 | 0.739 | 0.385 | 0.241 | 0.224 | 0.137 | 0.126 | 0.0873 | 0.0869 | 0.0481 | 0.0385 |
| 0.55 | 1.01 | 0.803 | 0.38 | 0.215 | 0.235 | 0.152 | 0.154 | 0.126 | 0.0849 | 0.0619 | 0.0468 |
| 0.60 | 1.24 | 1.04 | 0.474 | 0.269 | 0.325 | 0.214 | 0.238 | 0.209 | 0.137 | 0.116 | 0.0809 |
| 0.65 | 1.7 | 1.58 | 0.693 | 0.414 | 0.518 | 0.377 | 0.418 | 0.382 | 0.288 | 0.258 | 0.176 |
| 0.70 | 2.43 | 2.71 | 1.12 | 0.716 | 0.896 | 0.799 | 0.817 | 0.765 | 0.644 | 0.593 | 0.406 |
| 0.75 | 3.54 | 4.7 | 1.9 | 1.33 | 1.61 | 1.99 | 1.85 | 1.77 | 1.38 | 1.3 | 0.898 |
| 0.80 | 5.05 | 7.5 | 3.23 | 2.48 | 2.87 | 5.56 | 4.99 | 4.83 | 2.64 | 2.55 | 1.81 |
| 0.85 | 6.94 | 15.8 | 5.22 | 4.46 | 4.89 | 15.4 | 14.2 | 13.9 | 5.29 | 5.07 | 4.87 |

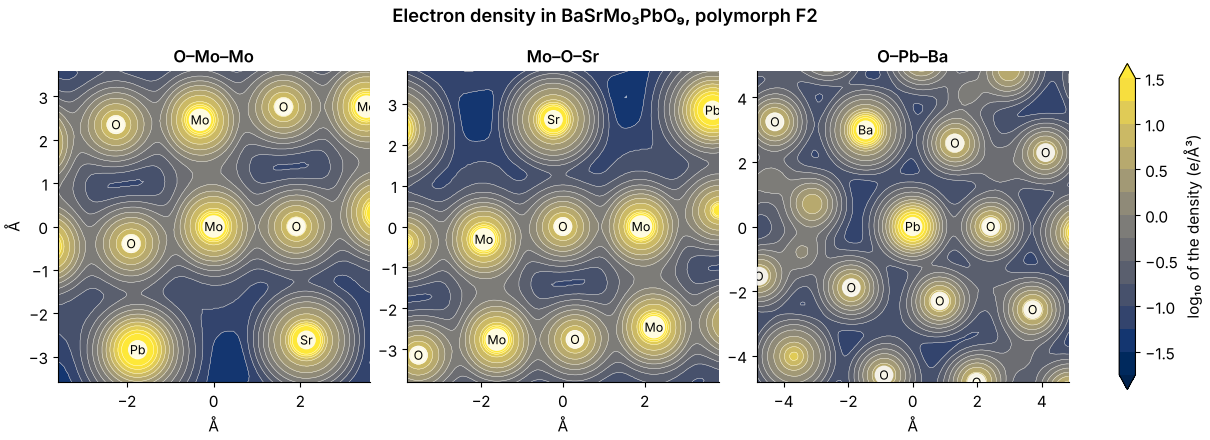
Ordering F2-20 (P1). The density of all electrons in planes through O–Mo–Mo, Mo–O–Sr and O–Pb–Ba, with contours a quarter of a decade apart. Atoms within 0.35 Å of a plane are labelled.

The electron localisation function, ELF, is near 1 where electrons pair, 0.5 in a uniform gas, and near 0 between closed shells. It was found from the smooth valence orbitals, as the mean of the two spins', on a grid of 60×60×60 points, so it is only qualitative near a nucleus, and means nothing inside the cores. These are its values along the same lines.

| Share | Mo–O | Mo–Mo | Pb–O | Ba–O | Sr–O | Mo–Pb | Ba–Pb | Sr–Pb | Ba–Sr | Sr–Sr | Ba–Ba |
| --- | --- | --- | --- | --- | --- | --- | --- | --- | --- | --- | --- |
| 0.25 | 0.80 | 0.80 | 0.15 | 0.89 | 0.89 | 0.69 | 0.90 | 0.87 | 0.91 | 0.87 | 0.88 |
| 0.30 | 0.78 | 0.71 | 0.21 | 0.90 | 0.87 | 0.40 | 0.87 | 0.76 | 0.89 | 0.79 | 0.74 |
| 0.35 | 0.67 | 0.56 | 0.32 | 0.87 | 0.80 | 0.18 | 0.76 | 0.42 | 0.82 | 0.53 | 0.36 |
| 0.40 | 0.47 | 0.45 | 0.35 | 0.73 | 0.52 | 0.10 | 0.42 | 0.10 | 0.62 | 0.16 | 0.07 |
| 0.45 | 0.27 | 0.42 | 0.25 | 0.40 | 0.18 | 0.07 | 0.13 | 0.03 | 0.22 | 0.03 | 0.02 |
| 0.50 | 0.20 | 0.43 | 0.17 | 0.15 | 0.08 | 0.07 | 0.08 | 0.07 | 0.04 | 0.01 | 0.01 |
| 0.55 | 0.32 | 0.43 | 0.22 | 0.09 | 0.13 | 0.08 | 0.21 | 0.26 | 0.03 | 0.03 | 0.02 |
| 0.60 | 0.55 | 0.46 | 0.42 | 0.25 | 0.37 | 0.13 | 0.42 | 0.43 | 0.13 | 0.16 | 0.08 |
| 0.65 | 0.75 | 0.57 | 0.66 | 0.53 | 0.66 | 0.26 | 0.52 | 0.49 | 0.52 | 0.53 | 0.38 |
| 0.70 | 0.83 | 0.72 | 0.80 | 0.77 | 0.80 | 0.36 | 0.53 | 0.50 | 0.80 | 0.79 | 0.74 |
| 0.75 | 0.82 | 0.80 | 0.84 | 0.83 | 0.84 | 0.28 | 0.39 | 0.38 | 0.88 | 0.87 | 0.88 |

| Pair | Mean ELF where the density is least |
| --- | --- |
| Mo–O | 0.20 |
| Mo–Mo | 0.44 |
| Pb–O | 0.17 |
| Ba–O | 0.07 |
| Sr–O | 0.05 |
| Mo–Pb | 0.07 |
| Ba–Pb | 0.07 |
| Sr–Pb | 0.03 |
| Ba–Sr | 0.02 |
| Sr–Sr | 0.01 |
| Ba–Ba | 0.01 |

Its maxima above 0.6 that lie over 0.45 Å from every nucleus mark bonding pairs, lone pairs, or the closed outer shell of an anion or a cation. One this close to a heavy atom can lie inside its core. In a void with almost no density the function is unreliable. Those over 0.5 Å beyond the nearest atom's covalent radius aren't listed. This is the highest beside each site.

| Nearest site | ELF | Fractional position | Distance (Å) | Next nearest | Its distance (Å) |
| --- | --- | --- | --- | --- | --- |
| Ba1 | 0.91 | 0.633 0.483 0.250 | 0.85 | O23 | 2.24 |
| Ba3 | 0.91 | 0.050 0.917 0.683 | 0.80 | O18 | 2.31 |
| Ba4 | 0.91 | 0.450 0.583 0.817 | 0.81 | O12 | 2.27 |
| Ba2 | 0.91 | 0.950 0.083 0.317 | 0.80 | O30 | 2.32 |
| Sr2 | 0.89 | 0.517 0.800 0.950 | 0.69 | O29 | 2.13 |
| Sr4 | 0.89 | 0.283 0.150 0.917 | 0.69 | O26 | 2.26 |
| Sr3 | 0.89 | 0.317 0.383 0.533 | 0.71 | O36 | 2.21 |
| Sr1 | 0.89 | 0.683 0.950 0.100 | 0.68 | O29 | 2.21 |
| O2 | 0.87 | 0.800 0.633 0.133 | 0.60 | Sr1 | 2.28 |
| O8 | 0.87 | 0.950 0.800 0.283 | 0.58 | O9 | 2.32 |
| O3 | 0.87 | 0.583 0.733 0.217 | 0.59 | O2 | 2.19 |
| O21 | 0.87 | 0.050 0.200 0.717 | 0.58 | O20 | 2.30 |
| O33 | 0.87 | 0.417 0.583 0.067 | 0.59 | Sr2 | 2.31 |
| O14 | 0.87 | 0.633 0.467 0.967 | 0.61 | Mo5 | 2.33 |
| O26 | 0.87 | 0.433 0.300 0.783 | 0.58 | O27 | 2.19 |
| O15 | 0.87 | 0.917 0.067 0.567 | 0.62 | O32 | 2.29 |
| O27 | 0.87 | 0.233 0.400 0.900 | 0.56 | Mo10 | 2.30 |
| O32 | 0.87 | 0.117 0.967 0.467 | 0.64 | O15 | 2.30 |
| O9 | 0.87 | 0.733 0.917 0.400 | 0.59 | Mo7 | 2.25 |
| O20 | 0.87 | 0.283 0.150 0.633 | 0.63 | Sr3 | 2.21 |
| O17 | 0.86 | 0.183 0.600 0.650 | 0.59 | Sr3 | 2.07 |
| O18 | 0.86 | 0.767 0.817 0.867 | 0.61 | Sr2 | 2.06 |
| O35 | 0.86 | 0.683 0.100 0.150 | 0.57 | Sr1 | 2.10 |
| O6 | 0.86 | 0.450 0.500 0.567 | 0.59 | Mo8 | 2.18 |
| O23 | 0.85 | 0.800 0.400 0.350 | 0.60 | Mo3 | 2.16 |
| O5 | 0.85 | 0.400 0.800 0.850 | 0.62 | Sr2 | 2.01 |
| O29 | 0.85 | 0.567 0.950 0.000 | 0.60 | Mo6 | 2.10 |
| O24 | 0.85 | 0.033 0.000 0.933 | 0.59 | Mo9 | 2.19 |
| O12 | 0.85 | 0.617 0.633 0.700 | 0.60 | Ba4 | 2.20 |
| O36 | 0.85 | 0.283 0.317 0.383 | 0.58 | Mo7 | 2.23 |
| O30 | 0.85 | 0.233 0.183 0.133 | 0.61 | Pb4 | 2.07 |
| Mo12 | 0.85 | 0.167 0.517 0.317 | 0.54 | O11 | 1.84 |
| O11 | 0.85 | 0.033 0.433 0.500 | 0.60 | Pb3 | 2.16 |
| Mo6 | 0.85 | 0.667 0.017 0.833 | 0.58 | O29 | 1.76 |
| O7 | 0.84 | 0.600 0.900 0.750 | 0.60 | Sr2 | 1.97 |
| Mo2 | 0.84 | 0.850 0.183 0.000 | 0.57 | O1 | 1.72 |
| O13 | 0.84 | 0.733 0.150 0.817 | 0.58 | Mo6 | 1.57 |
| O25 | 0.84 | 0.050 0.483 0.167 | 0.55 | Mo10 | 1.57 |
| O1 | 0.84 | 0.883 0.250 0.100 | 0.60 | Mo2 | 1.95 |
| Mo4 | 0.84 | 0.500 0.850 0.667 | 0.57 | O5 | 1.75 |
| Mo1 | 0.84 | 0.067 0.583 0.867 | 0.55 | O27 | 1.62 |
| O31 | 0.84 | 0.233 0.650 0.317 | 0.56 | Mo12 | 1.54 |
| Mo11 | 0.84 | 0.267 0.967 0.250 | 0.56 | O32 | 1.60 |
| O16 | 0.84 | 0.283 0.850 0.167 | 0.57 | Mo11 | 1.53 |
| Mo10 | 0.84 | 0.067 0.367 0.083 | 0.55 | O27 | 1.66 |
| O28 | 0.84 | 0.117 0.750 0.900 | 0.60 | Mo9 | 1.93 |
| O34 | 0.84 | 0.767 0.350 0.683 | 0.56 | Mo5 | 1.55 |
| Mo5 | 0.84 | 0.767 0.467 0.750 | 0.55 | O14 | 1.64 |
| O22 | 0.84 | 0.400 0.050 0.350 | 0.56 | Mo7 | 1.58 |
| Mo8 | 0.84 | 0.333 0.683 0.500 | 0.56 | O17 | 1.77 |
| O4 | 0.84 | 0.933 0.483 0.783 | 0.59 | Mo5 | 1.59 |
| O19 | 0.84 | 0.400 0.750 0.600 | 0.59 | Mo8 | 2.08 |
| Mo3 | 0.84 | 0.650 0.317 0.500 | 0.59 | O10 | 1.72 |
| Mo7 | 0.84 | 0.433 0.133 0.417 | 0.55 | O20 | 1.64 |
| Mo9 | 0.84 | 0.167 0.833 0.000 | 0.56 | O24 | 1.75 |
| O10 | 0.84 | 0.600 0.183 0.517 | 0.60 | Mo3 | 1.56 |

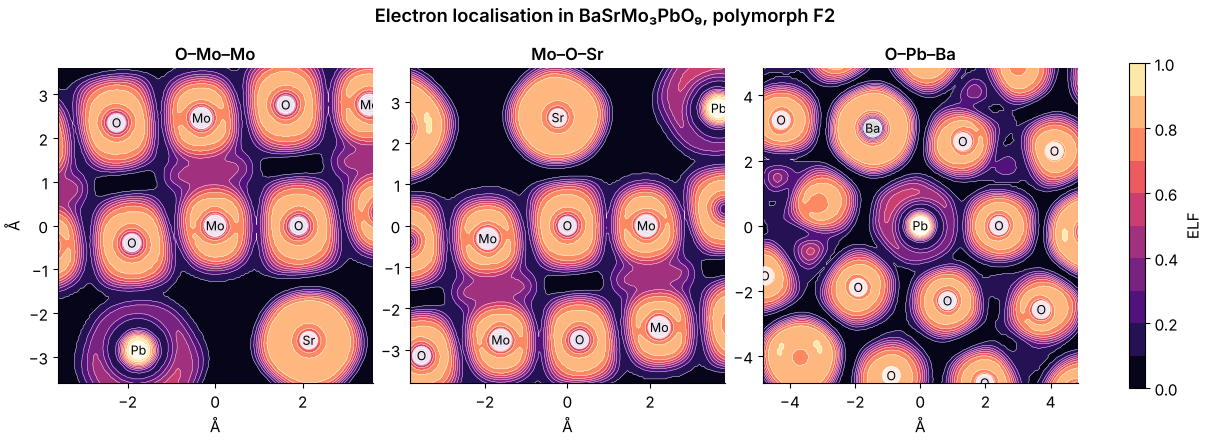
Ordering F2-20 (P1). The electron localisation function of the valence electrons in planes through O–Mo–Mo, Mo–O–Sr and O–Pb–Ba. Atoms within 0.35 Å of a plane are labelled, and values inside their cores mean nothing. Any specks or ragged edges where the density is low are numerical noise.

VASP averages an electron's electrostatic energy in the smooth density over a small sphere round each nucleus. Between atoms of one element, a lower energy tends to bind the core electrons more tightly. It isn't a core level, which also feels exchange and correlation, and the true shape of the atom's own shells inside its sphere. So calculated core levels can split by more or less. These are VASP's values in eV, with the atoms in order of atomic number.

```
 average (electrostatic) potential at core
       1-117.4499       2-117.0513       3-117.0788       4-117.4947       5-116.2205
       6-116.2183       7-117.3794       8-117.0996       9-117.0239      10-117.5437
      11-116.5496      12-116.4252      13-117.4309      14-116.9907      15-116.9841
      16-117.5155      17-116.3887      18-116.3817      19-117.3713      20-117.0309
      21-117.1102      22-117.4562      23-116.3807      24-116.2496      25-117.4627
      26-117.0634      27-117.0004      28-117.4930      29-116.2905      30-116.3875
      31-117.5054      32-116.9683      33-117.0007      34-117.5719      35-116.3562
      36-116.3810      37 -57.8523      38 -57.8902      39 -57.8688      40 -57.8292
      41-106.7662      42-106.7927      43-106.8800      44-106.8118      45-106.8986
      46-107.0104      47-106.8169      48-106.8327      49-106.8675      50-106.7570
      51-106.9407      52-106.9727      53 -84.2218      54 -84.1609      55 -84.1249
      56 -84.1604      57 -54.0846      58 -54.0973      59 -54.0567      60 -54.0974
```

| Site | Energy at the core (eV) | Below the element's mean (eV) | Madelung potential of the Bader charges (V) | Of the nominal charges (V) |
| --- | --- | --- | --- | --- |
| Ba1 | -84.222 | +0.05 | -14.29 | -19.97 |
| Ba2 | -84.161 | -0.01 | -14.23 | -19.74 |
| Ba3 | -84.125 | -0.04 | -14.20 | -19.64 |
| Ba4 | -84.160 | -0.01 | -14.19 | -19.55 |
| Sr1 | -57.852 | -0.01 | -15.29 | -20.81 |
| Sr2 | -57.890 | +0.03 | -15.14 | -20.96 |
| Sr3 | -57.869 | +0.01 | -15.42 | -21.17 |
| Sr4 | -57.829 | -0.03 | -15.28 | -21.16 |
| Mo1 | -106.766 | -0.10 | -23.48 | -41.17 |
| Mo2 | -106.793 | -0.07 | -23.57 | -41.33 |
| Mo3 | -106.880 | +0.02 | -23.86 | -41.72 |
| Mo4 | -106.812 | -0.05 | -23.59 | -41.28 |
| Mo5 | -106.899 | +0.04 | -23.76 | -41.31 |
| Mo6 | -107.010 | +0.15 | -24.22 | -42.02 |
| Mo7 | -106.817 | -0.05 | -23.58 | -41.26 |
| Mo8 | -106.833 | -0.03 | -23.69 | -41.50 |
| Mo9 | -106.868 | +0.01 | -23.88 | -41.83 |
| Mo10 | -106.757 | -0.11 | -23.36 | -40.84 |
| Mo11 | -106.941 | +0.08 | -24.07 | -41.80 |
| Mo12 | -106.973 | +0.11 | -23.98 | -41.52 |
| Pb1 | -54.085 | 0.00 | -13.98 | -20.58 |
| Pb2 | -54.097 | +0.01 | -13.80 | -20.65 |
| Pb3 | -54.057 | -0.03 | -13.88 | -20.40 |
| Pb4 | -54.097 | +0.01 | -13.75 | -20.33 |
| O1 | -117.450 | +0.50 | +14.08 | +25.00 |
| O2 | -117.051 | +0.10 | +13.54 | +23.62 |
| O3 | -117.079 | +0.13 | +13.74 | +23.34 |
| O4 | -117.495 | +0.54 | +13.82 | +24.51 |
| O5 | -116.221 | -0.73 | +14.06 | +21.39 |
| O6 | -116.218 | -0.73 | +13.66 | +21.42 |
| O7 | -117.379 | +0.43 | +14.09 | +24.49 |
| O8 | -117.100 | +0.15 | +13.61 | +23.63 |
| O9 | -117.024 | +0.07 | +13.48 | +23.72 |
| O10 | -117.544 | +0.59 | +14.19 | +24.91 |
| O11 | -116.550 | -0.40 | +12.96 | +20.96 |
| O12 | -116.425 | -0.53 | +13.19 | +21.03 |
| O13 | -117.431 | +0.48 | +14.11 | +24.87 |
| O14 | -116.991 | +0.04 | +13.62 | +23.58 |
| O15 | -116.984 | +0.03 | +13.60 | +23.62 |
| O16 | -117.516 | +0.56 | +14.46 | +24.78 |
| O17 | -116.389 | -0.56 | +13.38 | +21.12 |
| O18 | -116.382 | -0.57 | +13.60 | +20.90 |
| O19 | -117.371 | +0.42 | +13.91 | +24.94 |
| O20 | -117.031 | +0.08 | +13.69 | +23.46 |
| O21 | -117.110 | +0.16 | +13.71 | +23.58 |
| O22 | -117.456 | +0.50 | +13.73 | +24.69 |
| O23 | -116.381 | -0.57 | +12.99 | +21.18 |
| O24 | -116.250 | -0.70 | +13.95 | +21.45 |
| O25 | -117.463 | +0.51 | +13.44 | +24.93 |
| O26 | -117.063 | +0.11 | +13.76 | +23.17 |
| O27 | -117.000 | +0.05 | +13.59 | +23.55 |
| O28 | -117.493 | +0.54 | +14.22 | +25.15 |
| O29 | -116.290 | -0.66 | +14.01 | +21.00 |
| O30 | -116.388 | -0.57 | +13.20 | +21.09 |
| O31 | -117.505 | +0.55 | +14.06 | +24.80 |
| O32 | -116.968 | +0.02 | +13.58 | +23.74 |
| O33 | -117.001 | +0.05 | +13.76 | +23.42 |
| O34 | -117.572 | +0.62 | +13.86 | +25.21 |
| O35 | -116.356 | -0.60 | +13.41 | +21.19 |
| O36 | -116.381 | -0.57 | +13.25 | +21.08 |

The Madelung potentials are Ewald sums over point charges at the other nuclei. A higher one binds electrons more tightly, but it leaves out the atom's own charge and the shapes of its neighbours, so it need not follow small shifts. Their energy, E = ½ Σ qV, is -12.40 eV per atom with the Bader charges and -34.58 with the nominal ones.

### Means over the orderings

The weights are scaled to add to one: 0.644 and 0.356. The spread is the weighted standard deviation.

| Element | Bader charge (e) | Spread between orderings (e) | Volume (Å³) |
| --- | --- | --- | --- |
| Ba | +1.564 | 0.001 | 20.77 |
| Sr | +1.621 | 0.001 | 15.93 |
| Mo | +2.158 | 0.009 | 10.04 |
| Pb | +1.367 | 0.002 | 19.12 |
| O | -1.225 | 0.003 | 11.80 |

| Pair | Distance (Å) | Least density (e/Å³) | Orderings that have it |
| --- | --- | --- | --- |
| Mo–O | 2.036 | 0.755 | F2-1 (P-1) and F2-20 (P1) |
| Mo–Mo | 2.459 | 0.695 | F2-1 (P-1) and F2-20 (P1) |
| Pb–O | 2.467 | 0.334 | F2-1 (P-1) and F2-20 (P1) |
| Sr–O | 2.693 | 0.165 | F2-1 (P-1) and F2-20 (P1) |
| Ba–O | 2.832 | 0.166 | F2-1 (P-1) and F2-20 (P1) |
| Ba–Pb | 3.360 | 0.116 | F2-1 (P-1) and F2-20 (P1) |
| Sr–Sr | 3.320 | 0.048 | F2-1 (P-1) and F2-20 (P1) |
| Mo–Pb | 3.222 | 0.137 | F2-20 (P1) |
| Sr–Pb | 3.469 | 0.067 | F2-20 (P1) |
| Ba–Sr | 3.572 | 0.058 | F2-20 (P1) |
| Ba–Ba | 3.920 | 0.038 | F2-20 (P1) |

## Thermal expansion and heat capacity of polymorph F2

The phonons here are calculated in the learned interatomic potential that was used for the structure search.

A harmonic crystal doesn't expand. A real one does because its frequencies change with strain, so that straining it can lower the phonons' free energy at the cost of some elastic energy. Two routes are taken. The first expands to first order about the static structure, which gives every direction. The second finds the least of the free energy over several volumes, which also gives the bulk modulus against temperature, but it keeps the static shape of the cell at each volume. Neither includes the change of frequency that the phonons' own amplitudes bring.

Polymorph F2 is an ensemble of orderings. The values are for ordering F2-1 (P-1, 30 atoms), ordering F2-20 (P1, 60 atoms) and ordering F2-219 (P1, 60 atoms), which stand for 60%, 33% and 6% of its weight at 300 K, each for itself and for any uncalculated orderings that are assigned to it. Its values are their averages with those weights, scaled to add up to one, at every temperature, and a spread is their weighted standard deviation. Each is a periodic ordering, so disorder within a crystal isn't included.

### Ordering F2-1

The ordering (P-1, 30 atoms) was taken from DFT and relaxed again in the learned potential, since phonons need a structure at rest in the forces that are used. Its volume went from 12.811 to 12.692 Å³ per atom, a change of −0.9%, and the furthest that an atom moved within the cell was 0.055 Å. The conventional cell is then a = 6.982, b = 7.404 and c = 7.469 Å, with α = 98.9°, β = 91.9° and γ = 92.7°.

The force constants come from moving each of the 30 atoms of the primitive cell by ±0.02 Å along three axes, in a supercell of 3510 atoms whose shortest repeat is 36.8 Å. On a mesh of 8×8×8 wave vectors, which avoids Γ, the frequencies reach 23.01 THz and average 9.68 THz. The lowest is 0.39 THz, so none is imaginary.

The mesh's modes are spread as follows, per atom of the crystal. Each mode is divided among the elements by their shares of its kinetic energy.

| Frequency (THz) | All | O | Sr | Mo | Ba | Pb |
| --- | --- | --- | --- | --- | --- | --- |
| 0.00 to 0.77 | 0.0082 | 0.0005 | 0.0002 | 0.0006 | 0.0007 | 0.0062 |
| 0.77 to 1.53 | 0.0762 | 0.0031 | 0.0031 | 0.0049 | 0.0047 | 0.0604 |
| 1.53 to 2.30 | 0.1016 | 0.0062 | 0.0097 | 0.0115 | 0.0124 | 0.0618 |
| 2.30 to 3.07 | 0.1706 | 0.0131 | 0.0565 | 0.0214 | 0.0462 | 0.0334 |
| 3.07 to 3.83 | 0.1952 | 0.0207 | 0.0648 | 0.0293 | 0.0701 | 0.0103 |
| 3.83 to 4.60 | 0.1674 | 0.0368 | 0.0253 | 0.0445 | 0.0461 | 0.0147 |
| 4.60 to 5.37 | 0.1492 | 0.0390 | 0.0281 | 0.0644 | 0.0121 | 0.0056 |
| 5.37 to 6.14 | 0.1051 | 0.0387 | 0.0066 | 0.0540 | 0.0035 | 0.0023 |
| 6.14 to 6.90 | 0.1033 | 0.0480 | 0.0020 | 0.0497 | 0.0018 | 0.0017 |
| 6.90 to 7.67 | 0.0926 | 0.0596 | 0.0008 | 0.0308 | 0.0007 | 0.0006 |
| 7.67 to 8.44 | 0.1435 | 0.1000 | 0.0007 | 0.0418 | 0.0004 | 0.0005 |
| 8.44 to 9.20 | 0.1365 | 0.0948 | 0.0004 | 0.0405 | 0.0003 | 0.0004 |
| 9.20 to 9.97 | 0.1626 | 0.1115 | 0.0005 | 0.0499 | 0.0003 | 0.0005 |
| 9.97 to 10.74 | 0.1706 | 0.1273 | 0.0003 | 0.0423 | 0.0002 | 0.0004 |
| 10.74 to 11.50 | 0.1372 | 0.1023 | 0.0002 | 0.0342 | 0.0001 | 0.0003 |
| 11.50 to 12.27 | 0.1190 | 0.1020 | 0.0002 | 0.0166 | 0.0001 | 0.0002 |
| 12.27 to 13.04 | 0.1771 | 0.1578 | 0.0002 | 0.0187 | 0.0001 | 0.0002 |
| 13.04 to 13.81 | 0.1641 | 0.1503 | 0.0001 | 0.0134 | 0.0001 | 0.0002 |
| 13.81 to 14.57 | 0.1197 | 0.1156 | 0.0000 | 0.0039 | 0.0000 | 0.0000 |
| 14.57 to 15.34 | 0.0672 | 0.0664 | 0.0000 | 0.0007 | 0.0000 | 0.0000 |
| 15.34 to 16.11 | 0.0333 | 0.0327 | 0.0000 | 0.0006 | 0.0000 | 0.0000 |
| 17.64 to 18.41 | 0.0379 | 0.0317 | 0.0000 | 0.0062 | 0.0000 | 0.0000 |
| 18.41 to 19.17 | 0.0858 | 0.0789 | 0.0000 | 0.0069 | 0.0000 | 0.0000 |
| 19.17 to 19.94 | 0.1056 | 0.1009 | 0.0000 | 0.0047 | 0.0000 | 0.0000 |
| 19.94 to 20.71 | 0.0940 | 0.0885 | 0.0000 | 0.0054 | 0.0000 | 0.0000 |
| 20.71 to 21.48 | 0.0434 | 0.0406 | 0.0000 | 0.0027 | 0.0000 | 0.0000 |
| 21.48 to 22.24 | 0.0156 | 0.0154 | 0.0000 | 0.0002 | 0.0000 | 0.0000 |
| 22.24 to 23.01 | 0.0177 | 0.0176 | 0.0000 | 0.0001 | 0.0000 | 0.0000 |

#### Heat capacity and entropy

With x = hν/kT, a mode adds k·x²eˣ/(eˣ − 1)² to the heat capacity, k[x/(eˣ − 1) − ln(1 − e⁻ˣ)] to the entropy, and hν/2 + kT ln(1 − e⁻ˣ) to the free energy. These are averaged over the mesh, and given per atom. The mean square frequency is 124.46 THz², which corresponds to a Debye temperature of (h/k)·√(5⟨ν²⟩/3) = 691 K.

| T (K) | Free energy (meV) | Energy (meV) | Entropy (k) | Cv (k) | Cv (J/(g K)) |
| --- | --- | --- | --- | --- | --- |
| 0 | 60.05 | 60.05 | 0.0000 | 0.0000 | 0.0000 |
| 30 | 59.98 | 60.21 | 0.0882 | 0.1949 | 0.0281 |
| 40 | 59.88 | 60.43 | 0.1615 | 0.3220 | 0.0465 |
| 50 | 59.70 | 60.77 | 0.2472 | 0.4512 | 0.0651 |
| 75 | 58.91 | 62.08 | 0.4897 | 0.7633 | 0.1102 |
| 100 | 57.58 | 64.05 | 0.7503 | 1.0592 | 0.1529 |
| 125 | 55.68 | 66.63 | 1.0163 | 1.3305 | 0.1921 |
| 150 | 53.20 | 69.76 | 1.2805 | 1.5694 | 0.2265 |
| 200 | 46.58 | 77.37 | 1.7867 | 1.9459 | 0.2809 |
| 250 | 37.87 | 86.36 | 2.2510 | 2.2100 | 0.3190 |
| 300 | 27.25 | 96.31 | 2.6713 | 2.3945 | 0.3457 |
| 350 | 14.91 | 106.92 | 3.0508 | 2.5253 | 0.3645 |
| 400 | 1.01 | 118.01 | 3.3945 | 2.6199 | 0.3782 |
| 450 | −14.30 | 129.46 | 3.7073 | 2.6898 | 0.3883 |
| 500 | −30.90 | 141.17 | 3.9936 | 2.7428 | 0.3959 |
| 600 | −67.55 | 165.14 | 4.5006 | 2.8156 | 0.4064 |
| 700 | −108.27 | 189.62 | 4.9383 | 2.8618 | 0.4131 |
| 800 | −152.51 | 214.42 | 5.3226 | 2.8928 | 0.4176 |
| 900 | −199.88 | 239.45 | 5.6647 | 2.9146 | 0.4207 |
| 1000 | −250.04 | 264.64 | 5.9726 | 2.9303 | 0.4230 |

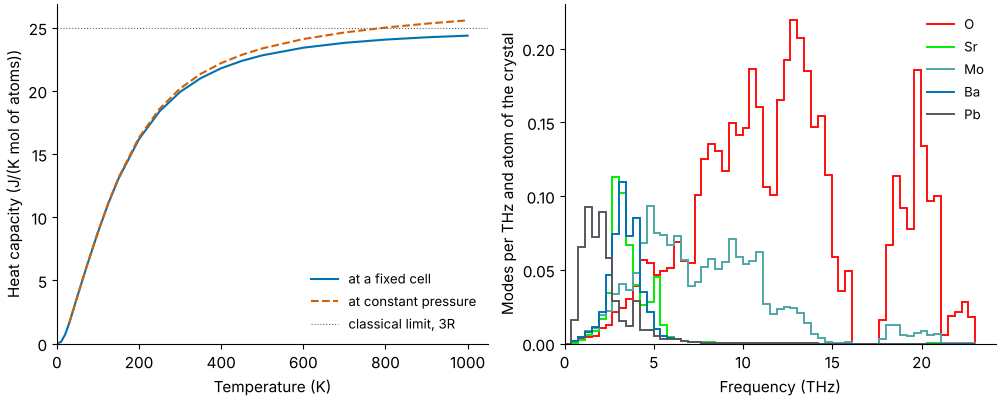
The lattice's heat capacity in ordering F2-1 (left), and the density of the phonons from which it comes, divided among the elements by their shares of each mode's kinetic energy (right).

#### Stiffness

The cell was strained by ±0.6% in each of the six Voigt directions, with shears as engineering strains, and its atoms were relaxed each time. x, y and z are the Cartesian axes in which the conventional cell's unit vectors are a = (1.000, 0.000, 0.001), b = (−0.048, 0.999, −0.001), c = (−0.035, −0.156, 0.987). Stresses are in GPa, and positive in tension.

| Strain | xx | yy | zz | yz | xz | xy | Energy (meV/atom) | Largest shift (Å) |
| --- | --- | --- | --- | --- | --- | --- | --- | --- |
| +xx | 1.517 | 0.574 | 0.601 | 0.207 | 0.077 | 0.152 | 0.365 | 0.010 |
| −xx | −1.599 | −0.603 | −0.639 | −0.210 | −0.088 | −0.151 | 0.378 | 0.010 |
| +yy | 0.578 | 1.553 | 0.854 | 0.009 | 0.141 | 0.194 | 0.374 | 0.015 |
| −yy | −0.599 | −1.630 | −0.886 | −0.010 | −0.148 | −0.186 | 0.386 | 0.014 |
| +zz | 0.604 | 0.848 | 1.541 | 0.041 | 0.276 | 0.151 | 0.371 | 0.023 |
| −zz | −0.640 | −0.889 | −1.644 | −0.058 | −0.276 | −0.163 | 0.385 | 0.022 |
| +yz | 0.202 | 0.001 | 0.040 | 0.731 | 0.102 | 0.119 | 0.175 | 0.006 |
| −yz | −0.215 | −0.018 | −0.057 | −0.731 | −0.108 | −0.124 | 0.175 | 0.006 |
| +xz | 0.072 | 0.139 | 0.268 | 0.103 | 0.556 | 0.205 | 0.134 | 0.008 |
| −xz | −0.096 | −0.150 | −0.286 | −0.107 | −0.571 | −0.204 | 0.136 | 0.008 |
| +xy | 0.140 | 0.184 | 0.150 | 0.121 | 0.201 | 0.527 | 0.127 | 0.007 |
| −xy | −0.160 | −0.195 | −0.165 | −0.123 | −0.207 | −0.535 | 0.129 | 0.007 |

Each column of the stiffness is the difference between two such stresses over 0.012. So C₁₁ = (1.517 − (−1.599))/0.012 = 259.7 GPa. Making the matrix symmetric and giving it the relaxed structure's symmetry changes no entry by more than 0.2 GPa.

| C (GPa) | xx | yy | zz | yz | xz | xy |
| --- | --- | --- | --- | --- | --- | --- |
| xx | 259.7 | 98.1 | 103.5 | 34.8 | 13.9 | 25.1 |
| yy | 98.1 | 265.3 | 144.9 | 1.6 | 24.1 | 31.6 |
| zz | 103.5 | 144.9 | 265.5 | 8.2 | 46.1 | 26.2 |
| yz | 34.8 | 1.6 | 8.2 | 121.8 | 17.5 | 20.3 |
| xz | 13.9 | 24.1 | 46.1 | 17.5 | 93.9 | 34.0 |
| xy | 25.1 | 31.6 | 26.2 | 20.3 | 34.0 | 88.6 |

Its least eigenvalue is 53.5 GPa, so it resists every strain. Its inverse is the compliance S, and one over the sum of S's upper left nine entries is the static bulk modulus under even pressure, 151.4 GPa.

#### Grüneisen parameters

The force constants were calculated again in each of the twelve strained cells. A mode with eigenvector e and angular frequency ω then has γᵢ = −⟨e|∂D/∂εᵢ|e⟩/(2ω²) = −∂ln ω/∂εᵢ, where D is the dynamical matrix, and its volume parameter is the mean of γ along x, y and z. The optical modes at Γ are these. Modes within 0.005 THz share their mean. No separate long-range electric term is added to the phonons, so the splitting of longitudinal from transverse optical modes is missing at Γ and rough near it.

| Mode | THz | Mostly | γ xx | γ yy | γ zz | γ volume |
| --- | --- | --- | --- | --- | --- | --- |
| 4 | 1.18 | Pb 68% | 16.30 | 12.15 | −9.82 | 6.21 |
| 5 | 1.24 | Pb 87% | 3.21 | 6.36 | −2.18 | 2.46 |
| 6 | 1.80 | Pb 70% | −0.30 | 4.68 | 0.52 | 1.63 |
| 7 | 2.00 | Pb 79% | 2.18 | 2.45 | −0.03 | 1.53 |
| 8 | 2.52 | Pb 54% | 1.39 | 1.51 | 0.53 | 1.14 |
| 9 | 2.75 | Sr 66% | 1.25 | 3.40 | 4.05 | 2.90 |
| 10 | 2.78 | Ba 24% | 3.23 | 2.20 | 0.26 | 1.90 |
| 11 | 3.01 | Ba 44% | 2.96 | 1.62 | 0.71 | 1.76 |
| 12 | 3.05 | Sr 52% | 3.46 | 1.65 | 1.26 | 2.12 |
| 13 | 3.16 | Sr 75% | 2.87 | 2.58 | 1.96 | 2.47 |
| 14 | 3.25 | Ba 30% | 1.71 | 0.97 | 1.52 | 1.40 |
| 15 | 3.45 | Ba 86% | 1.63 | 2.07 | 1.99 | 1.90 |
| 16 | 3.58 | Sr 62% | 2.87 | 3.27 | 2.57 | 2.90 |
| 17 | 3.81 | Ba 51% | 0.80 | 2.70 | 3.09 | 2.20 |
| 18 | 4.04 | Ba 70% | 1.11 | 3.15 | 2.21 | 2.16 |
| 19 | 4.10 | Ba 56% | 1.11 | 2.84 | 2.67 | 2.21 |
| 20 | 4.18 | Sr 42% | 1.53 | 2.01 | 2.34 | 1.96 |
| 21 | 4.21 | O 66% | 2.48 | 2.79 | −0.62 | 1.55 |
| 22 | 4.43 | O 43% | 2.68 | 1.97 | 0.62 | 1.76 |
| 23 | 4.93 | O 44% | 2.65 | 1.91 | 0.75 | 1.77 |
| 24 | 4.94 | Sr 60% | 1.85 | 2.57 | 1.76 | 2.06 |
| 25 | 5.07 | Sr 47% | 1.33 | 1.73 | 1.60 | 1.55 |
| 26 | 5.33 | Mo 90% | 0.49 | 0.30 | 0.42 | 0.40 |
| 27 | 5.61 | Mo 75% | 0.64 | 1.08 | 0.31 | 0.68 |
| 28 | 5.64 | Mo 78% | 0.93 | 0.69 | 0.18 | 0.60 |
| 29 | 6.28 | O 61% | 0.65 | 1.53 | 1.21 | 1.13 |
| 30 | 6.48 | Mo 51% | 1.05 | 1.74 | 1.36 | 1.38 |
| 31 | 6.60 | Mo 59% | 1.02 | 1.34 | 0.66 | 1.01 |
| 32 | 6.61 | Mo 51% | 1.51 | 0.91 | 0.68 | 1.04 |
| 33 | 6.75 | O 59% | 0.71 | 1.35 | 1.06 | 1.04 |
| 34 | 7.11 | O 90% | 1.21 | 1.76 | 0.98 | 1.31 |
| 35 | 7.41 | O 75% | 0.58 | 1.49 | 0.91 | 0.99 |
| 36 | 7.63 | O 56% | 1.28 | 1.51 | 1.68 | 1.49 |
| 37 | 7.74 | Mo 61% | 1.14 | 1.61 | 1.66 | 1.47 |
| 38 | 8.10 | O 68% | 0.82 | 1.46 | 1.71 | 1.33 |
| 39 | 8.29 | O 78% | 0.62 | 1.48 | 0.95 | 1.02 |
| 40 | 8.52 | O 56% | 0.99 | 1.49 | 0.51 | 1.00 |
| 41 | 8.64 | O 78% | 0.26 | 1.72 | 0.92 | 0.96 |
| 42 | 8.67 | O 89% | 0.29 | 1.63 | 0.88 | 0.93 |
| 43 | 8.96 | O 77% | 0.92 | 0.89 | 0.53 | 0.78 |
| 44 | 9.33 | O 88% | 0.27 | 0.72 | 0.03 | 0.34 |
| 45 | 9.45 | O 90% | 1.01 | 1.19 | 0.39 | 0.87 |
| 46 | 9.53 | O 92% | 1.28 | 0.96 | 0.65 | 0.96 |
| 47 | 9.61 | O 71% | 1.12 | 1.05 | 0.17 | 0.78 |
| 48 | 9.96 | Mo 72% | 0.37 | 1.61 | 1.36 | 1.11 |
| 49 | 10.08 | O 67% | 0.90 | 1.17 | 1.00 | 1.02 |
| 50 | 10.29 | O 69% | 1.42 | 0.86 | 0.59 | 0.96 |
| 51 | 10.41 | O 56% | 0.97 | 0.87 | 1.09 | 0.98 |
| 52 | 10.48 | O 70% | 0.54 | 0.99 | 0.76 | 0.76 |
| 53 | 10.49 | Mo 50% | 0.46 | 0.83 | 0.77 | 0.69 |
| 54 | 10.57 | O 68% | 0.51 | 1.08 | 0.86 | 0.82 |
| 55 | 10.69 | O 81% | 0.67 | 0.85 | 0.52 | 0.68 |
| 56 | 10.77 | O 86% | 0.71 | 0.62 | 0.45 | 0.59 |
| 57 | 11.06 | O 86% | 0.81 | 1.17 | 0.58 | 0.85 |
| 58 | 11.69 | O 87% | 1.00 | 1.40 | 1.19 | 1.20 |
| 59 | 11.76 | O 82% | 0.32 | 1.04 | 0.20 | 0.52 |
| 60 | 12.00 | O 84% | 0.62 | 1.01 | 0.62 | 0.75 |
| 61 | 12.01 | O 84% | 0.67 | 0.73 | 0.84 | 0.75 |
| 62 | 12.39 | O 83% | 0.64 | 0.97 | 1.32 | 0.98 |
| 63 | 12.58 | O 82% | 0.63 | 0.93 | 1.40 | 0.99 |
| 64 | 12.74 | O 90% | 0.98 | 2.03 | 1.06 | 1.36 |
| 65 | 12.79 | O 82% | 0.63 | 1.12 | 0.76 | 0.83 |
| 66 | 12.92 | O 90% | 0.30 | 0.64 | 0.82 | 0.58 |
| 67 | 13.18 | O 98% | 0.58 | 1.15 | 0.19 | 0.64 |
| 68 | 13.24 | O 87% | 0.16 | 0.67 | 0.61 | 0.48 |
| 69 | 13.38 | O 98% | 1.42 | 2.69 | 1.69 | 1.93 |
| 70 | 13.52 | O 97% | 0.94 | 1.59 | 1.76 | 1.43 |
| 71 | 13.61 | O 92% | 0.55 | 1.13 | 1.06 | 0.91 |
| 72 | 13.64 | O 95% | 0.55 | 1.44 | 0.87 | 0.95 |
| 73 | 13.76 | O 99% | 0.88 | 1.21 | 1.00 | 1.03 |
| 74 | 14.15 | O 98% | 1.79 | 2.10 | 2.70 | 2.20 |
| 75 | 14.27 | O 98% | 1.87 | 3.19 | 1.79 | 2.28 |
| 76 | 14.68 | O 100% | 1.75 | 2.72 | 2.20 | 2.22 |
| 77 | 14.88 | O 98% | 1.86 | 3.60 | 1.30 | 2.25 |
| 78 | 15.57 | O 98% | 1.76 | 1.55 | 3.54 | 2.29 |
| 79 | 17.80 | O 82% | 0.56 | 0.53 | 0.62 | 0.57 |
| 80 | 18.65 | O 92% | 0.74 | 0.44 | 1.12 | 0.77 |
| 81 | 18.69 | O 92% | 0.80 | 0.81 | 0.63 | 0.75 |
| 82 | 18.80 | O 93% | 2.28 | 2.11 | 2.97 | 2.45 |
| 83 | 19.23 | O 93% | 2.25 | 2.09 | 3.01 | 2.45 |
| 84 | 19.81 | O 97% | 2.51 | 2.23 | 3.14 | 2.62 |
| 85 | 19.83 | O 98% | 2.37 | 2.30 | 3.04 | 2.57 |
| 86 | 20.22 | O 91% | 0.95 | 0.22 | 0.83 | 0.67 |
| 87 | 20.31 | O 89% | 1.06 | 0.64 | 0.45 | 0.72 |
| 88 | 20.99 | O 98% | 2.11 | 2.10 | 2.65 | 2.29 |
| 89 | 21.06 | O 98% | 0.94 | 0.46 | 0.47 | 0.63 |
| 90 | 21.47 | O 98% | 2.06 | 1.82 | 2.67 | 2.18 |

Over the whole mesh, with the branches numbered by frequency at each wave vector:

| Branch | Range (THz) | Mean γ | Its standard deviation | Heat capacity at 300 K (k) | Mostly |
| --- | --- | --- | --- | --- | --- |
| 1 | 0.39 to 1.00 | 7.72 | 2.38 | 0.999 | Pb 85% |
| 2 | 0.49 to 1.50 | 2.53 | 0.39 | 0.996 | Pb 78% |
| 3 | 0.80 to 1.75 | 2.30 | 0.39 | 0.995 | Pb 76% |
| 4 | 1.13 to 2.10 | 2.08 | 0.52 | 0.993 | Pb 61% |
| 5 | 1.34 to 2.38 | 1.79 | 0.36 | 0.991 | Pb 58% |
| 6 | 1.80 to 2.49 | 1.67 | 0.26 | 0.989 | Pb 46% |
| 7 | 2.01 to 2.67 | 1.85 | 0.36 | 0.987 | Pb 35% |
| 8 | 2.37 to 2.88 | 2.03 | 0.40 | 0.985 | Sr 31% |
| 9 | 2.66 to 3.00 | 2.26 | 0.43 | 0.983 | Sr 47% |
| 10 | 2.80 to 3.12 | 2.03 | 0.36 | 0.982 | Sr 44% |
| 11 | 2.85 to 3.29 | 1.91 | 0.44 | 0.980 | Ba 34% |
| 12 | 2.99 to 3.36 | 1.92 | 0.31 | 0.979 | Ba 36% |
| 13 | 3.09 to 3.46 | 2.02 | 0.22 | 0.978 | Ba 38% |
| 14 | 3.16 to 3.56 | 1.99 | 0.21 | 0.976 | Ba 40% |
| 15 | 3.32 to 3.92 | 1.96 | 0.18 | 0.974 | Ba 42% |
| 16 | 3.49 to 3.98 | 2.01 | 0.27 | 0.972 | Sr 33% |
| 17 | 3.62 to 4.09 | 1.98 | 0.22 | 0.969 | Ba 32% |
| 18 | 3.71 to 4.29 | 1.92 | 0.21 | 0.967 | Ba 37% |
| 19 | 3.91 to 4.40 | 1.87 | 0.24 | 0.965 | Ba 34% |
| 20 | 4.07 to 4.51 | 1.78 | 0.29 | 0.962 | Mo 29% |
| 21 | 4.12 to 4.64 | 1.75 | 0.31 | 0.959 | Mo 34% |
| 22 | 4.42 to 4.83 | 1.79 | 0.33 | 0.956 | Mo 41% |
| 23 | 4.48 to 5.07 | 1.58 | 0.33 | 0.953 | Mo 45% |
| 24 | 4.54 to 5.17 | 1.49 | 0.35 | 0.950 | Mo 45% |
| 25 | 4.84 to 5.35 | 1.49 | 0.31 | 0.947 | Mo 40% |
| 26 | 5.00 to 5.65 | 1.38 | 0.35 | 0.943 | Mo 45% |
| 27 | 5.16 to 5.85 | 1.34 | 0.28 | 0.938 | Mo 49% |
| 28 | 5.28 to 6.04 | 1.22 | 0.24 | 0.933 | Mo 52% |
| 29 | 5.47 to 6.35 | 1.22 | 0.22 | 0.929 | Mo 50% |
| 30 | 5.96 to 6.52 | 1.08 | 0.22 | 0.921 | Mo 47% |
| 31 | 6.14 to 6.76 | 1.10 | 0.21 | 0.916 | Mo 48% |
| 32 | 6.22 to 7.03 | 1.11 | 0.21 | 0.911 | Mo 48% |
| 33 | 6.60 to 7.24 | 1.15 | 0.21 | 0.903 | O 49% |
| 34 | 6.92 to 7.64 | 1.03 | 0.21 | 0.893 | O 65% |
| 35 | 7.23 to 7.81 | 0.94 | 0.19 | 0.887 | O 71% |
| 36 | 7.48 to 8.11 | 1.01 | 0.17 | 0.881 | O 73% |
| 37 | 7.70 to 8.22 | 1.11 | 0.16 | 0.876 | O 67% |
| 38 | 7.80 to 8.34 | 1.08 | 0.17 | 0.871 | O 68% |
| 39 | 8.07 to 8.48 | 1.08 | 0.17 | 0.866 | O 70% |
| 40 | 8.26 to 8.64 | 1.04 | 0.14 | 0.861 | O 74% |
| 41 | 8.42 to 8.84 | 0.99 | 0.13 | 0.856 | O 72% |
| 42 | 8.62 to 9.07 | 0.92 | 0.14 | 0.849 | O 65% |
| 43 | 8.80 to 9.27 | 0.88 | 0.15 | 0.843 | O 70% |
| 44 | 8.97 to 9.43 | 0.88 | 0.16 | 0.837 | O 67% |
| 45 | 9.16 to 9.55 | 0.94 | 0.14 | 0.833 | O 66% |
| 46 | 9.28 to 9.64 | 0.90 | 0.13 | 0.828 | O 69% |
| 47 | 9.51 to 9.84 | 0.87 | 0.13 | 0.822 | O 68% |
| 48 | 9.61 to 10.02 | 0.79 | 0.15 | 0.818 | O 72% |
| 49 | 9.75 to 10.27 | 0.82 | 0.15 | 0.811 | O 69% |
| 50 | 9.99 to 10.34 | 0.79 | 0.11 | 0.805 | O 74% |
| 51 | 10.08 to 10.48 | 0.78 | 0.11 | 0.801 | O 75% |
| 52 | 10.32 to 10.59 | 0.83 | 0.12 | 0.796 | O 77% |
| 53 | 10.45 to 10.84 | 0.83 | 0.13 | 0.791 | O 74% |
| 54 | 10.56 to 11.04 | 0.77 | 0.12 | 0.786 | O 75% |
| 55 | 10.66 to 11.12 | 0.79 | 0.10 | 0.781 | O 68% |
| 56 | 10.80 to 11.25 | 0.81 | 0.11 | 0.777 | O 72% |
| 57 | 11.00 to 11.41 | 0.82 | 0.13 | 0.770 | O 80% |
| 58 | 11.24 to 11.72 | 0.78 | 0.13 | 0.760 | O 82% |
| 59 | 11.49 to 12.06 | 0.75 | 0.12 | 0.751 | O 82% |
| 60 | 11.79 to 12.29 | 0.89 | 0.19 | 0.742 | O 88% |
| 61 | 11.96 to 12.38 | 0.88 | 0.20 | 0.737 | O 87% |
| 62 | 12.14 to 12.57 | 0.89 | 0.20 | 0.730 | O 87% |
| 63 | 12.28 to 12.70 | 0.91 | 0.22 | 0.725 | O 89% |
| 64 | 12.40 to 12.81 | 0.91 | 0.19 | 0.720 | O 90% |
| 65 | 12.56 to 12.96 | 0.88 | 0.15 | 0.715 | O 89% |
| 66 | 12.74 to 13.07 | 0.85 | 0.16 | 0.710 | O 89% |
| 67 | 12.87 to 13.20 | 0.86 | 0.15 | 0.705 | O 91% |
| 68 | 13.03 to 13.42 | 0.91 | 0.19 | 0.699 | O 91% |
| 69 | 13.13 to 13.55 | 0.97 | 0.21 | 0.694 | O 90% |
| 70 | 13.27 to 13.70 | 1.33 | 0.52 | 0.688 | O 92% |
| 71 | 13.39 to 13.93 | 1.43 | 0.44 | 0.682 | O 92% |
| 72 | 13.53 to 14.08 | 1.49 | 0.40 | 0.676 | O 94% |
| 73 | 13.81 to 14.32 | 1.81 | 0.45 | 0.666 | O 97% |
| 74 | 14.01 to 14.50 | 1.65 | 0.43 | 0.660 | O 97% |
| 75 | 14.26 to 14.64 | 1.91 | 0.40 | 0.653 | O 98% |
| 76 | 14.54 to 14.91 | 2.22 | 0.10 | 0.642 | O 99% |
| 77 | 14.79 to 15.21 | 2.19 | 0.06 | 0.632 | O 99% |
| 78 | 15.58 to 15.99 | 2.26 | 0.03 | 0.604 | O 98% |
| 79 | 17.80 to 18.39 | 0.66 | 0.09 | 0.519 | O 83% |
| 80 | 18.28 to 18.71 | 0.72 | 0.38 | 0.505 | O 88% |
| 81 | 18.51 to 19.03 | 1.16 | 0.75 | 0.495 | O 93% |
| 82 | 18.76 to 19.44 | 1.74 | 0.86 | 0.486 | O 94% |
| 83 | 19.24 to 19.68 | 2.58 | 0.06 | 0.471 | O 94% |
| 84 | 19.60 to 19.80 | 2.54 | 0.05 | 0.463 | O 97% |
| 85 | 19.74 to 20.05 | 2.36 | 0.35 | 0.458 | O 97% |
| 86 | 19.94 to 20.27 | 1.19 | 0.61 | 0.451 | O 93% |
| 87 | 20.04 to 20.64 | 1.38 | 0.66 | 0.442 | O 95% |
| 88 | 20.45 to 21.05 | 1.31 | 0.66 | 0.430 | O 95% |
| 89 | 20.88 to 21.14 | 0.79 | 0.32 | 0.421 | O 93% |
| 90 | 21.51 to 23.01 | 2.17 | 0.03 | 0.382 | O 99% |

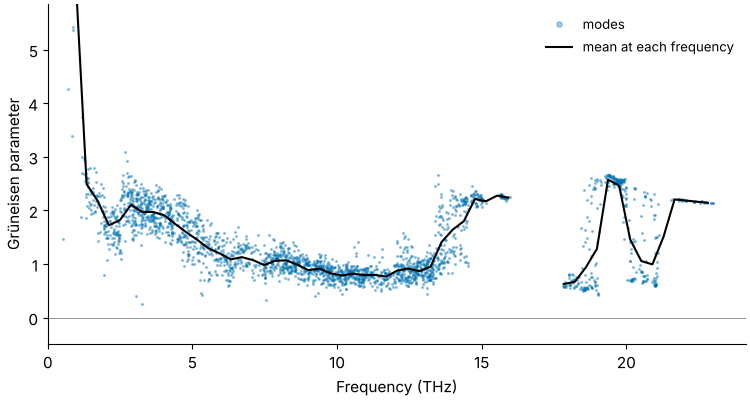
The volume Grüneisen parameters of 2,500 modes of ordering F2-1 picked at random from the mesh, of which 24 lie outside the plot. A positive one softens as the crystal swells. Modes with a negative one hold 0.0% of the heat capacity at 300 K.

#### Expansion to first order

Warming at a fixed cell builds up a thermal pressure, positive in compression, whose slope with temperature is Σ c·γᵢ/V over the modes, where c is a mode's heat capacity. Letting the cell yield turns that into α = S·Σ c·γ/V. At 300 K, Cv = 2.3945 k per atom and V = 12.692 Å³ per atom, so Cv/V = 2.6048 MPa/K.

| Direction | γ, weighted by heat capacity | Thermal pressure's slope (MPa/K) | α (10⁻⁶/K) |
| --- | --- | --- | --- |
| xx | 1.504 | 3.919 | 10.91 |
| yy | 1.890 | 4.924 | 16.07 |
| zz | 1.043 | 2.716 | −2.12 |
| yz | −0.154 | −0.400 | −5.94 |
| xz | 0.038 | 0.099 | −2.01 |
| xy | 0.158 | 0.412 | −1.41 |

The first three add up to a volume coefficient of 24.9×10⁻⁶/K, and the shears are engineering strains. The tensor's principal values are −2.7, 10.9, 16.6×10⁻⁶/K. Zero-point motion alone swells the static cell by 0.62% in volume. The heat capacity at constant pressure adds T·V·α·C·α, which is 0.0325 k per atom at 300 K.

| T (K) | γ = αBV/Cv | α along a (10⁻⁶/K) | along b | along c | α volume | Volume over the static one (%) | Cp (J/(K mol of atoms)) |
| --- | --- | --- | --- | --- | --- | --- | --- |
| 30 | 2.828 | 3.62 | 4.93 | −4.24 | 3.96 | 0.623 | 1.622 |
| 40 | 2.482 | 4.45 | 6.10 | −4.37 | 5.74 | 0.628 | 2.681 |
| 50 | 2.283 | 5.15 | 7.09 | −4.33 | 7.40 | 0.634 | 3.758 |
| 75 | 1.972 | 6.48 | 9.05 | −4.01 | 10.81 | 0.657 | 6.364 |
| 100 | 1.778 | 7.43 | 10.59 | −3.61 | 13.53 | 0.688 | 8.840 |
| 125 | 1.658 | 8.17 | 11.86 | −3.15 | 15.85 | 0.725 | 11.116 |
| 150 | 1.583 | 8.79 | 12.91 | −2.69 | 17.85 | 0.767 | 13.126 |
| 200 | 1.503 | 9.75 | 14.46 | −1.84 | 21.02 | 0.865 | 16.315 |
| 250 | 1.465 | 10.42 | 15.46 | −1.18 | 23.27 | 0.976 | 18.576 |
| 300 | 1.445 | 10.90 | 16.13 | −0.69 | 24.86 | 1.096 | 20.179 |
| 350 | 1.432 | 11.25 | 16.59 | −0.33 | 25.99 | 1.223 | 21.336 |
| 400 | 1.425 | 11.50 | 16.91 | −0.06 | 26.81 | 1.355 | 22.192 |
| 450 | 1.419 | 11.68 | 17.14 | 0.13 | 27.42 | 1.491 | 22.844 |
| 500 | 1.415 | 11.83 | 17.32 | 0.29 | 27.89 | 1.629 | 23.353 |
| 600 | 1.410 | 12.02 | 17.55 | 0.50 | 28.53 | 1.912 | 24.094 |
| 700 | 1.407 | 12.15 | 17.70 | 0.64 | 28.93 | 2.199 | 24.613 |
| 800 | 1.405 | 12.23 | 17.80 | 0.73 | 29.21 | 2.490 | 25.003 |
| 900 | 1.404 | 12.29 | 17.87 | 0.79 | 29.40 | 2.783 | 25.314 |
| 1000 | 1.403 | 12.34 | 17.92 | 0.84 | 29.54 | 3.078 | 25.576 |

Under 30 K the mesh is too coarse for the few modes that count.

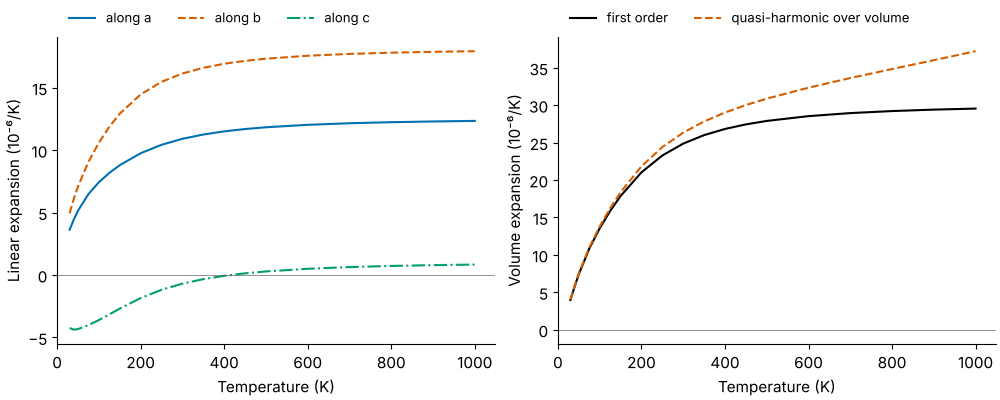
The coefficients of thermal expansion of ordering F2-1, along the conventional cell's axes to first order (left) and of its volume (right). The quasi-harmonic curve ends where its least free energy leaves the volumes in the fit, or at 1,000 K.

#### The quasi-harmonic approximation over volume

At each of these volumes the cell's shape and the atoms were relaxed in the static potential, and the phonons were calculated again. Energies are in meV per atom, the static one being measured from the static minimum.

| Change (%) | Volume (Å³/atom) | Static energy | Static pressure (GPa) | Lowest mode (THz) | Mean (THz) | Phonons' free energy at 0 K | 300 K | 600 K | 900 K | In the fit |
| --- | --- | --- | --- | --- | --- | --- | --- | --- | --- | --- |
| −3.5 | 12.248 | 7.98 | 5.986 | 0.42 | 10.113 | 62.73 | 31.76 | −59.79 | −188.62 | yes |
| −2.0 | 12.438 | 2.52 | 3.250 | 0.41 | 9.923 | 61.56 | 29.81 | −63.13 | −193.46 | yes |
| −1.0 | 12.565 | 0.62 | 1.569 | 0.39 | 9.801 | 60.80 | 28.55 | −65.30 | −196.60 | yes |
| 0.0 | 12.692 | 0.00 | 0.000 | 0.39 | 9.680 | 60.05 | 27.25 | −67.55 | −199.88 | yes |
| 1.0 | 12.819 | 0.58 | −1.458 | 0.38 | 9.561 | 59.31 | 25.90 | −69.92 | −203.32 | yes |
| 2.0 | 12.946 | 2.28 | −2.814 | 0.37 | 9.448 | 58.61 | 24.63 | −72.14 | −206.57 | yes |
| 3.5 | 13.136 | 6.75 | −4.667 | 0.21 | 9.285 | 57.60 | 22.76 | −75.46 | −211.41 | yes |
| 5.0 | 13.326 | 13.30 | −6.318 | 0.19i | 9.129 | 56.63 | 20.96 | −78.63 | −216.04 | no |
| 7.0 | 13.580 | 24.86 | −8.230 | 0.32i | 8.933 | 55.42 | 18.66 | −82.70 | −221.97 | no |
| 9.5 | 13.898 | 43.18 | −10.198 | 0.40i | 8.708 | 54.02 | 16.01 | −87.37 | −228.73 | no |

Modes that are imaginary or under 0.1 THz are left out of the sums, and take their entropy with them. So the fit uses the longest run of volumes round the static one in which a real lowest mode keeps a third of its frequency, the share that is left out changes by under 0.05%, the cell relaxed, and the results lie on smooth curves.

The static energy is fitted by a third-order Birch–Murnaghan curve, which gives the calculated pressures within 0.02 GPa, and the phonons' free energy by a parabola, which misses it at 300 K by at most 0.035 meV per atom. Their sum F is least at the equilibrium volume. There B = V·∂²F/∂V², α = (∂s/∂V)/B with s the entropy, and Cp = Cv + T·V·B·α².

| T (K) | Volume (Å³/atom) | B (GPa) | α volume (10⁻⁶/K) | The same to first order | Cp (J/(K mol of atoms)) |
| --- | --- | --- | --- | --- | --- |
| 0 | 12.7705 | 147.8 | 0.0 | 0.0 | 0.000 |
| 50 | 12.7727 | 147.5 | 7.5 | 7.4 | 3.812 |
| 75 | 12.7756 | 147.1 | 11.0 | 10.8 | 6.425 |
| 100 | 12.7796 | 146.7 | 13.8 | 13.5 | 8.907 |
| 125 | 12.7843 | 146.2 | 16.2 | 15.8 | 11.190 |
| 150 | 12.7898 | 145.6 | 18.3 | 17.8 | 13.203 |
| 200 | 12.8027 | 144.4 | 21.8 | 21.0 | 16.392 |
| 250 | 12.8176 | 143.0 | 24.4 | 23.3 | 18.646 |
| 300 | 12.8338 | 141.6 | 26.3 | 24.9 | 20.238 |
| 350 | 12.8513 | 140.2 | 27.8 | 26.0 | 21.385 |
| 400 | 12.8695 | 138.7 | 29.0 | 26.8 | 22.233 |
| 450 | 12.8886 | 137.2 | 30.0 | 27.4 | 22.879 |
| 500 | 12.9082 | 135.7 | 30.9 | 27.9 | 23.384 |
| 600 | 12.9491 | 132.7 | 32.3 | 28.5 | 24.126 |
| 700 | 12.9919 | 129.6 | 33.6 | 28.9 | 24.656 |
| 800 | 13.0363 | 126.5 | 34.8 | 29.2 | 25.068 |
| 900 | 13.0825 | 123.3 | 36.0 | 29.4 | 25.414 |
| 1000 | 13.1305 | 120.1 | 37.2 | 29.5 | 25.722 |

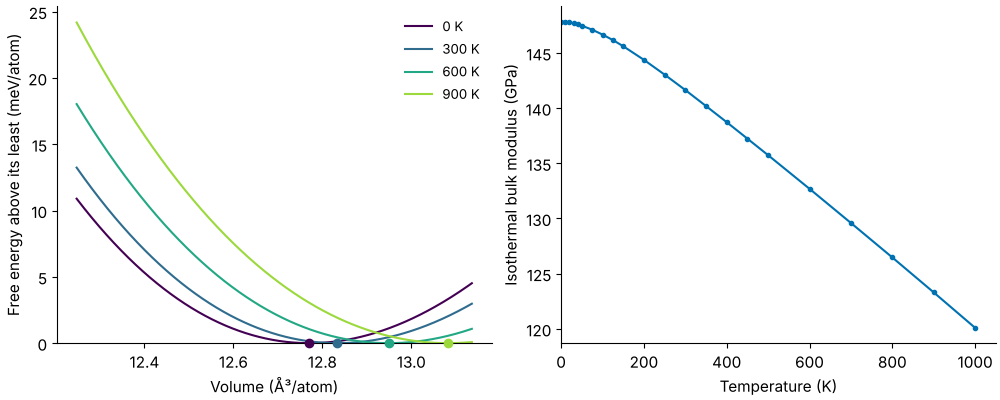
The fitted quasi-harmonic free energy of ordering F2-1 against volume, each curve measured from its own lowest value, with a dot on each minimum that lies inside the range (left). The bulk modulus is the curvature at the minimum (right).

#### Error bars

The first-order calculation was repeated with a supercell of 1350 atoms, a mesh of 6×6×6 and strains of ±1.0%. Its lowest mode is 0.51 THz. At 300 K the two runs give the following.

| Run | α along a (10⁻⁶/K) | along b | along c | α volume | γ = αBV/Cv | Static B (GPa) | Cp (J/(K mol of atoms)) | Entropy (J/(K mol of atoms)) |
| --- | --- | --- | --- | --- | --- | --- | --- | --- |
| Main | 10.90 | 16.13 | −0.69 | 24.86 | 1.44 | 151.41 | 20.18 | 22.21 |
| Repeated | 10.96 | 16.88 | −2.14 | 24.21 | 1.41 | 151.36 | 20.18 | 22.21 |

The fit over volume was repeated without an outer volume.

| Fit | B (GPa) | α volume (10⁻⁶/K) |
| --- | --- | --- |
| All volumes | 141.64 | 26.32 |
| Without the smallest | 142.15 | 26.23 |
| Without the largest | 140.69 | 27.09 |

| Value | Source | Arithmetic | Change |
| --- | --- | --- | --- |
| Volume expansion, first order (10⁻⁶/K) | supercell, mesh and strain | 24.21 − 24.86 | −0.65 |
| Volume expansion, first order (10⁻⁶/K) | the two theories | 26.32 − 24.86 | 1.46 |
| Volume expansion, quasi-harmonic over volume (10⁻⁶/K) | the two theories | 24.86 − 26.32 | −1.46 |
| Volume expansion, quasi-harmonic over volume (10⁻⁶/K) | the fit's range | 27.09 − 26.32 | 0.77 |
| Grüneisen parameter, αBV/Cv | supercell, mesh and strain | 1.41 − 1.44 | −0.03 |
| Grüneisen parameter, αBV/Cv | the two theories | 1.46 × 0.0581, which is BV/Cv in 10⁶ K | 0.08 |
| Cp (J/(K mol of atoms)) | supercell, mesh and strain | 20.18 − 20.18 | 0.00 |
| Cp (J/(K mol of atoms)) | the expansion's bar | 2 × 1.60/30.22 × 0.27, which is Cp − Cv; 30.22 is the sum of the principal expansions without their signs | 0.03 |
| Vibrational entropy (J/(K mol of atoms)) | supercell, mesh and strain | 22.21 − 22.21 | 0.00 |
| Static bulk modulus (GPa) | supercell, mesh and strain | 151.36 − 151.41 | −0.05 |
| Bulk modulus, quasi-harmonic over volume (GPa) | the fit's range | 140.69 − 141.64 | −0.95 |

A value's bar is the root of the sum of the squares of its changes, and at least one in the last place that is printed.

### Ordering F2-20

The ordering (P1, 60 atoms) was taken from DFT and relaxed again in the learned potential, since phonons need a structure at rest in the forces that are used. Its volume went from 12.807 to 12.697 Å³ per atom, a change of −0.9%, and the furthest that an atom moved within the cell was 0.064 Å. The conventional cell is then a = 9.669, b = 9.937 and c = 10.056 Å, with α = 68.9°, β = 63.7° and γ = 64.0°.

The force constants come from moving each of the 60 atoms of the primitive cell by ±0.02 Å along three axes, in a supercell of 3180 atoms whose shortest repeat is 36.7 Å. On a mesh of 6×6×6 wave vectors, which avoids Γ, the frequencies reach 23.01 THz and average 9.70 THz. The lowest is 0.32 THz, so none is imaginary.

The mesh's modes are spread as follows, per atom of the crystal. Each mode is divided among the elements by their shares of its kinetic energy.

| Frequency (THz) | All | O | Sr | Mo | Ba | Pb |
| --- | --- | --- | --- | --- | --- | --- |
| 0.00 to 0.77 | 0.0017 | 0.0003 | 0.0002 | 0.0005 | 0.0003 | 0.0005 |
| 0.77 to 1.53 | 0.0693 | 0.0025 | 0.0028 | 0.0047 | 0.0044 | 0.0549 |
| 1.53 to 2.30 | 0.1113 | 0.0061 | 0.0114 | 0.0112 | 0.0119 | 0.0707 |
| 2.30 to 3.07 | 0.1787 | 0.0129 | 0.0573 | 0.0211 | 0.0487 | 0.0387 |
| 3.07 to 3.84 | 0.1944 | 0.0208 | 0.0637 | 0.0301 | 0.0694 | 0.0104 |
| 3.84 to 4.60 | 0.1674 | 0.0382 | 0.0282 | 0.0456 | 0.0429 | 0.0125 |
| 4.60 to 5.37 | 0.1429 | 0.0387 | 0.0233 | 0.0623 | 0.0136 | 0.0051 |
| 5.37 to 6.14 | 0.1060 | 0.0375 | 0.0072 | 0.0547 | 0.0044 | 0.0021 |
| 6.14 to 6.90 | 0.1037 | 0.0485 | 0.0020 | 0.0495 | 0.0020 | 0.0017 |
| 6.90 to 7.67 | 0.0890 | 0.0569 | 0.0008 | 0.0301 | 0.0008 | 0.0006 |
| 7.67 to 8.44 | 0.1426 | 0.0982 | 0.0007 | 0.0427 | 0.0005 | 0.0005 |
| 8.44 to 9.20 | 0.1364 | 0.0933 | 0.0004 | 0.0421 | 0.0003 | 0.0005 |
| 9.20 to 9.97 | 0.1562 | 0.1080 | 0.0004 | 0.0470 | 0.0003 | 0.0005 |
| 9.97 to 10.74 | 0.1691 | 0.1252 | 0.0004 | 0.0430 | 0.0002 | 0.0004 |
| 10.74 to 11.51 | 0.1404 | 0.1061 | 0.0003 | 0.0336 | 0.0001 | 0.0003 |
| 11.51 to 12.27 | 0.1245 | 0.1066 | 0.0002 | 0.0174 | 0.0001 | 0.0002 |
| 12.27 to 13.04 | 0.1923 | 0.1707 | 0.0003 | 0.0209 | 0.0001 | 0.0002 |
| 13.04 to 13.81 | 0.1545 | 0.1415 | 0.0002 | 0.0126 | 0.0001 | 0.0002 |
| 13.81 to 14.57 | 0.1194 | 0.1154 | 0.0000 | 0.0039 | 0.0000 | 0.0001 |
| 14.57 to 15.34 | 0.0596 | 0.0589 | 0.0000 | 0.0007 | 0.0000 | 0.0000 |
| 15.34 to 16.11 | 0.0380 | 0.0373 | 0.0000 | 0.0006 | 0.0000 | 0.0000 |
| 16.11 to 16.88 | 0.0025 | 0.0024 | 0.0000 | 0.0000 | 0.0000 | 0.0000 |
| 17.64 to 18.41 | 0.0465 | 0.0396 | 0.0000 | 0.0068 | 0.0000 | 0.0000 |
| 18.41 to 19.18 | 0.0869 | 0.0804 | 0.0000 | 0.0065 | 0.0000 | 0.0000 |
| 19.18 to 19.94 | 0.0861 | 0.0818 | 0.0000 | 0.0043 | 0.0000 | 0.0000 |
| 19.94 to 20.71 | 0.0978 | 0.0926 | 0.0000 | 0.0052 | 0.0000 | 0.0000 |
| 20.71 to 21.48 | 0.0497 | 0.0468 | 0.0000 | 0.0029 | 0.0000 | 0.0000 |
| 21.48 to 22.24 | 0.0159 | 0.0157 | 0.0000 | 0.0002 | 0.0000 | 0.0000 |
| 22.24 to 23.01 | 0.0171 | 0.0170 | 0.0000 | 0.0001 | 0.0000 | 0.0000 |

#### Heat capacity and entropy

With x = hν/kT, a mode adds k·x²eˣ/(eˣ − 1)² to the heat capacity, k[x/(eˣ − 1) − ln(1 − e⁻ˣ)] to the entropy, and hν/2 + kT ln(1 − e⁻ˣ) to the free energy. These are averaged over the mesh, and given per atom. The mean square frequency is 124.77 THz², which corresponds to a Debye temperature of (h/k)·√(5⟨ν²⟩/3) = 692 K.

| T (K) | Free energy (meV) | Energy (meV) | Entropy (k) | Cv (k) | Cv (J/(g K)) |
| --- | --- | --- | --- | --- | --- |
| 0 | 60.18 | 60.18 | 0.0000 | 0.0000 | 0.0000 |
| 30 | 60.13 | 60.33 | 0.0778 | 0.1898 | 0.0274 |
| 40 | 60.03 | 60.55 | 0.1499 | 0.3186 | 0.0460 |
| 50 | 59.87 | 60.88 | 0.2350 | 0.4485 | 0.0647 |
| 75 | 59.10 | 62.18 | 0.4764 | 0.7604 | 0.1098 |
| 100 | 57.80 | 64.14 | 0.7360 | 1.0556 | 0.1524 |
| 125 | 55.93 | 66.71 | 1.0012 | 1.3267 | 0.1915 |
| 150 | 53.49 | 69.84 | 1.2648 | 1.5658 | 0.2260 |
| 200 | 46.94 | 77.44 | 1.7699 | 1.9431 | 0.2805 |
| 250 | 38.30 | 86.42 | 2.2338 | 2.2079 | 0.3187 |
| 300 | 27.75 | 96.35 | 2.6537 | 2.3929 | 0.3454 |
| 350 | 15.49 | 106.96 | 3.0329 | 2.5240 | 0.3643 |
| 400 | 1.67 | 118.05 | 3.3765 | 2.6189 | 0.3780 |
| 450 | −13.57 | 129.49 | 3.6892 | 2.6890 | 0.3882 |
| 500 | −30.09 | 141.20 | 3.9754 | 2.7421 | 0.3958 |
| 600 | −66.58 | 165.17 | 4.4823 | 2.8151 | 0.4064 |
| 700 | −107.14 | 189.64 | 4.9200 | 2.8615 | 0.4131 |
| 800 | −151.23 | 214.44 | 5.3043 | 2.8926 | 0.4175 |
| 900 | −198.44 | 239.47 | 5.6463 | 2.9143 | 0.4207 |
| 1000 | −248.44 | 264.65 | 5.9542 | 2.9302 | 0.4230 |

#### Stiffness

The cell was strained by ±0.6% in each of the six Voigt directions, with shears as engineering strains, and its atoms were relaxed each time. x, y and z are the Cartesian axes in which the conventional cell's unit vectors are a = (1.000, 0.000, 0.001), b = (0.437, 0.899, 0.000), c = (0.442, 0.186, 0.877). Stresses are in GPa, and positive in tension.

| Strain | xx | yy | zz | yz | xz | xy | Energy (meV/atom) | Largest shift (Å) |
| --- | --- | --- | --- | --- | --- | --- | --- | --- |
| +xx | 1.856 | 0.680 | 0.591 | 0.166 | 0.202 | 0.350 | 0.447 | 0.018 |
| −xx | −1.948 | −0.717 | −0.621 | −0.176 | −0.216 | −0.368 | 0.462 | 0.018 |
| +yy | 0.692 | 1.411 | 0.691 | 0.027 | 0.070 | 0.168 | 0.341 | 0.013 |
| −yy | −0.708 | −1.496 | −0.715 | −0.026 | −0.072 | −0.174 | 0.354 | 0.013 |
| +zz | 0.602 | 0.684 | 1.393 | −0.185 | 0.145 | 0.055 | 0.336 | 0.017 |
| −zz | −0.614 | −0.718 | −1.466 | 0.188 | −0.138 | −0.066 | 0.348 | 0.018 |
| +yz | 0.169 | 0.022 | −0.192 | 0.635 | 0.019 | 0.040 | 0.152 | 0.008 |
| −yz | −0.174 | −0.031 | 0.177 | −0.633 | −0.020 | −0.040 | 0.152 | 0.007 |
| +xz | 0.204 | 0.067 | 0.140 | 0.019 | 0.544 | 0.207 | 0.131 | 0.017 |
| −xz | −0.218 | −0.074 | −0.141 | −0.018 | −0.539 | −0.216 | 0.130 | 0.018 |
| +xy | 0.348 | 0.167 | 0.057 | 0.038 | 0.210 | 0.602 | 0.145 | 0.013 |
| −xy | −0.366 | −0.173 | −0.063 | −0.042 | −0.213 | −0.608 | 0.145 | 0.013 |

Each column of the stiffness is the difference between two such stresses over 0.012. So C₁₁ = (1.856 − (−1.948))/0.012 = 317.0 GPa. Making the matrix symmetric and giving it the relaxed structure's symmetry changes no entry by more than 0.2 GPa.

| C (GPa) | xx | yy | zz | yz | xz | xy |
| --- | --- | --- | --- | --- | --- | --- |
| xx | 317.0 | 116.6 | 101.1 | 28.5 | 35.0 | 59.7 |
| yy | 116.6 | 242.3 | 117.0 | 4.5 | 11.8 | 28.5 |
| zz | 101.1 | 117.0 | 238.3 | −30.9 | 23.5 | 10.1 |
| yz | 28.5 | 4.5 | −30.9 | 105.7 | 3.2 | 6.7 |
| xz | 35.0 | 11.8 | 23.5 | 3.2 | 90.3 | 35.3 |
| xy | 59.7 | 28.5 | 10.1 | 6.7 | 35.3 | 100.9 |

Its least eigenvalue is 54.9 GPa, so it resists every strain. Its inverse is the compliance S, and one over the sum of S's upper left nine entries is the static bulk modulus under even pressure, 150.0 GPa.

#### Grüneisen parameters

The force constants were calculated again in each of the twelve strained cells. A mode with eigenvector e and angular frequency ω then has γᵢ = −⟨e|∂D/∂εᵢ|e⟩/(2ω²) = −∂ln ω/∂εᵢ, where D is the dynamical matrix, and its volume parameter is the mean of γ along x, y and z. The optical modes at Γ are these. Modes within 0.005 THz share their mean. No separate long-range electric term is added to the phonons, so the splitting of longitudinal from transverse optical modes is missing at Γ and rough near it.

| Mode | THz | Mostly | γ xx | γ yy | γ zz | γ volume |
| --- | --- | --- | --- | --- | --- | --- |
| 4 | 1.14 | Pb 91% | −2.31 | 7.76 | −1.90 | 1.18 |
| 5 | 1.35 | Pb 88% | 0.77 | 3.04 | −3.31 | 0.17 |
| 6 | 1.53 | Pb 78% | −1.22 | 4.89 | 0.17 | 1.28 |
| 7 | 1.65 | Pb 83% | 1.08 | 1.89 | −0.47 | 0.83 |
| 8 | 1.70 | Pb 76% | 2.07 | 2.49 | 1.56 | 2.04 |
| 9 | 1.75 | Pb 79% | 2.03 | 2.43 | −1.19 | 1.09 |
| 10 | 1.93 | Pb 66% | 2.67 | 1.29 | −0.55 | 1.14 |
| 11 | 2.22 | Pb 54% | 2.56 | 1.79 | 1.37 | 1.91 |
| 12 | 2.27 | Pb 80% | 1.45 | 1.00 | 0.58 | 1.01 |
| 13 | 2.40 | Pb 60% | 0.75 | 1.89 | 1.00 | 1.22 |
| 14 | 2.51 | Pb 48% | 0.63 | 1.90 | 1.55 | 1.36 |
| 15 | 2.57 | Pb 35% | 0.36 | 2.36 | 1.34 | 1.35 |
| 16 | 2.64 | Sr 41% | 3.67 | 1.64 | 2.22 | 2.51 |
| 17 | 2.74 | Sr 34% | 1.16 | 2.46 | 1.23 | 1.62 |
| 18 | 2.82 | Sr 54% | 4.62 | 1.28 | 1.41 | 2.44 |
| 19 | 2.92 | Sr 51% | 0.85 | 2.83 | 2.36 | 2.01 |
| 20 | 3.00 | Ba 39% | 1.47 | 1.99 | 1.98 | 1.81 |
| 21 | 3.07 | Sr 49% | 2.15 | 2.67 | 1.53 | 2.12 |
| 22 | 3.08 | Ba 40% | 2.53 | 1.62 | 1.40 | 1.85 |
| 23 | 3.16 | Sr 56% | 2.49 | 2.37 | 1.79 | 2.22 |
| 24 | 3.17 | Sr 59% | 2.50 | 2.61 | 1.74 | 2.28 |
| 25 | 3.32 | Sr 51% | 0.64 | 3.89 | 1.45 | 1.99 |
| 26 | 3.34 | Ba 58% | 1.47 | 1.99 | 2.34 | 1.93 |
| 27 | 3.37 | Sr 58% | 2.96 | 1.56 | 1.35 | 1.96 |
| 28 | 3.45 | Ba 70% | 2.28 | 2.09 | 1.37 | 1.91 |
| 29 | 3.50 | Ba 75% | 1.37 | 2.18 | 1.80 | 1.78 |
| 30 | 3.56 | Sr 30% | 1.48 | 2.95 | 1.65 | 2.03 |
| 31 | 3.79 | Ba 27% | 0.76 | 2.21 | 1.86 | 1.61 |
| 32 | 3.88 | Ba 44% | 1.51 | 2.21 | 2.76 | 2.16 |
| 33 | 3.94 | Ba 29% | 1.29 | 2.07 | 2.22 | 1.86 |
| 34 | 3.99 | Ba 48% | 2.22 | 1.80 | 1.95 | 1.99 |
| 35 | 4.03 | Ba 49% | 2.58 | 2.02 | 1.70 | 2.10 |
| 36 | 4.12 | Ba 39% | 1.28 | 2.42 | 2.43 | 2.04 |
| 37 | 4.18 | Ba 32% | 0.74 | 2.63 | 1.57 | 1.65 |
| 38 | 4.25 | Ba 30% | 1.24 | 1.93 | 2.08 | 1.75 |
| 39 | 4.35 | O 43% | 1.38 | 1.54 | 1.78 | 1.57 |
| 40 | 4.40 | Sr 35% | 1.46 | 2.09 | 1.68 | 1.74 |
| 41 | 4.44 | Mo 51% | 0.78 | 1.87 | 0.66 | 1.10 |
| 42 | 4.53 | Mo 46% | 0.76 | 1.51 | 0.90 | 1.06 |
| 43 | 4.64 | Mo 38% | 1.49 | 2.07 | 1.56 | 1.71 |
| 44 | 4.70 | Mo 38% | 1.87 | 1.46 | 1.85 | 1.72 |
| 45 | 4.79 | Sr 54% | 1.44 | 1.77 | 2.26 | 1.82 |
| 46 | 4.81 | Mo 41% | 1.85 | 2.20 | 1.42 | 1.82 |
| 47 | 4.90 | Mo 41% | 0.78 | 2.11 | 1.79 | 1.56 |
| 48 | 4.97 | Sr 52% | 0.94 | 1.69 | 2.10 | 1.58 |
| 49 | 5.05 | Mo 37% | 0.51 | 2.15 | 1.72 | 1.46 |
| 50 | 5.13 | Mo 58% | 0.39 | 1.22 | 0.96 | 0.85 |
| 51 | 5.25 | O 72% | 0.64 | 1.30 | 0.54 | 0.83 |
| 52 | 5.28 | Mo 46% | 0.53 | 1.29 | 1.21 | 1.01 |
| 53 | 5.34 | Mo 87% | 0.97 | 0.43 | 0.17 | 0.52 |
| 54 | 5.61 | Mo 72% | 0.38 | 0.93 | 1.06 | 0.79 |
| 55 | 5.62 | Mo 76% | −0.05 | 1.03 | 0.69 | 0.56 |
| 56 | 5.72 | Mo 56% | 1.98 | 1.14 | 1.26 | 1.46 |
| 57 | 5.85 | Mo 51% | 2.05 | 1.05 | 1.19 | 1.43 |
| 58 | 5.99 | O 58% | 0.87 | 0.80 | 0.37 | 0.68 |
| 59 | 6.17 | O 48% | 0.96 | 0.76 | 0.86 | 0.86 |
| 60 | 6.22 | O 50% | 1.14 | 1.00 | 0.94 | 1.03 |
| 61 | 6.37 | O 57% | 1.16 | 0.85 | 0.50 | 0.84 |
| 62 | 6.49 | Mo 50% | 0.91 | 1.37 | 1.27 | 1.18 |
| 63 | 6.54 | O 63% | −0.03 | 1.64 | 1.03 | 0.88 |
| 64 | 6.58 | Mo 57% | 0.36 | 1.38 | 1.08 | 0.94 |
| 65 | 6.67 | Mo 52% | 0.29 | 1.29 | 0.98 | 0.85 |
| 66 | 6.76 | O 61% | 1.13 | 0.90 | 0.84 | 0.96 |
| 67 | 7.12 | O 90% | 0.85 | 1.42 | 1.21 | 1.16 |
| 68 | 7.34 | Mo 78% | −0.13 | 1.08 | 1.09 | 0.68 |
| 69 | 7.44 | O 66% | 1.26 | 0.89 | 1.08 | 1.08 |
| 70 | 7.61 | O 53% | 1.74 | 1.40 | 1.02 | 1.38 |
| 71 | 7.72 | O 78% | 0.38 | 0.90 | 0.49 | 0.59 |
| 72 | 7.92 | Mo 53% | 0.99 | 0.96 | 1.26 | 1.07 |
| 73 | 7.95 | O 83% | 0.39 | 0.83 | 0.56 | 0.59 |
| 74 | 8.09 | O 73% | 0.84 | 0.92 | 0.51 | 0.76 |
| 75 | 8.15 | O 77% | 1.02 | 1.01 | 0.95 | 0.99 |
| 76 | 8.29 | O 63% | 0.94 | 1.12 | 1.11 | 1.06 |
| 77 | 8.42 | O 71% | 1.20 | 1.00 | 1.01 | 1.07 |
| 78 | 8.42 | O 64% | 1.20 | 1.00 | 1.01 | 1.07 |
| 79 | 8.51 | O 77% | 0.82 | 1.15 | 0.90 | 0.96 |
| 80 | 8.62 | O 57% | 0.60 | 1.24 | 1.13 | 0.99 |
| 81 | 8.65 | O 86% | 0.60 | 1.01 | 1.04 | 0.88 |
| 82 | 8.80 | O 70% | 0.70 | 0.84 | 0.76 | 0.77 |
| 83 | 8.86 | O 61% | 1.09 | 0.97 | 1.09 | 1.05 |
| 84 | 8.90 | Mo 51% | 0.90 | 0.88 | 1.10 | 0.96 |
| 85 | 9.10 | O 73% | 0.31 | 1.12 | 0.80 | 0.74 |
| 86 | 9.10 | O 80% | 0.35 | 0.82 | 0.82 | 0.66 |
| 87 | 9.20 | O 72% | 0.18 | 0.99 | 0.75 | 0.64 |
| 88 | 9.27 | O 67% | 0.45 | 0.89 | 0.58 | 0.64 |
| 89 | 9.35 | O 72% | 0.52 | 0.88 | 0.93 | 0.78 |
| 90 | 9.38 | O 79% | 0.38 | 0.95 | 0.86 | 0.73 |
| 91 | 9.45 | O 85% | 0.81 | 0.80 | 0.95 | 0.86 |
| 92 | 9.62 | O 73% | 0.21 | 1.10 | 0.83 | 0.71 |
| 93 | 9.66 | O 77% | 0.14 | 0.90 | 0.84 | 0.63 |
| 94 | 9.80 | O 77% | 0.35 | 0.73 | 0.45 | 0.51 |
| 95 | 9.94 | O 59% | 0.32 | 1.09 | 1.15 | 0.85 |
| 96 | 9.99 | O 50% | 0.45 | 1.15 | 1.38 | 0.99 |
| 97 | 10.05 | O 58% | 0.73 | 0.77 | 0.73 | 0.75 |
| 98 | 10.09 | O 78% | 0.52 | 1.03 | 1.32 | 0.96 |
| 99 | 10.12 | O 74% | 0.54 | 1.06 | 0.92 | 0.84 |
| 100 | 10.23 | O 61% | 0.84 | 0.90 | 1.01 | 0.92 |
| 101 | 10.35 | O 71% | 0.62 | 0.98 | 0.83 | 0.81 |
| 102 | 10.44 | O 68% | 0.70 | 0.82 | 0.86 | 0.79 |
| 103 | 10.47 | O 67% | 0.38 | 0.67 | 0.60 | 0.55 |
| 104 | 10.59 | O 72% | 0.77 | 0.91 | 0.84 | 0.84 |
| 105 | 10.63 | O 78% | 0.36 | 0.86 | 1.01 | 0.74 |
| 106 | 10.65 | O 80% | 0.66 | 0.95 | 0.71 | 0.77 |
| 107 | 10.69 | O 79% | 0.50 | 0.96 | 0.65 | 0.70 |
| 108 | 10.79 | O 79% | 0.82 | 0.93 | 0.75 | 0.83 |
| 109 | 10.82 | O 81% | 0.45 | 0.71 | 0.77 | 0.64 |
| 110 | 10.96 | O 71% | 0.85 | 0.82 | 0.81 | 0.83 |
| 111 | 11.09 | O 81% | 0.47 | 0.48 | 0.32 | 0.42 |
| 112 | 11.10 | O 88% | 0.52 | 0.64 | 0.23 | 0.46 |
| 113 | 11.15 | Mo 68% | 1.58 | 0.71 | 0.66 | 0.98 |
| 114 | 11.33 | O 92% | 0.47 | 0.70 | 0.50 | 0.55 |
| 115 | 11.54 | O 85% | 0.12 | 0.93 | 1.46 | 0.84 |
| 116 | 11.64 | O 88% | 0.75 | 0.92 | 0.84 | 0.84 |
| 117 | 11.79 | O 87% | 0.61 | 0.85 | 1.11 | 0.86 |
| 118 | 11.86 | O 94% | 0.58 | 0.63 | 0.79 | 0.67 |
| 119 | 11.97 | O 86% | 0.59 | 0.97 | 0.71 | 0.76 |
| 120 | 12.03 | O 84% | 0.32 | 0.81 | 0.38 | 0.50 |
| 121 | 12.06 | O 86% | 0.53 | 0.64 | 0.59 | 0.59 |
| 122 | 12.07 | O 81% | 0.50 | 0.55 | 0.79 | 0.61 |
| 123 | 12.24 | O 92% | 0.96 | 1.42 | 1.69 | 1.36 |
| 124 | 12.29 | O 87% | 0.64 | 0.88 | 1.44 | 0.98 |
| 125 | 12.37 | O 84% | 0.75 | 0.85 | 0.97 | 0.86 |
| 126 | 12.54 | O 81% | 0.55 | 0.78 | 0.91 | 0.75 |
| 127 | 12.57 | O 88% | 0.45 | 0.92 | 0.97 | 0.78 |
| 128 | 12.62 | O 89% | 0.82 | 1.28 | 1.50 | 1.20 |
| 129 | 12.69 | O 91% | 0.64 | 1.19 | 1.17 | 1.00 |
| 130 | 12.72 | O 91% | 0.83 | 1.41 | 1.04 | 1.10 |
| 131 | 12.76 | O 92% | 0.78 | 1.40 | 1.15 | 1.11 |
| 132 | 12.88 | O 88% | 0.62 | 1.05 | 1.22 | 0.96 |
| 133 | 12.96 | O 89% | 0.28 | 0.83 | 1.17 | 0.76 |
| 134 | 13.04 | O 90% | 0.32 | 1.13 | 1.36 | 0.93 |
| 135 | 13.07 | O 92% | 0.59 | 0.91 | 0.73 | 0.74 |
| 136 | 13.15 | O 94% | 0.79 | 1.09 | 1.43 | 1.10 |
| 137 | 13.24 | O 92% | 0.60 | 0.94 | 1.34 | 0.96 |
| 138 | 13.28 | O 95% | 0.39 | 0.76 | 0.81 | 0.65 |
| 139 | 13.36 | O 95% | 1.18 | 1.84 | 2.32 | 1.78 |
| 140 | 13.55 | O 96% | 0.91 | 1.25 | 1.88 | 1.35 |
| 141 | 13.64 | O 92% | 0.94 | 0.93 | 1.42 | 1.10 |
| 142 | 13.71 | O 96% | 0.86 | 1.31 | 0.96 | 1.05 |
| 143 | 13.78 | O 99% | 0.77 | 1.25 | 1.01 | 1.01 |
| 144 | 13.95 | O 89% | 0.72 | 1.38 | 1.14 | 1.08 |
| 145 | 14.05 | O 95% | 1.07 | 2.23 | 1.86 | 1.72 |
| 146 | 14.12 | O 98% | 0.87 | 1.55 | 1.38 | 1.27 |
| 147 | 14.22 | O 98% | 1.26 | 3.53 | 1.80 | 2.20 |
| 148 | 14.32 | O 90% | 0.99 | 1.50 | 2.01 | 1.50 |
| 149 | 14.43 | O 93% | 1.14 | 1.55 | 2.29 | 1.66 |
| 150 | 14.50 | O 98% | 1.21 | 3.09 | 1.96 | 2.09 |
| 151 | 14.72 | O 99% | 1.34 | 1.94 | 3.40 | 2.23 |
| 152 | 14.95 | O 98% | 1.42 | 2.27 | 2.92 | 2.20 |
| 153 | 15.06 | O 99% | 1.25 | 2.15 | 3.17 | 2.19 |
| 154 | 15.18 | O 98% | 1.71 | 2.79 | 2.67 | 2.39 |
| 155 | 15.52 | O 98% | 1.45 | 1.93 | 3.03 | 2.14 |
| 156 | 15.94 | O 98% | 1.52 | 2.39 | 2.27 | 2.06 |
| 157 | 17.75 | O 82% | 0.36 | 0.59 | 0.81 | 0.59 |
| 158 | 18.23 | O 86% | 0.38 | 0.59 | 0.65 | 0.54 |
| 159 | 18.46 | O 93% | 4.31 | 1.98 | 1.57 | 2.62 |
| 160 | 18.55 | O 93% | 0.68 | 0.53 | 0.84 | 0.68 |
| 161 | 18.63 | O 93% | 0.63 | 0.58 | 0.78 | 0.66 |
| 162 | 18.75 | O 93% | 0.79 | 0.74 | 0.76 | 0.76 |
| 163 | 18.92 | O 92% | 0.80 | 0.80 | 0.68 | 0.76 |
| 164 | 19.12 | O 95% | 4.31 | 2.01 | 1.64 | 2.65 |
| 165 | 19.22 | O 94% | 4.39 | 1.86 | 1.53 | 2.59 |
| 166 | 19.28 | O 95% | 3.97 | 1.77 | 1.42 | 2.39 |
| 167 | 19.69 | O 97% | 4.00 | 1.90 | 1.74 | 2.55 |
| 168 | 19.82 | O 97% | 4.21 | 1.90 | 1.75 | 2.62 |
| 169 | 19.89 | O 95% | 3.78 | 1.84 | 1.46 | 2.36 |
| 170 | 20.00 | O 95% | 2.62 | 1.39 | 1.27 | 1.76 |
| 171 | 20.04 | O 95% | 3.39 | 1.59 | 1.53 | 2.17 |
| 172 | 20.16 | O 96% | 3.22 | 1.67 | 1.32 | 2.07 |
| 173 | 20.28 | O 91% | 0.62 | 0.77 | 0.75 | 0.71 |
| 174 | 20.41 | O 94% | 0.76 | 0.81 | 0.84 | 0.80 |
| 175 | 20.67 | O 90% | 0.70 | 0.82 | 0.72 | 0.75 |
| 176 | 20.97 | O 90% | 0.60 | 0.83 | 0.68 | 0.70 |
| 177 | 21.05 | O 98% | 3.58 | 1.70 | 1.30 | 2.19 |
| 178 | 21.14 | O 97% | 0.64 | 0.76 | 0.54 | 0.65 |
| 179 | 21.42 | O 98% | 3.48 | 1.65 | 1.50 | 2.21 |
| 180 | 23.04 | O 100% | 3.60 | 1.62 | 1.20 | 2.14 |

Over the whole mesh, with the branches numbered by frequency at each wave vector:

| Branch | Range (THz) | Mean γ | Its standard deviation | Heat capacity at 300 K (k) | Mostly |
| --- | --- | --- | --- | --- | --- |
| 1 | 0.32 to 1.14 | 1.29 | 0.50 | 0.998 | Pb 75% |
| 2 | 0.33 to 1.31 | 1.23 | 0.46 | 0.997 | Pb 77% |
| 3 | 0.81 to 1.39 | 0.64 | 0.68 | 0.996 | Pb 81% |
| 4 | 1.14 to 1.56 | 1.22 | 0.52 | 0.996 | Pb 81% |
| 5 | 1.36 to 1.71 | 1.37 | 0.30 | 0.995 | Pb 74% |
| 6 | 1.51 to 1.83 | 1.46 | 0.24 | 0.994 | Pb 73% |
| 7 | 1.63 to 1.90 | 1.30 | 0.25 | 0.993 | Pb 75% |
| 8 | 1.69 to 2.09 | 1.38 | 0.25 | 0.992 | Pb 66% |
| 9 | 1.78 to 2.21 | 1.38 | 0.23 | 0.991 | Pb 56% |
| 10 | 1.93 to 2.31 | 1.47 | 0.24 | 0.990 | Pb 51% |
| 11 | 2.14 to 2.37 | 1.41 | 0.25 | 0.989 | Pb 50% |
| 12 | 2.22 to 2.45 | 1.45 | 0.22 | 0.988 | Pb 48% |
| 13 | 2.34 to 2.50 | 1.29 | 0.29 | 0.987 | Pb 46% |
| 14 | 2.45 to 2.57 | 1.43 | 0.31 | 0.987 | Pb 40% |
| 15 | 2.51 to 2.67 | 1.67 | 0.32 | 0.986 | Sr 31% |
| 16 | 2.60 to 2.77 | 1.86 | 0.40 | 0.985 | Sr 37% |
| 17 | 2.63 to 2.86 | 1.95 | 0.37 | 0.984 | Sr 40% |
| 18 | 2.73 to 2.94 | 1.93 | 0.33 | 0.983 | Sr 39% |
| 19 | 2.78 to 2.97 | 1.94 | 0.43 | 0.982 | Sr 41% |
| 20 | 2.85 to 3.02 | 1.92 | 0.27 | 0.982 | Ba 36% |
| 21 | 2.91 to 3.07 | 1.92 | 0.27 | 0.981 | Sr 38% |
| 22 | 2.99 to 3.13 | 1.91 | 0.19 | 0.980 | Sr 39% |
| 23 | 3.03 to 3.19 | 1.91 | 0.26 | 0.979 | Sr 41% |
| 24 | 3.07 to 3.24 | 1.90 | 0.22 | 0.979 | Sr 40% |
| 25 | 3.18 to 3.32 | 1.85 | 0.19 | 0.978 | Sr 37% |
| 26 | 3.22 to 3.37 | 1.83 | 0.16 | 0.977 | Ba 40% |
| 27 | 3.30 to 3.42 | 1.82 | 0.12 | 0.976 | Ba 39% |
| 28 | 3.33 to 3.47 | 1.86 | 0.19 | 0.976 | Ba 42% |
| 29 | 3.40 to 3.56 | 1.85 | 0.14 | 0.975 | Ba 44% |
| 30 | 3.45 to 3.66 | 1.81 | 0.19 | 0.974 | Ba 37% |
| 31 | 3.51 to 3.78 | 1.79 | 0.20 | 0.972 | Ba 31% |
| 32 | 3.57 to 3.87 | 1.77 | 0.17 | 0.971 | Ba 31% |
| 33 | 3.62 to 3.93 | 1.82 | 0.16 | 0.970 | Ba 33% |
| 34 | 3.68 to 3.98 | 1.84 | 0.17 | 0.969 | Ba 32% |
| 35 | 3.77 to 4.05 | 1.78 | 0.21 | 0.968 | Ba 32% |
| 36 | 3.85 to 4.11 | 1.78 | 0.24 | 0.967 | Ba 34% |
| 37 | 3.93 to 4.17 | 1.71 | 0.22 | 0.966 | Ba 31% |
| 38 | 4.06 to 4.27 | 1.75 | 0.24 | 0.964 | Ba 29% |
| 39 | 4.12 to 4.36 | 1.72 | 0.20 | 0.963 | Ba 28% |
| 40 | 4.21 to 4.42 | 1.64 | 0.21 | 0.961 | Mo 29% |
| 41 | 4.27 to 4.49 | 1.56 | 0.19 | 0.960 | Mo 32% |
| 42 | 4.36 to 4.57 | 1.60 | 0.22 | 0.958 | Mo 36% |
| 43 | 4.45 to 4.64 | 1.63 | 0.25 | 0.957 | Mo 40% |
| 44 | 4.50 to 4.73 | 1.63 | 0.24 | 0.956 | Mo 43% |
| 45 | 4.56 to 4.80 | 1.48 | 0.26 | 0.954 | Mo 44% |
| 46 | 4.61 to 4.88 | 1.40 | 0.30 | 0.953 | Mo 46% |
| 47 | 4.66 to 4.99 | 1.33 | 0.29 | 0.951 | Mo 45% |
| 48 | 4.81 to 5.11 | 1.35 | 0.25 | 0.949 | Mo 43% |
| 49 | 4.90 to 5.18 | 1.32 | 0.21 | 0.948 | Mo 43% |
| 50 | 5.02 to 5.24 | 1.36 | 0.32 | 0.946 | Mo 43% |
| 51 | 5.10 to 5.33 | 1.34 | 0.25 | 0.944 | Mo 40% |
| 52 | 5.21 to 5.54 | 1.27 | 0.25 | 0.942 | Mo 46% |
| 53 | 5.28 to 5.68 | 1.22 | 0.24 | 0.939 | Mo 50% |
| 54 | 5.40 to 5.80 | 1.20 | 0.22 | 0.937 | Mo 52% |
| 55 | 5.48 to 5.88 | 1.15 | 0.23 | 0.934 | Mo 53% |
| 56 | 5.58 to 5.96 | 1.08 | 0.21 | 0.932 | Mo 53% |
| 57 | 5.69 to 6.11 | 1.08 | 0.21 | 0.929 | Mo 52% |
| 58 | 5.78 to 6.25 | 1.05 | 0.20 | 0.926 | Mo 49% |
| 59 | 6.00 to 6.32 | 1.03 | 0.20 | 0.923 | Mo 50% |
| 60 | 6.10 to 6.43 | 0.95 | 0.18 | 0.920 | O 48% |
| 61 | 6.23 to 6.54 | 0.98 | 0.18 | 0.918 | Mo 48% |
| 62 | 6.32 to 6.69 | 1.04 | 0.20 | 0.915 | Mo 51% |
| 63 | 6.40 to 6.79 | 0.97 | 0.22 | 0.911 | O 48% |
| 64 | 6.55 to 6.98 | 0.99 | 0.19 | 0.908 | Mo 48% |
| 65 | 6.65 to 7.10 | 1.01 | 0.19 | 0.904 | O 50% |
| 66 | 6.80 to 7.28 | 0.99 | 0.20 | 0.900 | O 56% |
| 67 | 6.99 to 7.45 | 0.90 | 0.21 | 0.895 | O 64% |
| 68 | 7.18 to 7.58 | 0.92 | 0.17 | 0.891 | O 66% |
| 69 | 7.33 to 7.68 | 0.83 | 0.15 | 0.888 | O 70% |
| 70 | 7.47 to 7.78 | 0.82 | 0.17 | 0.885 | O 70% |
| 71 | 7.57 to 7.84 | 0.89 | 0.14 | 0.882 | O 71% |
| 72 | 7.71 to 7.94 | 0.98 | 0.15 | 0.879 | O 66% |
| 73 | 7.84 to 8.05 | 0.94 | 0.12 | 0.875 | O 71% |
| 74 | 7.92 to 8.15 | 0.92 | 0.12 | 0.873 | O 71% |
| 75 | 8.03 to 8.20 | 0.93 | 0.11 | 0.870 | O 68% |
| 76 | 8.13 to 8.30 | 0.94 | 0.12 | 0.868 | O 67% |
| 77 | 8.21 to 8.38 | 0.96 | 0.11 | 0.865 | O 66% |
| 78 | 8.29 to 8.50 | 0.91 | 0.11 | 0.863 | O 70% |
| 79 | 8.35 to 8.58 | 0.86 | 0.10 | 0.861 | O 74% |
| 80 | 8.41 to 8.65 | 0.86 | 0.11 | 0.858 | O 75% |
| 81 | 8.51 to 8.76 | 0.85 | 0.12 | 0.856 | O 73% |
| 82 | 8.56 to 8.84 | 0.88 | 0.09 | 0.853 | O 66% |
| 83 | 8.70 to 8.91 | 0.85 | 0.10 | 0.850 | O 64% |
| 84 | 8.81 to 9.01 | 0.85 | 0.09 | 0.846 | O 65% |
| 85 | 8.92 to 9.09 | 0.82 | 0.09 | 0.844 | O 65% |
| 86 | 8.97 to 9.22 | 0.80 | 0.12 | 0.841 | O 66% |
| 87 | 9.06 to 9.30 | 0.80 | 0.14 | 0.838 | O 66% |
| 88 | 9.16 to 9.41 | 0.84 | 0.11 | 0.835 | O 65% |
| 89 | 9.26 to 9.48 | 0.80 | 0.11 | 0.832 | O 67% |
| 90 | 9.33 to 9.54 | 0.76 | 0.09 | 0.830 | O 71% |
| 91 | 9.41 to 9.59 | 0.79 | 0.08 | 0.827 | O 70% |
| 92 | 9.52 to 9.70 | 0.79 | 0.11 | 0.824 | O 69% |
| 93 | 9.61 to 9.75 | 0.80 | 0.10 | 0.822 | O 68% |
| 94 | 9.66 to 9.87 | 0.75 | 0.08 | 0.819 | O 71% |
| 95 | 9.72 to 9.97 | 0.75 | 0.10 | 0.816 | O 70% |
| 96 | 9.81 to 10.02 | 0.70 | 0.12 | 0.814 | O 73% |
| 97 | 9.91 to 10.10 | 0.74 | 0.10 | 0.811 | O 69% |
| 98 | 9.95 to 10.22 | 0.74 | 0.08 | 0.808 | O 70% |
| 99 | 10.07 to 10.28 | 0.76 | 0.08 | 0.805 | O 74% |
| 100 | 10.16 to 10.37 | 0.73 | 0.08 | 0.802 | O 73% |
| 101 | 10.20 to 10.43 | 0.70 | 0.07 | 0.800 | O 77% |
| 102 | 10.32 to 10.49 | 0.71 | 0.06 | 0.797 | O 77% |
| 103 | 10.42 to 10.58 | 0.72 | 0.09 | 0.794 | O 76% |
| 104 | 10.48 to 10.66 | 0.71 | 0.07 | 0.792 | O 76% |
| 105 | 10.53 to 10.72 | 0.72 | 0.06 | 0.790 | O 73% |
| 106 | 10.62 to 10.79 | 0.75 | 0.08 | 0.788 | O 75% |
| 107 | 10.70 to 10.85 | 0.75 | 0.09 | 0.786 | O 73% |
| 108 | 10.76 to 10.90 | 0.72 | 0.08 | 0.783 | O 75% |
| 109 | 10.83 to 11.03 | 0.73 | 0.08 | 0.781 | O 71% |
| 110 | 10.89 to 11.08 | 0.77 | 0.07 | 0.778 | O 70% |
| 111 | 10.95 to 11.17 | 0.75 | 0.09 | 0.776 | O 73% |
| 112 | 11.04 to 11.25 | 0.74 | 0.11 | 0.773 | O 77% |
| 113 | 11.11 to 11.35 | 0.68 | 0.13 | 0.770 | O 82% |
| 114 | 11.19 to 11.46 | 0.74 | 0.17 | 0.766 | O 81% |
| 115 | 11.36 to 11.60 | 0.72 | 0.12 | 0.760 | O 83% |
| 116 | 11.49 to 11.74 | 0.74 | 0.12 | 0.756 | O 83% |
| 117 | 11.62 to 11.86 | 0.73 | 0.10 | 0.751 | O 84% |
| 118 | 11.70 to 12.00 | 0.81 | 0.17 | 0.747 | O 84% |
| 119 | 11.88 to 12.10 | 0.90 | 0.20 | 0.743 | O 86% |
| 120 | 11.96 to 12.18 | 0.81 | 0.14 | 0.739 | O 87% |
| 121 | 12.04 to 12.25 | 0.81 | 0.13 | 0.737 | O 88% |
| 122 | 12.10 to 12.35 | 0.83 | 0.14 | 0.734 | O 87% |
| 123 | 12.21 to 12.37 | 0.91 | 0.18 | 0.731 | O 89% |
| 124 | 12.30 to 12.46 | 0.92 | 0.16 | 0.729 | O 89% |
| 125 | 12.36 to 12.52 | 0.85 | 0.14 | 0.726 | O 88% |
| 126 | 12.45 to 12.60 | 0.81 | 0.11 | 0.723 | O 88% |
| 127 | 12.53 to 12.66 | 0.80 | 0.09 | 0.721 | O 88% |
| 128 | 12.58 to 12.72 | 0.83 | 0.13 | 0.718 | O 89% |
| 129 | 12.65 to 12.78 | 0.81 | 0.10 | 0.716 | O 89% |
| 130 | 12.71 to 12.87 | 0.79 | 0.14 | 0.714 | O 89% |
| 131 | 12.75 to 12.94 | 0.81 | 0.14 | 0.712 | O 89% |
| 132 | 12.78 to 12.97 | 0.84 | 0.11 | 0.709 | O 89% |
| 133 | 12.87 to 13.04 | 0.92 | 0.16 | 0.707 | O 90% |
| 134 | 12.95 to 13.10 | 0.94 | 0.16 | 0.705 | O 90% |
| 135 | 13.03 to 13.18 | 0.95 | 0.16 | 0.702 | O 90% |
| 136 | 13.10 to 13.29 | 0.99 | 0.17 | 0.699 | O 90% |
| 137 | 13.18 to 13.33 | 1.06 | 0.20 | 0.697 | O 91% |
| 138 | 13.26 to 13.44 | 1.01 | 0.17 | 0.694 | O 91% |
| 139 | 13.31 to 13.58 | 1.03 | 0.17 | 0.691 | O 91% |
| 140 | 13.39 to 13.65 | 1.14 | 0.22 | 0.688 | O 92% |
| 141 | 13.46 to 13.72 | 1.20 | 0.31 | 0.684 | O 92% |
| 142 | 13.46 to 13.83 | 1.41 | 0.35 | 0.681 | O 94% |
| 143 | 13.54 to 13.92 | 1.34 | 0.33 | 0.678 | O 94% |
| 144 | 13.62 to 14.00 | 1.38 | 0.31 | 0.674 | O 94% |
| 145 | 13.92 to 14.09 | 1.70 | 0.42 | 0.669 | O 96% |
| 146 | 13.99 to 14.24 | 1.48 | 0.39 | 0.665 | O 96% |
| 147 | 14.17 to 14.32 | 1.95 | 0.31 | 0.660 | O 98% |
| 148 | 14.24 to 14.40 | 1.90 | 0.35 | 0.658 | O 98% |
| 149 | 14.29 to 14.49 | 1.74 | 0.37 | 0.655 | O 98% |
| 150 | 14.36 to 14.54 | 1.71 | 0.46 | 0.651 | O 98% |
| 151 | 14.66 to 14.76 | 2.26 | 0.02 | 0.642 | O 99% |
| 152 | 14.78 to 14.98 | 2.22 | 0.04 | 0.637 | O 99% |
| 153 | 15.00 to 15.16 | 2.26 | 0.04 | 0.630 | O 99% |
| 154 | 15.18 to 15.47 | 2.33 | 0.03 | 0.620 | O 98% |
| 155 | 15.48 to 15.63 | 2.14 | 0.04 | 0.612 | O 98% |
| 156 | 15.94 to 16.20 | 2.08 | 0.02 | 0.593 | O 98% |
| 157 | 17.75 to 18.15 | 0.69 | 0.09 | 0.523 | O 83% |
| 158 | 17.95 to 18.34 | 0.87 | 0.42 | 0.516 | O 86% |
| 159 | 18.28 to 18.49 | 1.29 | 0.65 | 0.510 | O 89% |
| 160 | 18.39 to 18.56 | 0.98 | 0.38 | 0.506 | O 90% |
| 161 | 18.48 to 18.70 | 1.25 | 0.56 | 0.502 | O 91% |
| 162 | 18.72 to 18.89 | 0.89 | 0.38 | 0.495 | O 94% |
| 163 | 18.86 to 19.06 | 1.42 | 0.64 | 0.489 | O 94% |
| 164 | 18.96 to 19.14 | 1.54 | 0.79 | 0.486 | O 95% |
| 165 | 19.21 to 19.34 | 2.59 | 0.08 | 0.478 | O 95% |
| 166 | 19.28 to 19.49 | 2.67 | 0.06 | 0.474 | O 94% |
| 167 | 19.56 to 19.78 | 2.61 | 0.02 | 0.464 | O 95% |
| 168 | 19.75 to 19.89 | 2.42 | 0.22 | 0.460 | O 96% |
| 169 | 19.84 to 19.96 | 1.84 | 0.52 | 0.458 | O 94% |
| 170 | 19.90 to 20.03 | 1.73 | 0.51 | 0.455 | O 95% |
| 171 | 20.02 to 20.20 | 2.17 | 0.22 | 0.450 | O 96% |
| 172 | 20.09 to 20.28 | 1.96 | 0.45 | 0.448 | O 95% |
| 173 | 20.19 to 20.38 | 1.35 | 0.48 | 0.445 | O 94% |
| 174 | 20.32 to 20.48 | 0.86 | 0.22 | 0.440 | O 94% |
| 175 | 20.49 to 20.75 | 0.95 | 0.41 | 0.433 | O 94% |
| 176 | 20.66 to 21.05 | 1.57 | 0.65 | 0.426 | O 95% |
| 177 | 20.93 to 21.12 | 0.88 | 0.42 | 0.420 | O 93% |
| 178 | 21.06 to 21.21 | 0.87 | 0.46 | 0.417 | O 94% |
| 179 | 21.43 to 22.41 | 2.22 | 0.02 | 0.393 | O 99% |
| 180 | 22.20 to 23.01 | 2.16 | 0.01 | 0.372 | O 99% |

#### Expansion to first order

Warming at a fixed cell builds up a thermal pressure, positive in compression, whose slope with temperature is Σ c·γᵢ/V over the modes, where c is a mode's heat capacity. Letting the cell yield turns that into α = S·Σ c·γ/V. At 300 K, Cv = 2.3929 k per atom and V = 12.697 Å³ per atom, so Cv/V = 2.6020 MPa/K.

| Direction | γ, weighted by heat capacity | Thermal pressure's slope (MPa/K) | α (10⁻⁶/K) |
| --- | --- | --- | --- |
| xx | 1.092 | 2.842 | 3.82 |
| yy | 1.494 | 3.886 | 11.51 |
| zz | 1.157 | 3.011 | 6.00 |
| yz | −0.177 | −0.461 | −4.00 |
| xz | −0.256 | −0.667 | −13.60 |
| xy | 0.220 | 0.573 | 4.60 |

The first three add up to a volume coefficient of 21.3×10⁻⁶/K, and the shears are engineering strains. The tensor's principal values are −2.0, 8.6, 14.7×10⁻⁶/K. Zero-point motion alone swells the static cell by 0.60% in volume. The heat capacity at constant pressure adds T·V·α·C·α, which is 0.0241 k per atom at 300 K.

| T (K) | γ = αBV/Cv | α along a (10⁻⁶/K) | along b | along c | α volume | Volume over the static one (%) | Cp (J/(K mol of atoms)) |
| --- | --- | --- | --- | --- | --- | --- | --- |
| 30 | 1.456 | 0.02 | 2.84 | −1.63 | 2.00 | 0.597 | 1.578 |
| 40 | 1.521 | 0.32 | 3.81 | −1.86 | 3.51 | 0.600 | 2.651 |
| 50 | 1.530 | 0.62 | 4.62 | −1.94 | 4.97 | 0.604 | 3.733 |
| 75 | 1.461 | 1.19 | 6.20 | −1.92 | 8.05 | 0.621 | 6.332 |
| 100 | 1.377 | 1.60 | 7.40 | −1.76 | 10.54 | 0.644 | 8.797 |
| 125 | 1.320 | 1.95 | 8.38 | −1.54 | 12.69 | 0.673 | 11.066 |
| 150 | 1.284 | 2.28 | 9.18 | −1.27 | 14.57 | 0.707 | 13.071 |
| 200 | 1.249 | 2.88 | 10.41 | −0.70 | 17.60 | 0.788 | 16.252 |
| 250 | 1.236 | 3.40 | 11.26 | −0.20 | 19.77 | 0.882 | 18.504 |
| 300 | 1.229 | 3.80 | 11.85 | 0.21 | 21.32 | 0.985 | 20.096 |
| 350 | 1.226 | 4.11 | 12.26 | 0.52 | 22.43 | 1.095 | 21.240 |
| 400 | 1.224 | 4.34 | 12.57 | 0.76 | 23.24 | 1.209 | 22.083 |
| 450 | 1.223 | 4.52 | 12.79 | 0.94 | 23.84 | 1.327 | 22.721 |
| 500 | 1.222 | 4.66 | 12.96 | 1.08 | 24.29 | 1.447 | 23.216 |
| 600 | 1.221 | 4.86 | 13.19 | 1.28 | 24.92 | 1.693 | 23.929 |
| 700 | 1.221 | 4.99 | 13.34 | 1.41 | 25.32 | 1.945 | 24.418 |
| 800 | 1.221 | 5.07 | 13.44 | 1.50 | 25.59 | 2.199 | 24.780 |
| 900 | 1.221 | 5.13 | 13.51 | 1.56 | 25.78 | 2.456 | 25.062 |
| 1000 | 1.220 | 5.18 | 13.56 | 1.61 | 25.92 | 2.715 | 25.295 |

Under 30 K the mesh is too coarse for the few modes that count.

#### The quasi-harmonic approximation over volume

At each of these volumes the cell's shape and the atoms were relaxed in the static potential, and the phonons were calculated again. Energies are in meV per atom, the static one being measured from the static minimum.

| Change (%) | Volume (Å³/atom) | Static energy | Static pressure (GPa) | Lowest mode (THz) | Mean (THz) | Phonons' free energy at 0 K | 300 K | 600 K | 900 K | In the fit |
| --- | --- | --- | --- | --- | --- | --- | --- | --- | --- | --- |
| −3.5 | 12.253 | 7.89 | 5.920 | 0.32 | 10.120 | 62.78 | 31.94 | −59.44 | −188.10 | yes |
| −2.0 | 12.443 | 2.49 | 3.211 | 0.32 | 9.936 | 61.64 | 30.12 | −62.53 | −192.57 | yes |
| −1.0 | 12.570 | 0.61 | 1.550 | 0.32 | 9.815 | 60.89 | 28.90 | −64.63 | −195.60 | yes |
| 0.0 | 12.697 | 0.00 | 0.000 | 0.32 | 9.701 | 60.18 | 27.75 | −66.58 | −198.43 | yes |
| 1.0 | 12.824 | 0.58 | −1.451 | 0.31 | 9.586 | 59.47 | 26.55 | −68.67 | −201.47 | yes |
| 2.0 | 12.951 | 2.27 | −2.794 | 0.31 | 9.475 | 58.78 | 25.36 | −70.72 | −204.45 | yes |
| 3.5 | 13.141 | 6.70 | −4.629 | 0.31 | 9.316 | 57.79 | 23.66 | −73.70 | −208.79 | yes |
| 5.0 | 13.332 | 13.20 | −6.263 | 0.30 | 9.165 | 56.85 | 21.98 | −76.65 | −213.10 | yes |
| 7.0 | 13.586 | 24.66 | −8.151 | 0.29 | 8.975 | 55.68 | 19.85 | −80.43 | −218.61 | yes |
| 9.5 | 13.903 | 42.81 | −10.095 | 0.28 | 8.754 | 54.31 | 17.21 | −85.16 | −225.56 | yes |

The static energy is fitted by a third-order Birch–Murnaghan curve, which gives the calculated pressures within 0.05 GPa, and the phonons' free energy by a parabola, which misses it at 300 K by at most 0.039 meV per atom. Their sum F is least at the equilibrium volume. There B = V·∂²F/∂V², α = (∂s/∂V)/B with s the entropy, and Cp = Cv + T·V·B·α².

| T (K) | Volume (Å³/atom) | B (GPa) | α volume (10⁻⁶/K) | The same to first order | Cp (J/(K mol of atoms)) |
| --- | --- | --- | --- | --- | --- |
| 0 | 12.7725 | 146.6 | 0.0 | 0.0 | 0.000 |
| 50 | 12.7737 | 146.5 | 5.3 | 5.0 | 3.785 |
| 75 | 12.7758 | 146.3 | 8.6 | 8.0 | 6.390 |
| 100 | 12.7791 | 146.0 | 11.2 | 10.5 | 8.862 |
| 125 | 12.7828 | 145.7 | 13.5 | 12.7 | 11.139 |
| 150 | 12.7877 | 145.2 | 15.5 | 14.6 | 13.149 |
| 200 | 12.7985 | 144.4 | 18.7 | 17.6 | 16.331 |
| 250 | 12.8112 | 143.4 | 21.1 | 19.8 | 18.576 |
| 300 | 12.8253 | 142.3 | 22.8 | 21.3 | 20.159 |
| 350 | 12.8405 | 141.2 | 24.1 | 22.4 | 21.293 |
| 400 | 12.8562 | 140.2 | 25.2 | 23.2 | 22.128 |
| 450 | 12.8727 | 139.0 | 26.0 | 23.8 | 22.758 |
| 500 | 12.8897 | 137.9 | 26.6 | 24.3 | 23.247 |
| 600 | 12.9247 | 135.7 | 27.7 | 24.9 | 23.951 |
| 700 | 12.9610 | 133.4 | 28.5 | 25.3 | 24.437 |
| 800 | 12.9986 | 131.1 | 29.3 | 25.6 | 24.800 |
| 900 | 13.0374 | 128.8 | 29.9 | 25.8 | 25.089 |
| 1000 | 13.0766 | 126.5 | 30.6 | 25.9 | 25.332 |

#### Error bars

The first-order calculation was repeated with a supercell of 1440 atoms, a mesh of 6×4×4 and strains of ±1.0%. Its lowest mode is 0.44 THz. At 300 K the two runs give the following.

| Run | α along a (10⁻⁶/K) | along b | along c | α volume | γ = αBV/Cv | Static B (GPa) | Cp (J/(K mol of atoms)) | Entropy (J/(K mol of atoms)) |
| --- | --- | --- | --- | --- | --- | --- | --- | --- |
| Main | 3.80 | 11.85 | 0.21 | 21.32 | 1.23 | 150.03 | 20.10 | 22.06 |
| Repeated | 3.80 | 11.87 | 0.59 | 21.40 | 1.23 | 149.93 | 20.09 | 22.06 |

The fit over volume was repeated without an outer volume.

| Fit | B (GPa) | α volume (10⁻⁶/K) |
| --- | --- | --- |
| All volumes | 142.34 | 22.82 |
| Without the smallest | 142.88 | 22.83 |
| Without the largest | 142.31 | 22.83 |

| Value | Source | Arithmetic | Change |
| --- | --- | --- | --- |
| Volume expansion, first order (10⁻⁶/K) | supercell, mesh and strain | 21.40 − 21.32 | 0.08 |
| Volume expansion, first order (10⁻⁶/K) | the two theories | 22.82 − 21.32 | 1.50 |
| Volume expansion, quasi-harmonic over volume (10⁻⁶/K) | the two theories | 21.32 − 22.82 | −1.50 |
| Volume expansion, quasi-harmonic over volume (10⁻⁶/K) | the fit's range | 22.83 − 22.82 | 0.01 |
| Grüneisen parameter, αBV/Cv | supercell, mesh and strain | 1.23 − 1.23 | 0.00 |
| Grüneisen parameter, αBV/Cv | the two theories | 1.50 × 0.0577, which is BV/Cv in 10⁶ K | 0.09 |
| Cp (J/(K mol of atoms)) | supercell, mesh and strain | 20.09 − 20.10 | −0.01 |
| Cp (J/(K mol of atoms)) | the expansion's bar | 2 × 1.50/25.31 × 0.20, which is Cp − Cv; 25.31 is the sum of the principal expansions without their signs | 0.02 |
| Vibrational entropy (J/(K mol of atoms)) | supercell, mesh and strain | 22.06 − 22.06 | 0.00 |
| Static bulk modulus (GPa) | supercell, mesh and strain | 149.93 − 150.03 | −0.10 |
| Bulk modulus, quasi-harmonic over volume (GPa) | the fit's range | 142.88 − 142.34 | 0.54 |

A value's bar is the root of the sum of the squares of its changes, and at least one in the last place that is printed.

### Ordering F2-219

The ordering (P1, 60 atoms) was taken from DFT and relaxed again in the learned potential, since phonons need a structure at rest in the forces that are used. Its volume went from 12.808 to 12.698 Å³ per atom, a change of −0.9%, and the furthest that an atom moved within the cell was 0.072 Å. The conventional cell is then a = 9.669, b = 9.964 and c = 10.035 Å, with α = 68.9°, β = 63.7° and γ = 63.9°.

The force constants come from moving each of the 60 atoms of the primitive cell by ±0.02 Å along three axes, in a supercell of 3180 atoms whose shortest repeat is 36.7 Å. On a mesh of 6×6×6 wave vectors, which avoids Γ, the frequencies reach 23.13 THz and average 9.68 THz. As interpolated, the lowest is imaginary, at 0.25i THz, and the 0.02% of the modes that are imaginary or under 0.1 THz are left out of every sum.

The softest interpolated modes were calculated again in supercells that hold their wave vectors, which are given in the conventional cell's reciprocal axes.

| q | Atoms in the supercell | Lowest mode as interpolated (THz) | Calculated directly (THz) |
| --- | --- | --- | --- |
| (0, 1/2, 1/2) | 120 | 0.51i | 0.48i |

The mesh's modes are spread as follows, per atom of the crystal. Each mode is divided among the elements by their shares of its kinetic energy.

| Frequency (THz) | All | Ba | Mo | O | Pb | Sr |
| --- | --- | --- | --- | --- | --- | --- |
| 0.00 to 0.77 | 0.0144 | 0.0007 | 0.0009 | 0.0008 | 0.0114 | 0.0005 |
| 0.77 to 1.54 | 0.0671 | 0.0038 | 0.0049 | 0.0032 | 0.0517 | 0.0037 |
| 1.54 to 2.31 | 0.1134 | 0.0130 | 0.0117 | 0.0077 | 0.0687 | 0.0123 |
| 2.31 to 3.08 | 0.1690 | 0.0442 | 0.0214 | 0.0158 | 0.0333 | 0.0543 |
| 3.08 to 3.85 | 0.2031 | 0.0737 | 0.0311 | 0.0211 | 0.0108 | 0.0663 |
| 3.85 to 4.63 | 0.1748 | 0.0429 | 0.0486 | 0.0426 | 0.0123 | 0.0284 |
| 4.63 to 5.40 | 0.1360 | 0.0132 | 0.0598 | 0.0359 | 0.0047 | 0.0224 |
| 5.40 to 6.17 | 0.1076 | 0.0040 | 0.0540 | 0.0412 | 0.0021 | 0.0063 |
| 6.17 to 6.94 | 0.0988 | 0.0018 | 0.0482 | 0.0452 | 0.0015 | 0.0020 |
| 6.94 to 7.71 | 0.0931 | 0.0007 | 0.0297 | 0.0613 | 0.0006 | 0.0007 |
| 7.71 to 8.48 | 0.1415 | 0.0006 | 0.0422 | 0.0975 | 0.0005 | 0.0006 |
| 8.48 to 9.25 | 0.1418 | 0.0003 | 0.0450 | 0.0955 | 0.0005 | 0.0005 |
| 9.25 to 10.02 | 0.1460 | 0.0003 | 0.0455 | 0.0993 | 0.0004 | 0.0005 |
| 10.02 to 10.79 | 0.1807 | 0.0002 | 0.0449 | 0.1349 | 0.0003 | 0.0004 |
| 10.79 to 11.56 | 0.1356 | 0.0001 | 0.0319 | 0.1031 | 0.0003 | 0.0002 |
| 11.56 to 12.34 | 0.1353 | 0.0001 | 0.0173 | 0.1176 | 0.0002 | 0.0002 |
| 12.34 to 13.11 | 0.1937 | 0.0001 | 0.0212 | 0.1718 | 0.0002 | 0.0003 |
| 13.11 to 13.88 | 0.1440 | 0.0001 | 0.0113 | 0.1324 | 0.0001 | 0.0001 |
| 13.88 to 14.65 | 0.1071 | 0.0000 | 0.0031 | 0.1039 | 0.0000 | 0.0000 |
| 14.65 to 15.42 | 0.0633 | 0.0000 | 0.0007 | 0.0626 | 0.0000 | 0.0000 |
| 15.42 to 16.19 | 0.0167 | 0.0000 | 0.0003 | 0.0164 | 0.0000 | 0.0000 |
| 16.19 to 16.96 | 0.0167 | 0.0000 | 0.0003 | 0.0163 | 0.0000 | 0.0000 |
| 16.96 to 17.73 | 0.0020 | 0.0000 | 0.0003 | 0.0017 | 0.0000 | 0.0000 |
| 17.73 to 18.50 | 0.0599 | 0.0000 | 0.0077 | 0.0522 | 0.0000 | 0.0000 |
| 18.50 to 19.27 | 0.0574 | 0.0000 | 0.0041 | 0.0533 | 0.0000 | 0.0000 |
| 19.27 to 20.05 | 0.1023 | 0.0000 | 0.0052 | 0.0971 | 0.0000 | 0.0000 |
| 20.05 to 20.82 | 0.0912 | 0.0000 | 0.0053 | 0.0859 | 0.0000 | 0.0000 |
| 20.82 to 21.59 | 0.0540 | 0.0000 | 0.0029 | 0.0510 | 0.0000 | 0.0000 |
| 21.59 to 22.36 | 0.0154 | 0.0000 | 0.0002 | 0.0152 | 0.0000 | 0.0000 |
| 22.36 to 23.13 | 0.0177 | 0.0000 | 0.0001 | 0.0176 | 0.0000 | 0.0000 |

#### Heat capacity and entropy

With x = hν/kT, a mode adds k·x²eˣ/(eˣ − 1)² to the heat capacity, k[x/(eˣ − 1) − ln(1 − e⁻ˣ)] to the entropy, and hν/2 + kT ln(1 − e⁻ˣ) to the free energy. These are averaged over the mesh, and given per atom. The mean square frequency is 124.80 THz², which corresponds to a Debye temperature of (h/k)·√(5⟨ν²⟩/3) = 692 K.

| T (K) | Free energy (meV) | Energy (meV) | Entropy (k) | Cv (k) | Cv (J/(g K)) |
| --- | --- | --- | --- | --- | --- |
| 0 | 60.03 | 60.03 | 0.0000 | 0.0000 | 0.0000 |
| 30 | 59.96 | 60.19 | 0.0904 | 0.2000 | 0.0289 |
| 40 | 59.85 | 60.42 | 0.1654 | 0.3287 | 0.0474 |
| 50 | 59.67 | 60.76 | 0.2527 | 0.4584 | 0.0662 |
| 75 | 58.87 | 62.09 | 0.4979 | 0.7692 | 0.1110 |
| 100 | 57.51 | 64.06 | 0.7599 | 1.0632 | 0.1535 |
| 125 | 55.59 | 66.65 | 1.0267 | 1.3331 | 0.1924 |
| 150 | 53.09 | 69.78 | 1.2913 | 1.5708 | 0.2267 |
| 200 | 46.42 | 77.41 | 1.7976 | 1.9460 | 0.2809 |
| 250 | 37.66 | 86.39 | 2.2619 | 2.2094 | 0.3189 |
| 300 | 27.00 | 96.33 | 2.6820 | 2.3936 | 0.3455 |
| 350 | 14.61 | 106.94 | 3.0614 | 2.5243 | 0.3644 |
| 400 | 0.67 | 118.03 | 3.4049 | 2.6188 | 0.3780 |
| 450 | −14.69 | 129.47 | 3.7176 | 2.6889 | 0.3881 |
| 500 | −31.33 | 141.18 | 4.0038 | 2.7418 | 0.3958 |
| 600 | −68.07 | 165.15 | 4.5107 | 2.8147 | 0.4063 |
| 700 | −108.87 | 189.61 | 4.9483 | 2.8611 | 0.4130 |
| 800 | −153.20 | 214.41 | 5.3325 | 2.8921 | 0.4175 |
| 900 | −200.66 | 239.43 | 5.6745 | 2.9139 | 0.4206 |
| 1000 | −250.90 | 264.61 | 5.9823 | 2.9297 | 0.4229 |

#### Stiffness

The cell was strained by ±0.6% in each of the six Voigt directions, with shears as engineering strains, and its atoms were relaxed each time. x, y and z are the Cartesian axes in which the conventional cell's unit vectors are a = (1.000, 0.001, 0.000), b = (0.439, 0.899, 0.000), c = (0.443, 0.185, 0.877). Stresses are in GPa, and positive in tension.

| Strain | xx | yy | zz | yz | xz | xy | Energy (meV/atom) | Largest shift (Å) |
| --- | --- | --- | --- | --- | --- | --- | --- | --- |
| +xx | 1.845 | 0.691 | 0.577 | 0.178 | 0.212 | 0.349 | 0.444 | 0.022 |
| −xx | −1.946 | −0.729 | −0.606 | −0.186 | −0.228 | −0.365 | 0.460 | 0.022 |
| +yy | 0.701 | 1.357 | 0.714 | 0.017 | 0.072 | 0.151 | 0.326 | 0.026 |
| −yy | −0.718 | −1.447 | −0.736 | −0.015 | −0.073 | −0.160 | 0.340 | 0.019 |
| +zz | 0.584 | 0.706 | 1.369 | −0.176 | 0.122 | 0.077 | 0.331 | 0.023 |
| −zz | −0.597 | −0.741 | −1.434 | 0.181 | −0.114 | −0.088 | 0.340 | 0.027 |
| +yz | 0.179 | 0.012 | −0.180 | 0.639 | 0.023 | 0.038 | 0.153 | 0.008 |
| −yz | −0.187 | −0.020 | 0.172 | −0.634 | −0.026 | −0.036 | 0.153 | 0.009 |
| +xz | 0.208 | 0.067 | 0.120 | 0.025 | 0.512 | 0.228 | 0.123 | 0.029 |
| −xz | −0.229 | −0.076 | −0.119 | −0.024 | −0.510 | −0.233 | 0.122 | 0.025 |
| +xy | 0.345 | 0.150 | 0.079 | 0.035 | 0.227 | 0.589 | 0.142 | 0.029 |
| −xy | −0.369 | −0.161 | −0.084 | −0.038 | −0.232 | −0.595 | 0.143 | 0.027 |

Each column of the stiffness is the difference between two such stresses over 0.012. So C₁₁ = (1.845 − (−1.946))/0.012 = 315.9 GPa. Making the matrix symmetric and giving it the relaxed structure's symmetry changes no entry by more than 0.2 GPa.

| C (GPa) | xx | yy | zz | yz | xz | xy |
| --- | --- | --- | --- | --- | --- | --- |
| xx | 315.9 | 118.3 | 98.5 | 30.5 | 36.5 | 59.5 |
| yy | 118.3 | 233.6 | 120.7 | 2.7 | 12.0 | 25.9 |
| zz | 98.5 | 120.7 | 233.5 | −29.6 | 19.8 | 13.7 |
| yz | 30.5 | 2.7 | −29.6 | 106.0 | 4.1 | 6.1 |
| xz | 36.5 | 12.0 | 19.8 | 4.1 | 85.2 | 38.3 |
| xy | 59.5 | 25.9 | 13.7 | 6.1 | 38.3 | 98.6 |

Its least eigenvalue is 50.6 GPa, so it resists every strain. Its inverse is the compliance S, and one over the sum of S's upper left nine entries is the static bulk modulus under even pressure, 149.0 GPa.

#### Grüneisen parameters

The force constants were calculated again in each of the twelve strained cells. A mode with eigenvector e and angular frequency ω then has γᵢ = −⟨e|∂D/∂εᵢ|e⟩/(2ω²) = −∂ln ω/∂εᵢ, where D is the dynamical matrix, and its volume parameter is the mean of γ along x, y and z. The optical modes at Γ are these. Modes within 0.005 THz share their mean. No separate long-range electric term is added to the phonons, so the splitting of longitudinal from transverse optical modes is missing at Γ and rough near it.

| Mode | THz | Mostly | γ xx | γ yy | γ zz | γ volume |
| --- | --- | --- | --- | --- | --- | --- |
| 4 | 0.83 | Pb 79% | 7.96 | 15.98 | 9.96 | 11.30 |
| 5 | 1.16 | Pb 90% | −3.45 | 4.33 | −9.57 | −2.90 |
| 6 | 1.33 | Pb 82% | 3.50 | 6.88 | −2.81 | 2.52 |
| 7 | 1.56 | Pb 84% | 1.28 | 2.83 | 0.00 | 1.37 |
| 8 | 1.65 | Pb 82% | 2.60 | 2.33 | −1.94 | 1.00 |
| 9 | 1.72 | Pb 83% | 1.33 | 2.66 | 0.91 | 1.63 |
| 10 | 1.75 | Pb 77% | 1.76 | 2.75 | −1.30 | 1.07 |
| 11 | 1.99 | Pb 67% | 1.07 | 1.82 | −0.27 | 0.87 |
| 12 | 2.18 | Pb 55% | 2.16 | 1.68 | 1.51 | 1.78 |
| 13 | 2.39 | Pb 51% | 0.55 | 2.42 | 1.89 | 1.62 |
| 14 | 2.44 | Sr 51% | 2.75 | 1.97 | 1.87 | 2.20 |
| 15 | 2.50 | Pb 52% | 0.62 | 1.52 | 0.72 | 0.95 |
| 16 | 2.59 | Pb 43% | 0.85 | 1.65 | 0.90 | 1.14 |
| 17 | 2.79 | Sr 45% | 1.70 | 2.79 | 1.87 | 2.12 |
| 18 | 2.81 | Sr 40% | 1.85 | 2.94 | 1.41 | 2.07 |
| 19 | 2.92 | Sr 52% | 2.43 | 2.94 | 2.03 | 2.47 |
| 20 | 3.04 | Sr 47% | 1.21 | 2.07 | 2.03 | 1.77 |
| 21 | 3.07 | Sr 44% | 2.03 | 2.21 | 2.34 | 2.19 |
| 22 | 3.11 | Sr 51% | 3.01 | 2.37 | 1.44 | 2.27 |
| 23 | 3.16 | Sr 60% | 3.37 | 1.84 | 1.51 | 2.24 |
| 24 | 3.20 | Ba 43% | 0.63 | 2.92 | 1.87 | 1.81 |
| 25 | 3.28 | Ba 45% | 2.12 | 2.02 | 1.83 | 1.99 |
| 26 | 3.32 | Ba 55% | 2.87 | 1.51 | 1.19 | 1.86 |
| 27 | 3.34 | Sr 46% | 1.43 | 2.36 | 2.42 | 2.07 |
| 28 | 3.38 | Ba 57% | 3.48 | 1.66 | 0.72 | 1.96 |
| 29 | 3.45 | Ba 66% | 1.09 | 3.02 | 2.17 | 2.09 |
| 30 | 3.51 | Mo 28% | 0.77 | 3.01 | 2.38 | 2.05 |
| 31 | 3.73 | O 36% | 1.71 | 2.23 | 0.34 | 1.43 |
| 32 | 3.76 | O 41% | 0.60 | 2.05 | 1.97 | 1.54 |
| 33 | 3.90 | Ba 39% | 1.75 | 1.76 | 2.55 | 2.02 |
| 34 | 3.94 | Sr 34% | 1.35 | 2.55 | 2.56 | 2.15 |
| 35 | 4.01 | Ba 43% | 1.42 | 2.05 | 2.50 | 1.99 |
| 36 | 4.04 | Ba 37% | 1.43 | 2.32 | 1.81 | 1.86 |
| 37 | 4.09 | O 29% | 0.77 | 2.15 | 1.32 | 1.41 |
| 38 | 4.15 | Ba 52% | 1.13 | 2.30 | 2.69 | 2.04 |
| 39 | 4.23 | Sr 38% | 1.96 | 1.26 | 1.76 | 1.66 |
| 40 | 4.36 | Ba 33% | 1.70 | 1.76 | 1.65 | 1.70 |
| 41 | 4.47 | Mo 62% | 0.79 | 1.15 | 0.67 | 0.87 |
| 42 | 4.51 | O 43% | 1.80 | 2.03 | 1.53 | 1.79 |
| 43 | 4.56 | O 32% | 1.88 | 2.87 | 1.21 | 1.99 |
| 44 | 4.64 | O 38% | 1.82 | 1.65 | 1.59 | 1.69 |
| 45 | 4.66 | Mo 52% | 1.37 | 1.56 | 0.90 | 1.28 |
| 46 | 4.71 | Sr 30% | 1.16 | 2.13 | 2.45 | 1.91 |
| 47 | 4.87 | Sr 78% | 1.28 | 1.99 | 2.36 | 1.87 |
| 48 | 4.89 | Mo 37% | 1.16 | 1.84 | 1.49 | 1.50 |
| 49 | 4.95 | O 44% | 0.30 | 1.58 | 1.29 | 1.06 |
| 50 | 4.98 | O 62% | 0.65 | 1.30 | 1.04 | 1.00 |
| 51 | 5.11 | Mo 52% | 0.50 | 1.37 | 1.36 | 1.07 |
| 52 | 5.21 | Mo 54% | 0.42 | 1.31 | 1.35 | 1.03 |
| 53 | 5.33 | Mo 90% | 0.98 | 0.22 | 0.20 | 0.47 |
| 54 | 5.51 | Mo 66% | 0.55 | 1.11 | 0.97 | 0.88 |
| 55 | 5.57 | Mo 69% | 0.47 | 1.00 | 0.70 | 0.72 |
| 56 | 5.71 | Mo 54% | 2.06 | 1.31 | 1.07 | 1.48 |
| 57 | 5.81 | Mo 57% | 1.78 | 1.03 | 1.05 | 1.28 |
| 58 | 5.84 | O 65% | 0.54 | 0.61 | 0.52 | 0.56 |
| 59 | 6.11 | O 49% | 0.41 | 1.07 | 0.79 | 0.76 |
| 60 | 6.18 | Mo 65% | 1.78 | 1.32 | 0.94 | 1.35 |
| 61 | 6.27 | O 58% | 0.80 | 1.19 | 0.76 | 0.92 |
| 62 | 6.46 | Mo 47% | 0.55 | 1.27 | 1.42 | 1.08 |
| 63 | 6.48 | O 57% | 0.69 | 1.09 | 0.31 | 0.70 |
| 64 | 6.55 | O 48% | 0.54 | 1.17 | 1.25 | 0.99 |
| 65 | 6.67 | Mo 50% | 0.67 | 0.98 | 0.87 | 0.84 |
| 66 | 6.73 | Mo 49% | 0.50 | 1.19 | 0.82 | 0.84 |
| 67 | 7.24 | O 85% | 0.83 | 1.02 | 0.91 | 0.92 |
| 68 | 7.29 | Mo 70% | 0.09 | 1.03 | 1.22 | 0.78 |
| 69 | 7.39 | O 65% | 1.37 | 1.01 | 0.88 | 1.09 |
| 70 | 7.42 | O 65% | 1.57 | 1.03 | 1.07 | 1.22 |
| 71 | 7.61 | O 76% | 0.48 | 1.06 | 0.65 | 0.73 |
| 72 | 7.87 | O 74% | 0.64 | 0.91 | 0.70 | 0.75 |
| 73 | 7.90 | O 88% | 0.53 | 0.58 | 0.55 | 0.55 |
| 74 | 8.04 | Mo 61% | 1.15 | 1.22 | 1.39 | 1.25 |
| 75 | 8.14 | O 63% | 1.06 | 1.15 | 0.92 | 1.05 |
| 76 | 8.21 | O 71% | 0.68 | 0.99 | 0.57 | 0.75 |
| 77 | 8.30 | O 60% | 1.52 | 1.07 | 1.04 | 1.21 |
| 78 | 8.35 | O 71% | 1.37 | 1.05 | 0.89 | 1.10 |
| 79 | 8.41 | O 60% | 1.26 | 1.24 | 0.85 | 1.12 |
| 80 | 8.55 | O 70% | 0.63 | 1.24 | 1.17 | 1.01 |
| 81 | 8.71 | Mo 51% | 0.81 | 1.16 | 1.30 | 1.09 |
| 82 | 8.85 | O 83% | 0.83 | 0.89 | 0.79 | 0.84 |
| 83 | 8.89 | O 86% | 0.71 | 1.02 | 0.88 | 0.87 |
| 84 | 8.95 | O 74% | 0.45 | 0.59 | 0.77 | 0.60 |
| 85 | 9.00 | O 69% | 0.65 | 1.09 | 0.74 | 0.82 |
| 86 | 9.05 | O 73% | 0.48 | 0.90 | 0.81 | 0.73 |
| 87 | 9.17 | O 83% | 0.33 | 0.96 | 0.79 | 0.70 |
| 88 | 9.21 | O 56% | 0.35 | 1.02 | 0.96 | 0.78 |
| 89 | 9.32 | O 74% | 0.59 | 1.10 | 0.64 | 0.77 |
| 90 | 9.34 | O 76% | 0.41 | 1.09 | 0.98 | 0.83 |
| 91 | 9.47 | O 76% | 0.23 | 0.87 | 0.51 | 0.54 |
| 92 | 9.56 | O 84% | 0.33 | 1.02 | 0.92 | 0.76 |
| 93 | 9.65 | O 66% | 0.43 | 0.95 | 0.95 | 0.78 |
| 94 | 9.80 | O 59% | 0.62 | 0.79 | 1.08 | 0.83 |
| 95 | 9.85 | O 65% | 0.70 | 0.89 | 1.00 | 0.86 |
| 96 | 9.98 | Mo 51% | 0.45 | 1.18 | 1.43 | 1.02 |
| 97 | 10.04 | O 73% | 0.53 | 1.12 | 0.98 | 0.88 |
| 98 | 10.11 | O 66% | 0.56 | 1.04 | 0.79 | 0.80 |
| 99 | 10.14 | O 73% | 0.47 | 1.09 | 1.18 | 0.91 |
| 100 | 10.22 | O 75% | 0.65 | 0.86 | 0.75 | 0.75 |
| 101 | 10.28 | O 68% | 0.86 | 0.80 | 0.87 | 0.84 |
| 102 | 10.47 | O 63% | 0.58 | 0.81 | 0.87 | 0.75 |
| 103 | 10.50 | O 70% | 0.77 | 0.83 | 0.95 | 0.85 |
| 104 | 10.55 | O 73% | 0.53 | 0.84 | 0.89 | 0.75 |
| 105 | 10.57 | O 67% | 0.58 | 0.66 | 0.68 | 0.64 |
| 106 | 10.60 | O 83% | 0.70 | 0.99 | 0.65 | 0.78 |
| 107 | 10.73 | O 80% | 0.90 | 0.72 | 0.77 | 0.80 |
| 108 | 10.76 | O 81% | 0.56 | 0.95 | 0.66 | 0.72 |
| 109 | 10.84 | O 83% | 0.35 | 0.79 | 0.68 | 0.61 |
| 110 | 10.90 | O 73% | 0.83 | 0.91 | 0.50 | 0.74 |
| 111 | 11.02 | O 79% | 0.70 | 0.73 | 0.37 | 0.60 |
| 112 | 11.11 | O 87% | 0.67 | 0.81 | 0.25 | 0.58 |
| 113 | 11.18 | Mo 75% | 1.57 | 0.63 | 0.69 | 0.96 |
| 114 | 11.36 | O 95% | 0.50 | 0.68 | 0.60 | 0.59 |
| 115 | 11.57 | O 87% | 0.05 | 0.69 | 0.78 | 0.51 |
| 116 | 11.68 | O 87% | 0.88 | 1.18 | 1.24 | 1.10 |
| 117 | 11.72 | O 88% | 0.27 | 0.73 | 1.42 | 0.81 |
| 118 | 11.83 | O 87% | 0.56 | 0.93 | 1.32 | 0.94 |
| 119 | 11.88 | O 90% | 0.51 | 0.56 | 0.78 | 0.61 |
| 120 | 11.92 | O 86% | 0.43 | 1.02 | 0.87 | 0.77 |
| 121 | 11.97 | O 87% | 0.45 | 0.66 | 0.82 | 0.64 |
| 122 | 12.09 | O 83% | 0.57 | 0.80 | 0.43 | 0.60 |
| 123 | 12.23 | O 86% | 0.46 | 0.90 | 0.83 | 0.73 |
| 124 | 12.23 | O 85% | 0.78 | 1.10 | 1.12 | 1.00 |
| 125 | 12.31 | O 86% | 0.84 | 1.01 | 1.31 | 1.05 |
| 126 | 12.34 | O 86% | 0.86 | 1.05 | 1.54 | 1.15 |
| 127 | 12.49 | O 88% | 0.48 | 0.85 | 0.88 | 0.74 |
| 128 | 12.57 | O 89% | 0.62 | 0.72 | 0.97 | 0.77 |
| 129 | 12.64 | O 83% | 0.58 | 0.70 | 0.79 | 0.69 |
| 130 | 12.69 | O 92% | 0.68 | 0.95 | 1.48 | 1.04 |
| 131 | 12.72 | O 91% | 0.74 | 1.20 | 1.25 | 1.06 |
| 132 | 12.87 | O 90% | 0.80 | 1.22 | 1.33 | 1.12 |
| 133 | 12.89 | O 90% | 0.45 | 0.93 | 1.35 | 0.91 |
| 134 | 12.96 | O 95% | 0.49 | 0.60 | 0.67 | 0.59 |
| 135 | 13.04 | O 93% | 0.70 | 1.01 | 1.21 | 0.98 |
| 136 | 13.06 | O 90% | 0.31 | 0.89 | 1.32 | 0.84 |
| 137 | 13.17 | O 94% | 0.51 | 1.16 | 1.02 | 0.90 |
| 138 | 13.21 | O 92% | 0.58 | 1.08 | 1.07 | 0.91 |
| 139 | 13.40 | O 98% | 1.26 | 2.31 | 2.52 | 2.03 |
| 140 | 13.52 | O 94% | 0.88 | 1.27 | 1.53 | 1.23 |
| 141 | 13.60 | O 94% | 0.93 | 1.30 | 1.12 | 1.12 |
| 142 | 13.69 | O 93% | 0.77 | 1.12 | 1.08 | 0.99 |
| 143 | 13.74 | O 98% | 0.75 | 1.12 | 1.05 | 0.98 |
| 144 | 13.89 | O 94% | 1.21 | 1.63 | 2.17 | 1.67 |
| 145 | 13.94 | O 87% | 0.87 | 1.40 | 1.72 | 1.33 |
| 146 | 14.13 | O 97% | 1.18 | 2.30 | 2.26 | 1.92 |
| 147 | 14.16 | O 97% | 0.82 | 1.42 | 1.29 | 1.17 |
| 148 | 14.30 | O 87% | 0.99 | 1.11 | 1.18 | 1.09 |
| 149 | 14.45 | O 98% | 1.29 | 2.56 | 2.51 | 2.12 |
| 150 | 14.63 | O 99% | 1.38 | 1.60 | 3.56 | 2.18 |
| 151 | 14.64 | O 99% | 1.46 | 3.23 | 2.38 | 2.36 |
| 152 | 14.84 | O 99% | 1.34 | 3.22 | 2.01 | 2.19 |
| 153 | 15.04 | O 98% | 1.70 | 3.83 | 1.49 | 2.34 |
| 154 | 15.14 | O 99% | 1.28 | 1.84 | 3.72 | 2.28 |
| 155 | 15.43 | O 98% | 1.47 | 3.64 | 1.88 | 2.33 |
| 156 | 16.65 | O 98% | 1.22 | 0.84 | 3.93 | 2.00 |
| 157 | 17.68 | O 84% | 0.36 | 0.58 | 0.85 | 0.60 |
| 158 | 18.09 | O 87% | 0.40 | 0.60 | 0.63 | 0.54 |
| 159 | 18.40 | O 92% | 1.26 | 0.67 | 1.04 | 0.99 |
| 160 | 18.52 | O 93% | 3.83 | 1.77 | 1.49 | 2.36 |
| 161 | 18.74 | O 92% | 0.56 | 0.76 | 0.54 | 0.62 |
| 162 | 18.95 | O 94% | 0.44 | 0.47 | 0.77 | 0.56 |
| 163 | 19.13 | O 95% | 4.39 | 1.97 | 1.67 | 2.67 |
| 164 | 19.24 | O 94% | 4.21 | 1.92 | 1.57 | 2.57 |
| 165 | 19.44 | O 94% | 3.61 | 1.76 | 1.55 | 2.31 |
| 166 | 19.46 | O 92% | 1.34 | 1.09 | 0.69 | 1.04 |
| 167 | 19.73 | O 97% | 4.27 | 1.98 | 1.69 | 2.64 |
| 168 | 19.76 | O 97% | 4.16 | 1.79 | 1.69 | 2.55 |
| 169 | 19.79 | O 96% | 4.21 | 1.91 | 1.66 | 2.59 |
| 170 | 20.15 | O 94% | 1.63 | 1.05 | 1.10 | 1.26 |
| 171 | 20.25 | O 95% | 3.41 | 1.56 | 1.45 | 2.14 |
| 172 | 20.31 | O 95% | 3.16 | 1.68 | 1.37 | 2.07 |
| 173 | 20.43 | O 90% | 0.50 | 0.70 | 0.74 | 0.65 |
| 174 | 20.53 | O 96% | 1.35 | 1.01 | 0.89 | 1.08 |
| 175 | 20.75 | O 90% | 0.57 | 0.76 | 0.77 | 0.70 |
| 176 | 21.01 | O 90% | 0.43 | 0.84 | 0.59 | 0.62 |
| 177 | 21.15 | O 97% | 1.22 | 0.88 | 0.70 | 0.94 |
| 178 | 21.30 | O 98% | 3.01 | 1.44 | 1.18 | 1.88 |
| 179 | 21.56 | O 98% | 3.46 | 1.68 | 1.42 | 2.19 |
| 180 | 23.16 | O 99% | 3.57 | 1.61 | 1.18 | 2.12 |

Over the whole mesh, with the branches numbered by frequency at each wave vector:

| Branch | Range (THz) | Mean γ | Its standard deviation | Heat capacity at 300 K (k) | Mostly |
| --- | --- | --- | --- | --- | --- |
| 1 | 0.25i to 0.86 | 11.29 | 5.10 | 0.971 | Pb 83% |
| 2 | 0.32 to 1.17 | −0.65 | 2.33 | 0.998 | Pb 78% |
| 3 | 0.74 to 1.35 | 1.19 | 2.09 | 0.997 | Pb 79% |
| 4 | 0.94 to 1.51 | 1.32 | 1.10 | 0.996 | Pb 74% |
| 5 | 1.18 to 1.62 | 1.68 | 0.95 | 0.995 | Pb 75% |
| 6 | 1.33 to 1.70 | 1.41 | 0.54 | 0.995 | Pb 78% |
| 7 | 1.55 to 1.82 | 1.34 | 0.32 | 0.994 | Pb 78% |
| 8 | 1.61 to 2.00 | 1.32 | 0.29 | 0.993 | Pb 71% |
| 9 | 1.72 to 2.18 | 1.23 | 0.41 | 0.992 | Pb 57% |
| 10 | 1.77 to 2.27 | 1.27 | 0.43 | 0.991 | Pb 46% |
| 11 | 1.97 to 2.32 | 1.35 | 0.37 | 0.990 | Pb 45% |
| 12 | 2.14 to 2.41 | 1.45 | 0.33 | 0.989 | Pb 42% |
| 13 | 2.25 to 2.46 | 1.37 | 0.46 | 0.988 | Pb 40% |
| 14 | 2.32 to 2.55 | 1.48 | 0.45 | 0.987 | Pb 36% |
| 15 | 2.41 to 2.66 | 1.57 | 0.53 | 0.986 | Pb 33% |
| 16 | 2.53 to 2.71 | 1.83 | 0.44 | 0.985 | Sr 33% |
| 17 | 2.61 to 2.81 | 1.86 | 0.38 | 0.984 | Sr 36% |
| 18 | 2.69 to 2.90 | 1.79 | 0.30 | 0.983 | Sr 33% |
| 19 | 2.80 to 2.95 | 1.96 | 0.30 | 0.982 | Sr 37% |
| 20 | 2.82 to 3.02 | 1.95 | 0.22 | 0.982 | Sr 36% |
| 21 | 2.90 to 3.08 | 1.94 | 0.19 | 0.981 | Sr 37% |
| 22 | 2.96 to 3.12 | 1.93 | 0.19 | 0.980 | Sr 39% |
| 23 | 3.04 to 3.17 | 1.96 | 0.15 | 0.980 | Sr 41% |
| 24 | 3.12 to 3.23 | 1.89 | 0.14 | 0.979 | Sr 40% |
| 25 | 3.17 to 3.27 | 1.93 | 0.14 | 0.978 | Sr 40% |
| 26 | 3.22 to 3.31 | 1.91 | 0.13 | 0.978 | Ba 39% |
| 27 | 3.27 to 3.38 | 1.92 | 0.16 | 0.977 | Ba 41% |
| 28 | 3.31 to 3.43 | 1.90 | 0.16 | 0.976 | Ba 44% |
| 29 | 3.35 to 3.49 | 1.85 | 0.19 | 0.975 | Ba 45% |
| 30 | 3.42 to 3.61 | 1.80 | 0.18 | 0.974 | Ba 40% |
| 31 | 3.48 to 3.72 | 1.75 | 0.20 | 0.973 | Ba 31% |
| 32 | 3.53 to 3.85 | 1.75 | 0.16 | 0.972 | Ba 31% |
| 33 | 3.56 to 3.91 | 1.74 | 0.15 | 0.971 | Ba 31% |
| 34 | 3.62 to 3.95 | 1.83 | 0.14 | 0.970 | Ba 32% |
| 35 | 3.66 to 4.00 | 1.85 | 0.16 | 0.969 | Ba 35% |
| 36 | 3.80 to 4.03 | 1.83 | 0.19 | 0.967 | Ba 33% |
| 37 | 3.84 to 4.09 | 1.85 | 0.18 | 0.967 | Ba 36% |
| 38 | 3.98 to 4.18 | 1.89 | 0.16 | 0.965 | Ba 31% |
| 39 | 4.07 to 4.28 | 1.73 | 0.17 | 0.964 | Ba 26% |
| 40 | 4.17 to 4.36 | 1.65 | 0.21 | 0.962 | Mo 30% |
| 41 | 4.21 to 4.45 | 1.62 | 0.21 | 0.961 | Mo 32% |
| 42 | 4.33 to 4.50 | 1.60 | 0.20 | 0.960 | Mo 33% |
| 43 | 4.36 to 4.59 | 1.66 | 0.23 | 0.958 | Mo 36% |
| 44 | 4.43 to 4.65 | 1.65 | 0.24 | 0.957 | Mo 39% |
| 45 | 4.45 to 4.73 | 1.55 | 0.24 | 0.956 | Mo 43% |
| 46 | 4.54 to 4.81 | 1.49 | 0.23 | 0.954 | Mo 44% |
| 47 | 4.62 to 4.91 | 1.39 | 0.26 | 0.953 | Mo 44% |
| 48 | 4.72 to 4.99 | 1.38 | 0.26 | 0.951 | Mo 42% |
| 49 | 4.86 to 5.09 | 1.40 | 0.27 | 0.949 | Mo 38% |
| 50 | 4.95 to 5.18 | 1.38 | 0.29 | 0.947 | Mo 41% |
| 51 | 5.02 to 5.27 | 1.32 | 0.30 | 0.945 | Mo 46% |
| 52 | 5.15 to 5.54 | 1.22 | 0.24 | 0.943 | Mo 48% |
| 53 | 5.23 to 5.68 | 1.19 | 0.22 | 0.941 | Mo 51% |
| 54 | 5.33 to 5.74 | 1.12 | 0.19 | 0.938 | Mo 52% |
| 55 | 5.41 to 5.78 | 1.10 | 0.22 | 0.936 | Mo 52% |
| 56 | 5.55 to 5.92 | 1.04 | 0.23 | 0.933 | Mo 52% |
| 57 | 5.66 to 6.01 | 1.02 | 0.23 | 0.931 | Mo 49% |
| 58 | 5.73 to 6.13 | 0.98 | 0.22 | 0.928 | Mo 48% |
| 59 | 5.96 to 6.24 | 0.94 | 0.25 | 0.924 | Mo 46% |
| 60 | 6.05 to 6.36 | 1.02 | 0.24 | 0.922 | Mo 51% |
| 61 | 6.16 to 6.54 | 1.02 | 0.21 | 0.919 | Mo 52% |
| 62 | 6.26 to 6.58 | 1.02 | 0.21 | 0.916 | Mo 51% |
| 63 | 6.39 to 6.77 | 0.96 | 0.22 | 0.913 | Mo 48% |
| 64 | 6.48 to 6.90 | 0.99 | 0.20 | 0.910 | Mo 49% |
| 65 | 6.54 to 7.05 | 0.97 | 0.21 | 0.906 | O 51% |
| 66 | 6.72 to 7.20 | 0.93 | 0.19 | 0.902 | O 56% |
| 67 | 6.98 to 7.36 | 0.87 | 0.17 | 0.897 | O 63% |
| 68 | 7.15 to 7.53 | 0.89 | 0.16 | 0.893 | O 65% |
| 69 | 7.24 to 7.66 | 0.87 | 0.15 | 0.889 | O 68% |
| 70 | 7.37 to 7.71 | 0.85 | 0.11 | 0.886 | O 73% |
| 71 | 7.59 to 7.81 | 0.89 | 0.13 | 0.883 | O 71% |
| 72 | 7.71 to 7.91 | 0.91 | 0.11 | 0.879 | O 70% |
| 73 | 7.82 to 7.98 | 0.92 | 0.12 | 0.877 | O 69% |
| 74 | 7.89 to 8.07 | 0.92 | 0.12 | 0.875 | O 67% |
| 75 | 7.98 to 8.18 | 0.91 | 0.13 | 0.872 | O 68% |
| 76 | 8.07 to 8.26 | 0.90 | 0.11 | 0.869 | O 68% |
| 77 | 8.15 to 8.34 | 0.84 | 0.13 | 0.867 | O 73% |
| 78 | 8.26 to 8.46 | 0.87 | 0.11 | 0.864 | O 69% |
| 79 | 8.31 to 8.53 | 0.88 | 0.09 | 0.861 | O 68% |
| 80 | 8.42 to 8.63 | 0.90 | 0.09 | 0.859 | O 67% |
| 81 | 8.51 to 8.71 | 0.91 | 0.10 | 0.856 | O 66% |
| 82 | 8.58 to 8.84 | 0.87 | 0.10 | 0.853 | O 69% |
| 83 | 8.65 to 8.91 | 0.86 | 0.09 | 0.851 | O 68% |
| 84 | 8.77 to 8.96 | 0.84 | 0.08 | 0.848 | O 69% |
| 85 | 8.89 to 9.05 | 0.85 | 0.07 | 0.845 | O 68% |
| 86 | 8.95 to 9.17 | 0.87 | 0.09 | 0.842 | O 65% |
| 87 | 9.01 to 9.28 | 0.87 | 0.09 | 0.839 | O 66% |
| 88 | 9.10 to 9.37 | 0.82 | 0.11 | 0.836 | O 67% |
| 89 | 9.19 to 9.45 | 0.78 | 0.11 | 0.833 | O 73% |
| 90 | 9.26 to 9.51 | 0.80 | 0.11 | 0.831 | O 70% |
| 91 | 9.39 to 9.59 | 0.77 | 0.13 | 0.828 | O 69% |
| 92 | 9.48 to 9.63 | 0.81 | 0.09 | 0.826 | O 69% |
| 93 | 9.58 to 9.73 | 0.81 | 0.09 | 0.823 | O 67% |
| 94 | 9.64 to 9.85 | 0.84 | 0.10 | 0.820 | O 65% |
| 95 | 9.70 to 9.90 | 0.78 | 0.11 | 0.818 | O 68% |
| 96 | 9.80 to 10.03 | 0.82 | 0.14 | 0.814 | O 65% |
| 97 | 9.91 to 10.18 | 0.78 | 0.09 | 0.810 | O 72% |
| 98 | 9.98 to 10.22 | 0.75 | 0.08 | 0.808 | O 72% |
| 99 | 10.11 to 10.29 | 0.75 | 0.11 | 0.805 | O 73% |
| 100 | 10.17 to 10.35 | 0.75 | 0.09 | 0.802 | O 74% |
| 101 | 10.23 to 10.44 | 0.80 | 0.09 | 0.800 | O 75% |
| 102 | 10.29 to 10.48 | 0.78 | 0.08 | 0.797 | O 76% |
| 103 | 10.38 to 10.55 | 0.77 | 0.08 | 0.795 | O 77% |
| 104 | 10.44 to 10.61 | 0.75 | 0.07 | 0.793 | O 75% |
| 105 | 10.54 to 10.71 | 0.75 | 0.10 | 0.791 | O 74% |
| 106 | 10.62 to 10.76 | 0.75 | 0.08 | 0.788 | O 74% |
| 107 | 10.69 to 10.83 | 0.76 | 0.09 | 0.786 | O 74% |
| 108 | 10.73 to 10.88 | 0.71 | 0.09 | 0.784 | O 75% |
| 109 | 10.82 to 11.01 | 0.74 | 0.09 | 0.781 | O 77% |
| 110 | 10.88 to 11.08 | 0.74 | 0.08 | 0.779 | O 78% |
| 111 | 10.96 to 11.14 | 0.74 | 0.07 | 0.776 | O 69% |
| 112 | 11.03 to 11.30 | 0.76 | 0.09 | 0.773 | O 71% |
| 113 | 11.09 to 11.36 | 0.77 | 0.12 | 0.771 | O 72% |
| 114 | 11.16 to 11.43 | 0.69 | 0.19 | 0.767 | O 84% |
| 115 | 11.36 to 11.57 | 0.79 | 0.16 | 0.761 | O 83% |
| 116 | 11.46 to 11.68 | 0.81 | 0.18 | 0.757 | O 83% |
| 117 | 11.55 to 11.87 | 0.79 | 0.24 | 0.752 | O 84% |
| 118 | 11.73 to 11.94 | 0.80 | 0.19 | 0.748 | O 85% |
| 119 | 11.85 to 12.04 | 0.81 | 0.19 | 0.745 | O 87% |
| 120 | 11.91 to 12.09 | 0.82 | 0.16 | 0.742 | O 88% |
| 121 | 11.98 to 12.17 | 0.75 | 0.11 | 0.739 | O 88% |
| 122 | 12.06 to 12.25 | 0.80 | 0.13 | 0.736 | O 88% |
| 123 | 12.14 to 12.33 | 0.79 | 0.14 | 0.733 | O 88% |
| 124 | 12.25 to 12.40 | 0.79 | 0.16 | 0.730 | O 88% |
| 125 | 12.29 to 12.46 | 0.78 | 0.14 | 0.728 | O 88% |
| 126 | 12.37 to 12.53 | 0.83 | 0.14 | 0.726 | O 89% |
| 127 | 12.46 to 12.60 | 0.82 | 0.14 | 0.723 | O 89% |
| 128 | 12.54 to 12.68 | 0.81 | 0.13 | 0.721 | O 89% |
| 129 | 12.60 to 12.75 | 0.75 | 0.12 | 0.718 | O 88% |
| 130 | 12.65 to 12.81 | 0.78 | 0.12 | 0.716 | O 88% |
| 131 | 12.68 to 12.88 | 0.79 | 0.12 | 0.714 | O 87% |
| 132 | 12.75 to 12.94 | 0.80 | 0.12 | 0.711 | O 88% |
| 133 | 12.85 to 13.01 | 0.87 | 0.14 | 0.709 | O 89% |
| 134 | 12.90 to 13.04 | 0.98 | 0.17 | 0.706 | O 90% |
| 135 | 12.99 to 13.14 | 0.98 | 0.16 | 0.704 | O 90% |
| 136 | 13.06 to 13.23 | 1.00 | 0.19 | 0.701 | O 91% |
| 137 | 13.13 to 13.31 | 1.03 | 0.19 | 0.698 | O 91% |
| 138 | 13.21 to 13.37 | 1.02 | 0.19 | 0.696 | O 91% |
| 139 | 13.28 to 13.53 | 1.02 | 0.19 | 0.692 | O 91% |
| 140 | 13.35 to 13.64 | 1.04 | 0.32 | 0.689 | O 91% |
| 141 | 13.39 to 13.68 | 1.13 | 0.31 | 0.686 | O 92% |
| 142 | 13.43 to 13.80 | 1.39 | 0.43 | 0.682 | O 93% |
| 143 | 13.50 to 13.88 | 1.45 | 0.39 | 0.679 | O 94% |
| 144 | 13.61 to 13.97 | 1.48 | 0.37 | 0.675 | O 94% |
| 145 | 13.87 to 14.02 | 1.79 | 0.37 | 0.671 | O 96% |
| 146 | 13.96 to 14.18 | 1.71 | 0.35 | 0.667 | O 97% |
| 147 | 14.05 to 14.28 | 1.56 | 0.34 | 0.663 | O 97% |
| 148 | 14.20 to 14.42 | 1.78 | 0.39 | 0.658 | O 97% |
| 149 | 14.30 to 14.49 | 1.90 | 0.31 | 0.654 | O 98% |
| 150 | 14.41 to 14.62 | 1.82 | 0.47 | 0.651 | O 98% |
| 151 | 14.61 to 14.76 | 2.31 | 0.05 | 0.644 | O 99% |
| 152 | 14.78 to 14.92 | 2.22 | 0.05 | 0.638 | O 99% |
| 153 | 15.03 to 15.13 | 2.34 | 0.02 | 0.630 | O 99% |
| 154 | 15.15 to 15.30 | 2.29 | 0.02 | 0.624 | O 99% |
| 155 | 15.43 to 15.70 | 2.32 | 0.04 | 0.612 | O 98% |
| 156 | 16.65 to 16.79 | 2.00 | 0.01 | 0.569 | O 98% |
| 157 | 17.67 to 17.91 | 0.62 | 0.01 | 0.529 | O 85% |
| 158 | 17.97 to 18.29 | 0.66 | 0.14 | 0.516 | O 85% |
| 159 | 18.30 to 18.45 | 0.98 | 0.55 | 0.510 | O 90% |
| 160 | 18.38 to 18.59 | 1.93 | 0.62 | 0.506 | O 91% |
| 161 | 18.50 to 18.77 | 0.94 | 0.54 | 0.500 | O 89% |
| 162 | 18.89 to 19.10 | 1.36 | 0.84 | 0.488 | O 94% |
| 163 | 18.98 to 19.15 | 1.83 | 0.84 | 0.485 | O 95% |
| 164 | 19.23 to 19.46 | 2.59 | 0.20 | 0.476 | O 94% |
| 165 | 19.38 to 19.52 | 0.93 | 0.47 | 0.472 | O 92% |
| 166 | 19.47 to 19.63 | 2.33 | 0.44 | 0.469 | O 95% |
| 167 | 19.56 to 19.74 | 2.64 | 0.05 | 0.465 | O 96% |
| 168 | 19.77 to 19.89 | 2.58 | 0.08 | 0.460 | O 96% |
| 169 | 19.80 to 19.93 | 2.54 | 0.10 | 0.458 | O 97% |
| 170 | 19.98 to 20.15 | 1.03 | 0.14 | 0.451 | O 92% |
| 171 | 20.16 to 20.28 | 2.09 | 0.23 | 0.446 | O 95% |
| 172 | 20.23 to 20.42 | 1.36 | 0.37 | 0.443 | O 94% |
| 173 | 20.38 to 20.55 | 1.67 | 0.47 | 0.439 | O 95% |
| 174 | 20.46 to 20.62 | 1.03 | 0.38 | 0.436 | O 95% |
| 175 | 20.57 to 20.85 | 0.71 | 0.11 | 0.430 | O 93% |
| 176 | 20.92 to 21.08 | 1.13 | 0.64 | 0.421 | O 94% |
| 177 | 21.02 to 21.16 | 0.90 | 0.40 | 0.418 | O 93% |
| 178 | 21.08 to 21.49 | 1.43 | 0.72 | 0.414 | O 96% |
| 179 | 21.57 to 22.52 | 2.19 | 0.01 | 0.390 | O 99% |
| 180 | 22.36 to 23.13 | 2.14 | 0.01 | 0.369 | O 99% |

#### Expansion to first order

Warming at a fixed cell builds up a thermal pressure, positive in compression, whose slope with temperature is Σ c·γᵢ/V over the modes, where c is a mode's heat capacity. Letting the cell yield turns that into α = S·Σ c·γ/V. At 300 K, Cv = 2.3936 k per atom and V = 12.698 Å³ per atom, so Cv/V = 2.6025 MPa/K.

| Direction | γ, weighted by heat capacity | Thermal pressure's slope (MPa/K) | α (10⁻⁶/K) |
| --- | --- | --- | --- |
| xx | 1.147 | 2.986 | 4.01 |
| yy | 1.600 | 4.164 | 13.67 |
| zz | 1.191 | 3.099 | 5.01 |
| yz | −0.102 | −0.265 | −2.26 |
| xz | −0.153 | −0.399 | −9.62 |
| xy | 0.127 | 0.329 | 0.51 |

The first three add up to a volume coefficient of 22.7×10⁻⁶/K, and the shears are engineering strains. The tensor's principal values are −0.3, 9.1, 13.9×10⁻⁶/K. Zero-point motion alone swells the static cell by 0.60% in volume. The heat capacity at constant pressure adds T·V·α·C·α, which is 0.0246 k per atom at 300 K.

| T (K) | γ = αBV/Cv | α along a (10⁻⁶/K) | along b | along c | α volume | Volume over the static one (%) | Cp (J/(K mol of atoms)) |
| --- | --- | --- | --- | --- | --- | --- | --- |
| 30 | 2.159 | −0.17 | 2.92 | −0.42 | 3.15 | 0.605 | 1.664 |
| 40 | 1.964 | 0.17 | 3.97 | −0.74 | 4.71 | 0.609 | 2.735 |
| 50 | 1.856 | 0.50 | 4.83 | −0.88 | 6.21 | 0.614 | 3.815 |
| 75 | 1.662 | 1.14 | 6.44 | −0.95 | 9.33 | 0.634 | 6.406 |
| 100 | 1.527 | 1.62 | 7.63 | −0.85 | 11.84 | 0.660 | 8.861 |
| 125 | 1.441 | 2.02 | 8.59 | −0.65 | 14.01 | 0.693 | 11.119 |
| 150 | 1.388 | 2.39 | 9.39 | −0.40 | 15.91 | 0.730 | 13.114 |
| 200 | 1.335 | 3.05 | 10.59 | 0.15 | 18.95 | 0.818 | 16.278 |
| 250 | 1.311 | 3.59 | 11.43 | 0.64 | 21.13 | 0.918 | 18.520 |
| 300 | 1.299 | 4.01 | 12.01 | 1.05 | 22.69 | 1.028 | 20.106 |
| 350 | 1.292 | 4.33 | 12.43 | 1.36 | 23.80 | 1.144 | 21.248 |
| 400 | 1.288 | 4.57 | 12.73 | 1.59 | 24.61 | 1.266 | 22.090 |
| 450 | 1.286 | 4.75 | 12.95 | 1.78 | 25.22 | 1.390 | 22.728 |
| 500 | 1.284 | 4.89 | 13.12 | 1.92 | 25.68 | 1.518 | 23.223 |
| 600 | 1.281 | 5.09 | 13.36 | 2.12 | 26.31 | 1.778 | 23.938 |
| 700 | 1.280 | 5.22 | 13.51 | 2.25 | 26.71 | 2.043 | 24.430 |
| 800 | 1.279 | 5.31 | 13.61 | 2.34 | 26.98 | 2.312 | 24.794 |
| 900 | 1.278 | 5.37 | 13.68 | 2.40 | 27.17 | 2.582 | 25.080 |
| 1000 | 1.278 | 5.42 | 13.73 | 2.45 | 27.31 | 2.855 | 25.315 |

Under 30 K the mesh is too coarse for the few modes that count.

#### The quasi-harmonic approximation over volume

At each of these volumes the cell's shape and the atoms were relaxed in the static potential, and the phonons were calculated again. Energies are in meV per atom, the static one being measured from the static minimum.

| Change (%) | Volume (Å³/atom) | Static energy | Static pressure (GPa) | Lowest mode (THz) | Mean (THz) | Phonons' free energy at 0 K | 300 K | 600 K | 900 K | In the fit |
| --- | --- | --- | --- | --- | --- | --- | --- | --- | --- | --- |
| −3.5 | 12.254 | 7.84 | 5.879 | 0.14i | 10.094 | 62.62 | 31.19 | −60.94 | −190.34 | yes |
| −2.0 | 12.444 | 2.47 | 3.190 | 0.25 | 9.910 | 61.48 | 29.37 | −64.03 | −194.82 | yes |
| −1.0 | 12.571 | 0.60 | 1.541 | 0.17 | 9.792 | 60.75 | 28.17 | −66.08 | −197.78 | yes |
| 0.0 | 12.698 | 0.00 | 0.000 | 0.25i | 9.676 | 60.03 | 27.00 | −68.07 | −200.66 | yes |
| 1.0 | 12.825 | 0.58 | −1.442 | 0.39i | 9.563 | 59.32 | 25.77 | −70.20 | −203.74 | yes |
| 2.0 | 12.952 | 2.26 | −2.778 | 0.57i | 9.451 | 58.63 | 24.61 | −72.15 | −206.53 | no |
| 3.5 | 13.143 | 6.66 | −4.587 | 0.24i | 9.300 | 57.69 | 23.01 | −74.98 | −210.70 | no |
| 5.0 | 13.333 | 13.09 | −6.202 | 0.29 | 9.155 | 56.79 | 21.62 | −77.38 | −214.19 | no |
| 7.0 | 13.587 | 24.45 | −8.082 | 0.27 | 8.969 | 55.64 | 19.61 | −80.91 | −219.34 | no |
| 9.5 | 13.905 | 42.47 | −10.033 | 0.27 | 8.746 | 54.26 | 16.96 | −85.66 | −226.31 | no |

Modes that are imaginary or under 0.1 THz are left out of the sums, and take their entropy with them. So the fit uses the longest run of volumes round the static one in which a real lowest mode keeps a third of its frequency, the share that is left out changes by under 0.05%, the cell relaxed, and the results lie on smooth curves.

The static energy is fitted by a third-order Birch–Murnaghan curve, which gives the calculated pressures within 0.01 GPa, and the phonons' free energy by a parabola, which misses it at 300 K by at most 0.020 meV per atom. Their sum F is least at the equilibrium volume. There B = V·∂²F/∂V², α = (∂s/∂V)/B with s the entropy, and Cp = Cv + T·V·B·α².

| T (K) | Volume (Å³/atom) | B (GPa) | α volume (10⁻⁶/K) | The same to first order | Cp (J/(K mol of atoms)) |
| --- | --- | --- | --- | --- | --- |
| 0 | 12.7750 | 146.4 | 0.0 | 0.0 | 0.000 |
| 50 | 12.7767 | 146.0 | 6.3 | 6.2 | 3.864 |
| 75 | 12.7793 | 145.7 | 9.4 | 9.3 | 6.463 |
| 100 | 12.7827 | 145.3 | 12.0 | 11.8 | 8.926 |
| 125 | 12.7870 | 144.8 | 14.2 | 14.0 | 11.192 |
| 150 | 12.7919 | 144.4 | 16.2 | 15.9 | 13.192 |
| 200 | 12.8033 | 143.3 | 19.4 | 18.9 | 16.359 |
| 250 | 12.8166 | 142.2 | 21.8 | 21.1 | 18.596 |

By 300 K the least free energy has left the volumes in the fit, and no value is given.

#### Error bars

The first-order calculation was repeated with a supercell of 1440 atoms, a mesh of 6×4×4 and strains of ±1.0%. Its lowest mode is 0.32 THz. At 300 K the two runs give the following.

| Run | α along a (10⁻⁶/K) | along b | along c | α volume | γ = αBV/Cv | Static B (GPa) | Cp (J/(K mol of atoms)) | Entropy (J/(K mol of atoms)) |
| --- | --- | --- | --- | --- | --- | --- | --- | --- |
| Main | 4.01 | 12.01 | 1.05 | 22.69 | 1.30 | 149.03 | 20.11 | 22.30 |
| Repeated | 3.46 | 11.69 | 1.91 | 22.87 | 1.31 | 148.96 | 20.11 | 22.32 |

The route over volume ends at 250 K, so the two theories' difference there is carried to 300 K in proportion to the temperature.

| Value | Source | Arithmetic | Change |
| --- | --- | --- | --- |
| Volume expansion, first order (10⁻⁶/K) | supercell, mesh and strain | 22.87 − 22.69 | 0.18 |
| Volume expansion, first order (10⁻⁶/K) | the two theories | (21.85 − 21.13) × 300/250 | 0.86 |
| Grüneisen parameter, αBV/Cv | supercell, mesh and strain | 1.31 − 1.30 | 0.01 |
| Grüneisen parameter, αBV/Cv | the two theories | 0.86 × 0.0573, which is BV/Cv in 10⁶ K | 0.05 |
| Cp (J/(K mol of atoms)) | supercell, mesh and strain | 20.11 − 20.11 | 0.00 |
| Cp (J/(K mol of atoms)) | the expansion's bar | 2 × 0.88/23.38 × 0.20, which is Cp − Cv; 23.38 is the sum of the principal expansions without their signs | 0.02 |
| Vibrational entropy (J/(K mol of atoms)) | supercell, mesh and strain | 22.32 − 22.30 | 0.02 |
| Static bulk modulus (GPa) | supercell, mesh and strain | 148.96 − 149.03 | −0.07 |

A value's bar is the root of the sum of the squares of its changes, and at least one in the last place that is printed.

### The polymorph's values

| At 300 K | Value | Error bar | The bar covers | Spread among orderings |
| --- | --- | --- | --- | --- |
| Volume expansion, first order (10⁻⁶/K) | 23.5 | ±1.5 | supercell, mesh and strain; the two theories | 1.7 |
| Grüneisen parameter, αBV/Cv | 1.36 | ±0.08 | supercell, mesh and strain; the two theories | 0.10 |
| Cp (J/(K mol of atoms)) | 20.15 | ±0.03 | supercell, mesh and strain; the expansion's bar | 0.04 |
| Vibrational entropy (J/(K mol of atoms)) | 22.17 | ±0.01 | supercell, mesh and strain | 0.08 |
| Static bulk modulus (GPa) | 150.8 | ±0.1 | supercell, mesh and strain | 0.8 |
| Cp (J/(g K)) | 0.350 | ±0.001 | supercell, mesh and strain; the expansion's bar | 0.001 |
| Debye temperature of the hot limit, from the mean square frequency (K) | 692 | not calculated | nothing | 0 |

The linear expansion of ordering F2-1 at 300 K, to first order and in 10⁻⁶/K, is:

| Run | Along a | Along b | Along c | Least principal value | Middle | Greatest |
| --- | --- | --- | --- | --- | --- | --- |
| Main | 10.9 | 16.1 | −0.7 | −2.7 | 10.9 | 16.6 |
| Repeated with other settings | 11.0 | 16.9 | −2.1 | −4.4 | 11.4 | 17.2 |

As a test, six supercells were drawn from the harmonic phonons' own distribution of displacements, with zero-point motion. This is the rms force that the harmonic constants miss in them, as a share of the whole, at the first of 100, 300 and 600 K where it passes 40%. The test's supercell is smaller than the phonons', and has harmonic constants of its own. A large share need not shift an element's mean frequency much.

| T (K) | All atoms of ordering F2-1 | O | Sr | Mo | Ba | Pb |
| --- | --- | --- | --- | --- | --- | --- |
| 100 | 17% | 14% | 22% | 17% | 16% | 40% |
| 600 | 47% | 45% | 40% | 27% | 30% | 85% |

| T (K) | All atoms of ordering F2-20 | O | Sr | Mo | Ba | Pb |
| --- | --- | --- | --- | --- | --- | --- |
| 300 | 21% | 20% | 26% | 20% | 19% | 44% |

| T (K) | All atoms of ordering F2-219 | Ba | Mo | O | Pb | Sr |
| --- | --- | --- | --- | --- | --- | --- |
| 100 | 17% | 17% | 18% | 15% | 49% | 21% |
| 600 | 51% | 31% | 26% | 49% | 89% | 39% |

Each error bar is the weighted mean of the orderings' own. No bar covers anharmonicity beyond the quasi-harmonic level or the functional's error. The potential has no spins, so magnetic order, its heat capacity and its coupling to the lattice are left out. With the force constants interpolated between the supercell's own wave vectors, ordering F2-219 has imaginary modes down to 0.51i THz, which are left out of any sum that meets them. At q = (0, 1/2, 1/2) in the conventional cell's reciprocal axes, interpolation gives 0.51i THz, and a supercell that holds that wave vector gives 0.48i THz. So the structure may distort when cold, and values that hang on the lowest modes are unsure. In ordering F2-1 47% of the rms force at 600 K isn't harmonic, so its values at that temperature and above are rough. For Pb in ordering F2-1 40% of the rms force isn't harmonic at 100 K, so that element's motion is rough from there. For Pb in ordering F2-20 44% of the rms force isn't harmonic at 300 K, so that element's motion is rough from there. In ordering F2-219 51% of the rms force at 600 K isn't harmonic, so its values at that temperature and above are rough. For Pb in ordering F2-219 49% of the rms force isn't harmonic at 100 K, so that element's motion is rough from there. No separate long-range electric term is added to the phonons, so the splitting of longitudinal from transverse optical modes is missing at Γ and rough near it. Values above room temperature assume that the phase survives. The electrons' heat capacity is left out.

## Inelastic neutron scattering of polymorph F2

The phonons here are calculated in the learned interatomic potential that was used for the structure search.

A neutron that creates a phonon loses that phonon's energy, so the scattering at each momentum transfer Q maps the spectrum. For one mode of angular frequency ω and eigenvector e, the strength is |Σ b·exp(−Q·U·Q/2)·(Q·e)/√m|²·(n + 1)·ħ/(2ω). Σ runs over the primitive cell's N atoms, b is the natural element's coherent scattering length in pymatgen's table, U the atom's mean square displacement, m its mass and n the mode's occupation. The dynamical matrix is taken at Q with the atoms' positions in its phases, so e already holds the phase factor through which the atoms interfere. S(Q, E) is the sum of the strengths in an energy bin, averaged over the directions of Q, and divided by N and by the bin's width. Modes under 0.1 THz are left out.

Polymorph F2 is an ensemble of orderings. This covers ordering F2-1 (P-1, 30 atoms), ordering F2-20 (P1, 60 atoms) and ordering F2-219 (P1, 60 atoms), which stand for 60%, 33% and 6% of its weight at 300 K, each for itself and for any uncalculated orderings that are assigned to it.

### Ordering F2-1

The phonons are the learned potential's, from a supercell of 3510 atoms. In each of 40 shells of Q, 0.25 1/Å thick, 100 vectors were drawn at random. The table gives S(Q, E) in thousandths of fm² per meV and atom, averaged over ranges of Q in 1/Å. Empty rows are skipped. Below the optical modes the scattering comes from few of the vectors, and is the least sure. Warming fills the low modes, but its thermal factor also weakens every one-phonon line, so the warm spectrum can lie under the cold one at high energies.

| Energy (meV) | 20 K, Q 0 to 2 | 20 K, Q 2 to 4 | 20 K, Q 4 to 6 | 20 K, Q 6 to 8 | 20 K, Q 8 to 10 | 300 K, Q 2 to 10 |
| --- | --- | --- | --- | --- | --- | --- |
| 0.0 to 2.5 | 0.1 | 0.2 | 2.7 | 11.8 | 21.6 | 68.5 |
| 2.5 to 4.9 | 2.6 | 15.8 | 41.9 | 82.6 | 145.0 | 268.2 |
| 4.9 to 7.4 | 1.7 | 14.3 | 40.5 | 73.0 | 111.0 | 164.3 |
| 7.4 to 9.9 | 1.3 | 13.7 | 35.9 | 65.5 | 103.4 | 131.5 |
| 9.9 to 12.4 | 1.5 | 15.9 | 44.4 | 78.5 | 120.6 | 134.8 |
| 12.4 to 14.8 | 1.6 | 17.8 | 49.1 | 86.4 | 130.4 | 132.7 |
| 14.8 to 17.3 | 1.4 | 13.0 | 36.4 | 67.1 | 100.6 | 90.3 |
| 17.3 to 19.8 | 1.8 | 14.8 | 34.0 | 73.5 | 105.9 | 89.9 |
| 19.8 to 22.3 | 1.4 | 12.8 | 29.3 | 57.3 | 86.6 | 67.8 |
| 22.3 to 24.7 | 0.8 | 10.0 | 23.6 | 45.3 | 61.9 | 48.3 |
| 24.7 to 27.2 | 0.8 | 10.8 | 24.6 | 50.5 | 70.7 | 50.4 |
| 27.2 to 29.7 | 0.6 | 7.0 | 17.8 | 34.2 | 56.8 | 35.4 |
| 29.7 to 32.2 | 0.8 | 10.2 | 27.1 | 52.8 | 71.4 | 46.2 |
| 32.2 to 34.6 | 1.5 | 13.8 | 35.6 | 67.6 | 98.9 | 59.6 |
| 34.6 to 37.1 | 1.2 | 12.4 | 31.8 | 61.3 | 88.8 | 52.4 |
| 37.1 to 39.6 | 1.6 | 13.0 | 32.8 | 61.8 | 91.4 | 51.9 |
| 39.6 to 42.0 | 1.3 | 11.1 | 28.9 | 54.3 | 75.1 | 43.6 |
| 42.0 to 44.5 | 1.8 | 14.3 | 38.3 | 65.1 | 99.9 | 54.6 |
| 44.5 to 47.0 | 1.4 | 10.8 | 26.9 | 48.7 | 73.2 | 39.5 |
| 47.0 to 49.5 | 1.0 | 7.4 | 20.2 | 32.2 | 48.6 | 26.3 |
| 49.5 to 51.9 | 2.2 | 11.9 | 29.9 | 55.0 | 83.6 | 43.1 |
| 51.9 to 54.4 | 2.7 | 14.5 | 35.3 | 64.4 | 91.4 | 49.0 |
| 54.4 to 56.9 | 2.4 | 10.8 | 29.4 | 53.3 | 83.5 | 41.5 |
| 56.9 to 59.4 | 1.6 | 7.8 | 22.0 | 35.7 | 60.5 | 29.4 |
| 59.4 to 61.8 | 1.3 | 7.2 | 17.5 | 31.0 | 47.6 | 24.1 |
| 61.8 to 64.3 | 0.4 | 2.2 | 4.9 | 8.3 | 13.3 | 6.7 |
| 64.3 to 66.8 | 0.6 | 2.7 | 7.4 | 12.4 | 18.3 | 9.5 |
| 71.7 to 74.2 | 0.0 | 0.4 | 0.9 | 1.0 | 1.5 | 0.9 |
| 74.2 to 76.7 | 0.2 | 3.4 | 9.5 | 14.8 | 22.3 | 11.4 |
| 76.7 to 79.2 | 0.9 | 4.6 | 12.6 | 18.8 | 29.6 | 14.9 |
| 79.2 to 81.6 | 0.7 | 4.2 | 10.7 | 19.9 | 32.9 | 15.4 |
| 81.6 to 84.1 | 1.1 | 5.6 | 15.1 | 29.1 | 42.2 | 20.9 |
| 84.1 to 86.6 | 0.6 | 2.6 | 6.9 | 14.9 | 21.5 | 10.3 |
| 86.6 to 89.0 | 0.4 | 2.4 | 6.7 | 10.0 | 16.0 | 7.8 |
| 89.0 to 91.5 | 0.1 | 0.7 | 2.5 | 3.4 | 5.1 | 2.6 |
| 91.5 to 94.0 | 0.2 | 0.9 | 1.9 | 4.6 | 8.4 | 3.6 |
| 94.0 to 96.5 | 0.0 | 0.2 | 0.3 | 1.4 | 1.3 | 0.7 |

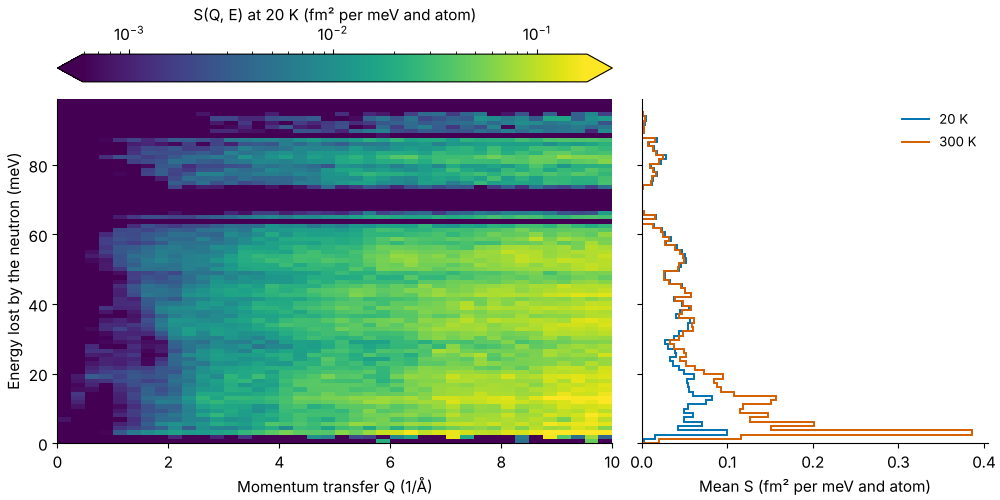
The coherent one-phonon scattering by a powder of ordering F2-1 at 20 K (left, on a logarithmic scale), and its mean over Q from 2 to 10 1/Å at two temperatures (right). The speckle comes from sampling 100 vectors in each shell of Q.

These are the peaks of the mean spectrum at 20 K. A peak is a bin, 1.24 meV wide, that stands over three combined standard errors above the dip between it and any higher one. The search starts after the first bin that lies wholly above 0.1 THz, and at most the ten highest are listed.

| Energy (meV) | THz | S (fm² per meV and atom) | Standard error of S over ten batches of directions |
| --- | --- | --- | --- |
| 3.1 | 0.75 | 0.1001 | ±0.0051 |
| 5.6 | 1.35 | 0.0700 | ±0.0017 |
| 8.0 | 1.94 | 0.0600 | ±0.0013 |
| 13.0 | 3.14 | 0.0820 | ±0.0018 |
| 19.2 | 4.64 | 0.0613 | ±0.0017 |
| 25.4 | 6.13 | 0.0398 | ±0.0015 |
| 35.2 | 8.52 | 0.0568 | ±0.0024 |
| 39.0 | 9.42 | 0.0550 | ±0.0010 |
| 42.7 | 10.32 | 0.0578 | ±0.0010 |
| 52.6 | 12.71 | 0.0523 | ±0.0013 |

### Ordering F2-20

The phonons are the learned potential's, from a supercell of 3180 atoms. In each of 40 shells of Q, 0.25 1/Å thick, 100 vectors were drawn at random. The table gives S(Q, E) in thousandths of fm² per meV and atom, averaged over ranges of Q in 1/Å. Empty rows are skipped. Below the optical modes the scattering comes from few of the vectors, and is the least sure. Warming fills the low modes, but its thermal factor also weakens every one-phonon line, so the warm spectrum can lie under the cold one at high energies.

| Energy (meV) | 20 K, Q 0 to 2 | 20 K, Q 2 to 4 | 20 K, Q 4 to 6 | 20 K, Q 6 to 8 | 20 K, Q 8 to 10 | 300 K, Q 2 to 10 |
| --- | --- | --- | --- | --- | --- | --- |
| 0.0 to 2.5 | 0.1 | 2.4 | 3.6 | 3.0 | 4.8 | 27.0 |
| 2.5 to 4.9 | 0.9 | 8.5 | 30.6 | 46.6 | 54.5 | 142.2 |
| 4.9 to 7.4 | 1.9 | 17.2 | 48.7 | 87.7 | 131.5 | 215.5 |
| 7.4 to 9.9 | 1.3 | 13.1 | 34.3 | 64.8 | 96.1 | 130.9 |
| 9.9 to 12.4 | 1.6 | 17.8 | 44.6 | 82.3 | 122.5 | 142.5 |
| 12.4 to 14.8 | 1.6 | 17.1 | 44.9 | 84.0 | 123.5 | 126.7 |
| 14.8 to 17.3 | 1.4 | 14.4 | 35.5 | 65.6 | 101.1 | 92.1 |
| 17.3 to 19.8 | 1.7 | 16.6 | 38.5 | 74.0 | 108.0 | 94.1 |
| 19.8 to 22.3 | 1.2 | 11.8 | 27.2 | 58.7 | 86.6 | 67.9 |
| 22.3 to 24.7 | 0.8 | 9.9 | 25.3 | 50.2 | 68.6 | 53.4 |
| 24.7 to 27.2 | 0.8 | 9.7 | 24.3 | 47.0 | 66.8 | 48.1 |
| 27.2 to 29.7 | 0.7 | 7.6 | 18.7 | 38.1 | 53.8 | 36.5 |
| 29.7 to 32.2 | 0.8 | 11.0 | 28.3 | 51.6 | 72.6 | 47.5 |
| 32.2 to 34.6 | 1.3 | 13.5 | 34.7 | 58.2 | 94.6 | 56.2 |
| 34.6 to 37.1 | 1.3 | 12.8 | 32.1 | 57.8 | 90.7 | 52.5 |
| 37.1 to 39.6 | 1.4 | 12.4 | 30.5 | 54.6 | 83.2 | 48.0 |
| 39.6 to 42.1 | 1.4 | 12.4 | 30.5 | 57.8 | 84.9 | 48.1 |
| 42.1 to 44.5 | 1.8 | 13.6 | 35.9 | 68.5 | 98.7 | 55.0 |
| 44.5 to 47.0 | 1.5 | 10.7 | 28.8 | 53.5 | 78.7 | 42.7 |
| 47.0 to 49.5 | 1.1 | 7.7 | 19.8 | 33.7 | 51.3 | 27.3 |
| 49.5 to 52.0 | 2.2 | 11.8 | 32.2 | 54.6 | 82.2 | 43.7 |
| 52.0 to 54.4 | 2.8 | 13.3 | 36.5 | 64.1 | 101.3 | 51.3 |
| 54.4 to 56.9 | 2.1 | 10.6 | 26.5 | 51.0 | 77.3 | 39.0 |
| 56.9 to 59.4 | 1.7 | 8.8 | 22.1 | 40.5 | 61.0 | 31.2 |
| 59.4 to 61.8 | 1.0 | 5.7 | 14.6 | 25.0 | 39.3 | 19.9 |
| 61.8 to 64.3 | 0.7 | 3.9 | 10.0 | 17.0 | 26.9 | 13.5 |
| 64.3 to 66.8 | 0.4 | 1.7 | 4.7 | 7.5 | 14.0 | 6.5 |
| 66.8 to 69.3 | 0.0 | 0.1 | 0.1 | 0.3 | 0.4 | 0.2 |
| 71.7 to 74.2 | 0.0 | 0.4 | 0.9 | 1.4 | 2.5 | 1.2 |
| 74.2 to 76.7 | 0.4 | 4.6 | 10.9 | 18.9 | 28.5 | 14.4 |
| 76.7 to 79.2 | 0.7 | 4.4 | 11.4 | 20.6 | 29.2 | 14.9 |
| 79.2 to 81.6 | 0.5 | 3.1 | 8.1 | 14.1 | 23.0 | 11.0 |
| 81.6 to 84.1 | 1.3 | 6.0 | 16.9 | 30.8 | 45.3 | 22.6 |
| 84.1 to 86.6 | 0.6 | 2.6 | 8.1 | 13.2 | 19.8 | 9.8 |
| 86.6 to 89.1 | 0.5 | 2.4 | 6.0 | 10.6 | 16.7 | 7.9 |
| 89.1 to 91.5 | 0.1 | 0.8 | 2.0 | 3.5 | 5.7 | 2.7 |
| 91.5 to 94.0 | 0.2 | 0.6 | 2.2 | 4.7 | 6.1 | 3.1 |
| 94.0 to 96.5 | 0.0 | 0.1 | 0.4 | 0.7 | 1.2 | 0.5 |

These are the peaks of the mean spectrum at 20 K. A peak is a bin, 1.24 meV wide, that stands over three combined standard errors above the dip between it and any higher one. The search starts after the first bin that lies wholly above 0.1 THz, and at most the ten highest are listed.

| Energy (meV) | THz | S (fm² per meV and atom) | Standard error of S over ten batches of directions |
| --- | --- | --- | --- |
| 5.6 | 1.35 | 0.0741 | ±0.0014 |
| 13.0 | 3.14 | 0.0749 | ±0.0013 |
| 19.2 | 4.64 | 0.0633 | ±0.0023 |
| 34.0 | 8.22 | 0.0548 | ±0.0012 |
| 40.2 | 9.72 | 0.0487 | ±0.0007 |
| 43.9 | 10.62 | 0.0575 | ±0.0015 |
| 52.6 | 12.71 | 0.0556 | ±0.0009 |
| 58.8 | 14.21 | 0.0346 | ±0.0005 |
| 76.1 | 18.39 | 0.0199 | ±0.0007 |
| 82.3 | 19.89 | 0.0263 | ±0.0006 |

### Ordering F2-219

The phonons are the learned potential's, from a supercell of 3180 atoms. In each of 40 shells of Q, 0.25 1/Å thick, 100 vectors were drawn at random. The table gives S(Q, E) in thousandths of fm² per meV and atom, averaged over ranges of Q in 1/Å. Empty rows are skipped. Below the optical modes the scattering comes from few of the vectors, and is the least sure. Warming fills the low modes, but its thermal factor also weakens every one-phonon line, so the warm spectrum can lie under the cold one at high energies.

| Energy (meV) | 20 K, Q 0 to 2 | 20 K, Q 2 to 4 | 20 K, Q 4 to 6 | 20 K, Q 6 to 8 | 20 K, Q 8 to 10 | 300 K, Q 2 to 10 |
| --- | --- | --- | --- | --- | --- | --- |
| 0.0 to 2.5 | 0.7 | 6.9 | 11.4 | 24.0 | 36.0 | 108.4 |
| 2.5 to 5.0 | 2.1 | 15.3 | 48.0 | 77.6 | 99.1 | 215.5 |
| 5.0 to 7.5 | 2.0 | 17.4 | 49.5 | 90.3 | 128.4 | 194.5 |
| 7.5 to 9.9 | 1.1 | 13.5 | 33.5 | 64.0 | 96.8 | 126.3 |
| 9.9 to 12.4 | 1.6 | 17.4 | 44.9 | 82.3 | 123.5 | 138.0 |
| 12.4 to 14.9 | 1.7 | 17.3 | 45.3 | 85.1 | 128.1 | 125.6 |
| 14.9 to 17.4 | 1.5 | 14.4 | 35.9 | 67.8 | 99.8 | 89.9 |
| 17.4 to 19.9 | 1.8 | 17.3 | 38.9 | 74.1 | 111.5 | 93.3 |
| 19.9 to 22.4 | 1.2 | 11.8 | 27.4 | 56.9 | 82.6 | 64.0 |
| 22.4 to 24.9 | 0.8 | 9.4 | 25.8 | 51.2 | 69.5 | 52.2 |
| 24.9 to 27.4 | 0.8 | 9.6 | 23.7 | 46.4 | 63.6 | 45.3 |
| 27.4 to 29.8 | 0.6 | 7.4 | 18.3 | 33.7 | 51.6 | 32.9 |
| 29.8 to 32.3 | 0.8 | 11.0 | 27.6 | 49.6 | 73.1 | 45.1 |
| 32.3 to 34.8 | 1.4 | 13.9 | 36.0 | 62.7 | 98.7 | 57.0 |
| 34.8 to 37.3 | 1.3 | 12.9 | 31.7 | 57.6 | 85.9 | 49.7 |
| 37.3 to 39.8 | 1.4 | 12.8 | 30.8 | 55.6 | 87.2 | 47.8 |
| 39.8 to 42.3 | 1.3 | 10.6 | 27.5 | 52.8 | 77.4 | 42.3 |
| 42.3 to 44.8 | 1.9 | 14.6 | 38.1 | 71.4 | 102.1 | 55.7 |
| 44.8 to 47.2 | 1.4 | 9.6 | 25.6 | 47.8 | 68.9 | 36.7 |
| 47.2 to 49.7 | 1.4 | 8.9 | 23.4 | 38.7 | 61.3 | 31.2 |
| 49.7 to 52.2 | 2.4 | 12.5 | 35.3 | 60.1 | 89.5 | 46.1 |
| 52.2 to 54.7 | 2.7 | 13.0 | 33.3 | 60.8 | 95.2 | 46.9 |
| 54.7 to 57.2 | 2.0 | 9.6 | 23.9 | 48.1 | 69.2 | 34.7 |
| 57.2 to 59.7 | 1.5 | 8.2 | 21.1 | 36.6 | 57.6 | 28.6 |
| 59.7 to 62.2 | 0.9 | 4.8 | 12.6 | 20.2 | 33.1 | 16.3 |
| 62.2 to 64.7 | 0.8 | 4.1 | 10.7 | 17.7 | 30.4 | 14.5 |
| 64.7 to 67.1 | 0.0 | 0.1 | 0.2 | 0.6 | 0.7 | 0.4 |
| 67.1 to 69.6 | 0.2 | 1.2 | 3.4 | 5.8 | 9.0 | 4.4 |
| 72.1 to 74.6 | 0.1 | 1.3 | 3.2 | 5.2 | 7.9 | 3.9 |
| 74.6 to 77.1 | 0.4 | 4.1 | 10.0 | 16.9 | 25.9 | 12.8 |
| 77.1 to 79.6 | 0.5 | 2.8 | 7.2 | 13.6 | 19.4 | 9.7 |
| 79.6 to 82.1 | 0.9 | 5.2 | 13.6 | 24.8 | 37.5 | 18.2 |
| 82.1 to 84.6 | 1.0 | 4.4 | 12.6 | 22.6 | 33.1 | 16.2 |
| 84.6 to 87.0 | 0.7 | 3.5 | 9.3 | 15.8 | 24.7 | 11.7 |
| 87.0 to 89.5 | 0.4 | 1.9 | 5.6 | 9.8 | 14.3 | 7.0 |
| 89.5 to 92.0 | 0.1 | 0.8 | 2.1 | 3.6 | 5.9 | 2.8 |
| 92.0 to 94.5 | 0.2 | 0.6 | 2.2 | 4.6 | 5.9 | 2.9 |
| 94.5 to 97.0 | 0.0 | 0.1 | 0.4 | 0.6 | 1.2 | 0.5 |

These are the peaks of the mean spectrum at 20 K. A peak is a bin, 1.24 meV wide, that stands over three combined standard errors above the dip between it and any higher one. The search starts after the first bin that lies wholly above 0.1 THz, and at most the ten highest are listed.

| Energy (meV) | THz | S (fm² per meV and atom) | Standard error of S over ten batches of directions |
| --- | --- | --- | --- |
| 6.8 | 1.65 | 0.0834 | ±0.0017 |
| 13.1 | 3.16 | 0.0804 | ±0.0011 |
| 18.0 | 4.36 | 0.0634 | ±0.0020 |
| 32.9 | 7.97 | 0.0557 | ±0.0009 |
| 42.9 | 10.37 | 0.0572 | ±0.0012 |
| 51.6 | 12.48 | 0.0546 | ±0.0009 |
| 62.8 | 15.18 | 0.0214 | ±0.0003 |
| 76.5 | 18.49 | 0.0185 | ±0.0007 |
| 81.4 | 19.69 | 0.0208 | ±0.0008 |
| 83.9 | 20.29 | 0.0201 | ±0.0005 |

### Limits

As a test, six supercells were drawn from the harmonic phonons' own distribution of displacements, with zero-point motion. This is the rms force that the harmonic constants miss in them, as a share of the whole, at the first of 100, 300 and 600 K where it passes 40%. The test's supercell is smaller than the phonons', and has harmonic constants of its own. A large share need not shift an element's mean frequency much.

| T (K) | All atoms of ordering F2-1 | O | Sr | Mo | Ba | Pb |
| --- | --- | --- | --- | --- | --- | --- |
| 100 | 17% | 14% | 22% | 17% | 16% | 40% |
| 600 | 47% | 45% | 40% | 27% | 30% | 85% |

| T (K) | All atoms of ordering F2-20 | O | Sr | Mo | Ba | Pb |
| --- | --- | --- | --- | --- | --- | --- |
| 300 | 21% | 20% | 26% | 20% | 19% | 44% |

| T (K) | All atoms of ordering F2-219 | Ba | Mo | O | Pb | Sr |
| --- | --- | --- | --- | --- | --- | --- |
| 100 | 17% | 17% | 18% | 15% | 49% | 21% |
| 600 | 51% | 31% | 26% | 49% | 89% | 39% |

The bars cover the sampling alone. Incoherent scattering, absorption, scattering by several phonons and the modes' widths are left out, as is which Q and E an instrument can reach. With the force constants interpolated between the supercell's own wave vectors, ordering F2-219 has imaginary modes down to 0.51i THz, which are left out of any sum that meets them. At q = (0, 1/2, 1/2) in the conventional cell's reciprocal axes, interpolation gives 0.51i THz, and a supercell that holds that wave vector gives 0.48i THz. So the structure may distort when cold, and values that hang on the lowest modes are unsure. In ordering F2-1 47% of the rms force at 600 K isn't harmonic, so its values at that temperature and above are rough. For Pb in ordering F2-1 40% of the rms force isn't harmonic at 100 K, so that element's motion is rough from there. For Pb in ordering F2-20 44% of the rms force isn't harmonic at 300 K, so that element's motion is rough from there. In ordering F2-219 51% of the rms force at 600 K isn't harmonic, so its values at that temperature and above are rough. For Pb in ordering F2-219 49% of the rms force isn't harmonic at 100 K, so that element's motion is rough from there. No separate long-range electric term is added to the phonons, so the splitting of longitudinal from transverse optical modes is missing at Γ and rough near it.

## Powder patterns and thermal motion of polymorph F2

DFT here is VASP in r²SCAN+rVV10.

The phonons here are calculated in the learned interatomic potential that was used for the structure search.

A powder pattern is how a laboratory would recognise the phase. The lines' places follow from the cell by Bragg's law, λ = 2d sin θ, and their strengths from the structure factor F = Σ f·exp(−2π² g·U·g)·exp(2πi g·r), summed over the atoms. Here g is the reciprocal vector of length 1/d, r an atom's place, U its tensor of mean square displacements, and f its scattering strength. For X-rays f starts at the atomic number and falls with sin θ/λ, and for neutrons it's a fixed length, which doesn't grow with the atomic number. Both come from standard tables for neutral, natural atoms. The wavelength is set to λ = 1.5406 Å (copper Kα₁) throughout.

Polymorph F2 is an ensemble of orderings. Patterns were simulated for ordering F2-1 (P-1, 30 atoms), ordering F2-20 (P1, 60 atoms) and ordering F2-219 (P1, 60 atoms), which stand for 60%, 33% and 6% of its weight at 300 K, each for itself and for any uncalculated orderings that are assigned to it. The drawn pattern is their sum with those weights. Each is a periodic ordering, so disorder within a crystal isn't included.

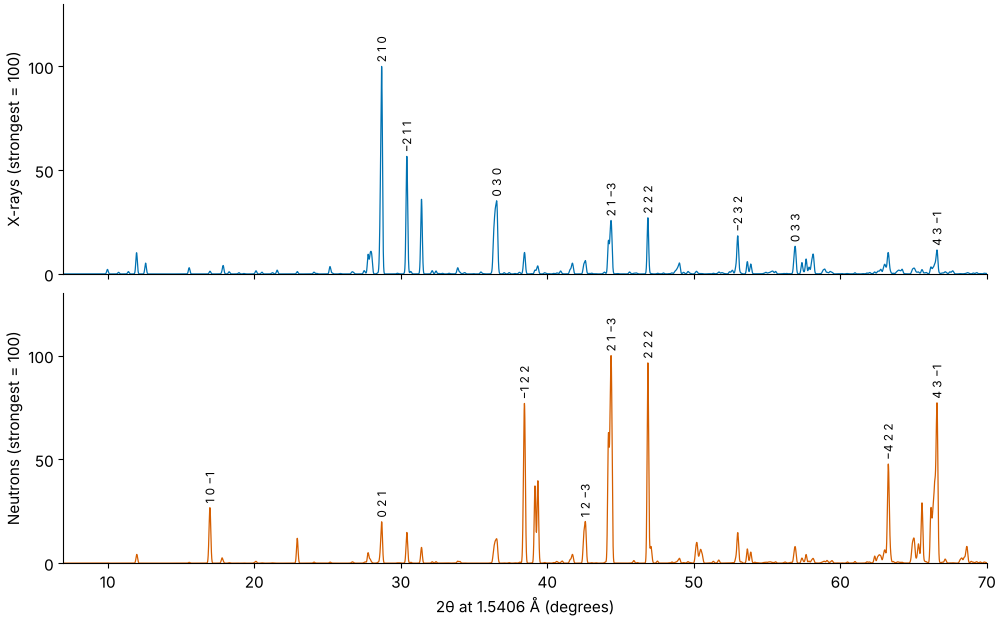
The calculated powder pattern of ordering F2-1, ordering F2-20 and ordering F2-219, added by their weights as separate crystallites, for X-rays (top) and neutrons (bottom). Lines are given a full width of 0.12°, and some strong peaks are labelled, in the conventional cell of ordering F2-1, by the reflection that adds the most at their top.

### Ordering F2-1

DFT's static cell, in P-1, has a = 7.013, b = 7.432 and c = 7.479 Å, with α = 98.9°, β = 92.1° and γ = 92.7°. The thermal strain comes from the learned potential's phonons in twelve strained cells. To first order it is the elastic compliance times Σ E·γ/V, where E is a mode's energy with its zero-point part, γ its Grüneisen tensor and V the volume. At 300 K that gives 0.44%, 0.61% and 0.10% along a, b and c. The cell then has a = 7.043, b = 7.478 and c = 7.486 Å, with α = 99.0°, β = 92.1° and γ = 92.7°, which is 1.1% larger in volume. The fractional coordinates are left as DFT's.

#### Thermal motion

An atom of mass m has U = Σ E·e·e*/(m·ω²), averaged over the mesh's wave vectors and summed over the branches, where E is a mode's energy with its zero-point part and e the atom's part of its eigenvector. These come from the learned potential's harmonic phonons, on a mesh of 8×8×8. A finite mesh misses a little of the longest waves' motion. At 300 K the distinct sites have the following, in Å², with B = 8π²U for the mean.

| Element and Wyckoff letter | x | y | z | Least U | Middle | Greatest | Mean U | B |
| --- | --- | --- | --- | --- | --- | --- | --- | --- |
| O i | 0.1567 | 0.7968 | 0.0455 | 0.0029 | 0.0062 | 0.0081 | 0.0058 | 0.45 |
| O i | 0.5009 | 0.7346 | 0.2294 | 0.0040 | 0.0057 | 0.0093 | 0.0063 | 0.50 |
| O i | 0.8058 | 0.5750 | 0.0753 | 0.0041 | 0.0056 | 0.0090 | 0.0062 | 0.49 |
| O i | 0.1619 | 0.5481 | 0.2946 | 0.0029 | 0.0070 | 0.0122 | 0.0074 | 0.58 |
| O d | 0.5000 | 0.0000 | 0.0000 | 0.0037 | 0.0066 | 0.0095 | 0.0066 | 0.52 |
| O i | 0.8197 | 0.8192 | 0.8228 | 0.0039 | 0.0070 | 0.0082 | 0.0064 | 0.50 |
| O i | 0.5055 | 0.1196 | 0.3778 | 0.0029 | 0.0059 | 0.0082 | 0.0057 | 0.45 |
| O i | 0.8399 | 0.0728 | 0.5780 | 0.0039 | 0.0056 | 0.0081 | 0.0059 | 0.46 |
| O i | 0.8378 | 0.3347 | 0.3373 | 0.0041 | 0.0080 | 0.0092 | 0.0071 | 0.56 |
| O h | 0.5000 | 0.5000 | 0.5000 | 0.0042 | 0.0077 | 0.0234 | 0.0118 | 0.93 |
| Sr i | 0.4897 | 0.6389 | 0.8464 | 0.0054 | 0.0081 | 0.0100 | 0.0079 | 0.62 |
| Mo i | 0.3367 | 0.7290 | 0.4394 | 0.0023 | 0.0032 | 0.0035 | 0.0030 | 0.24 |
| Mo i | 0.0002 | 0.6073 | 0.8937 | 0.0023 | 0.0031 | 0.0034 | 0.0029 | 0.23 |
| Mo i | 0.6654 | 0.0548 | 0.7817 | 0.0023 | 0.0030 | 0.0032 | 0.0028 | 0.22 |
| Ba i | 0.1672 | 0.0393 | 0.7985 | 0.0051 | 0.0052 | 0.0069 | 0.0057 | 0.45 |
| Pb i | 0.8420 | 0.6793 | 0.5059 | 0.0048 | 0.0112 | 0.0249 | 0.0136 | 1.08 |

| T (K) | Mean U of O | Mean U of Sr | Mean U of Mo | Mean U of Ba | Mean U of Pb |
| --- | --- | --- | --- | --- | --- |
| 0 | 0.0031 | 0.0018 | 0.0009 | 0.0012 | 0.0014 |
| 100 | 0.0037 | 0.0030 | 0.0013 | 0.0022 | 0.0047 |
| 200 | 0.0050 | 0.0054 | 0.0021 | 0.0039 | 0.0091 |
| 300 | 0.0067 | 0.0079 | 0.0029 | 0.0057 | 0.0136 |
| 400 | 0.0084 | 0.0104 | 0.0038 | 0.0076 | 0.0181 |
| 600 | 0.0122 | 0.0155 | 0.0056 | 0.0113 | 0.0271 |
| 900 | 0.0179 | 0.0232 | 0.0084 | 0.0169 | 0.0407 |

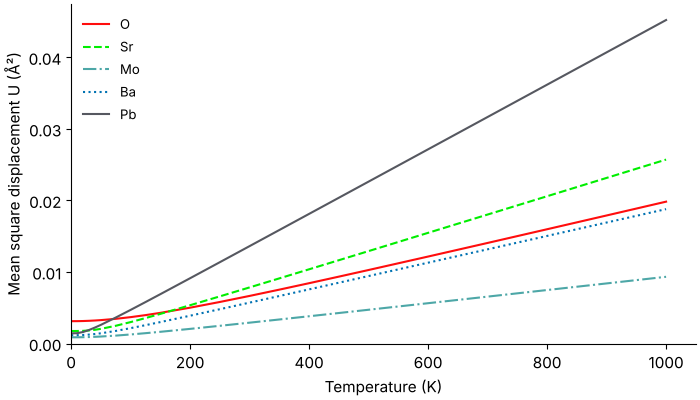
The harmonic mean square displacement along one direction in ordering F2-1, averaged over directions and over each element's atoms. What remains at 0 K is zero-point motion.

#### The strongest X-ray line, worked through

For −2 1 1, d = 2.9376 Å, so 2θ = 30.40° and sin θ/λ = 0.1702 per Å. Each element's sum is over its atoms in the calculated cell of 30, and holds their phases and thermal factors.

| Element | f (electrons) | Sum, real part | Imaginary part |
| --- | --- | --- | --- |
| O | 6.13 | 5.881 | 0.000 |
| Sr | 31.28 | −1.955 | 0.000 |
| Mo | 34.75 | −5.952 | 0.000 |
| Ba | 46.53 | −1.976 | 0.000 |
| Pb | 71.95 | −1.941 | 0.000 |

Adding f times each sum gives |F| = 463.5 electrons. The line's strength is |F|² times the number of equivalent reflections, 2, times the Lorentz and polarisation factor (1 + cos²2θ)/(sin²θ·cos θ) = 26.3. Neutrons have the same form without the factor 1 + cos²2θ.

#### Lines

From 2θ = 3.1° to 70°, 155 distinct reflections reach 1% of the strongest for X-rays or for neutrons. These are the 150 strongest. Reflections that overlap are listed apart.

| h k l | d (Å) | 2θ (°) | Equivalents | X-ray F (electrons) | X-ray strength (strongest = 100) | Neutron F (fm) | Neutron strength (strongest = 100) |
| --- | --- | --- | --- | --- | --- | --- | --- |
| 0 0 1 | 7.3856 | 11.97 | 2 | 81.6 | 21.3 | 6.8 | 2.0 |
| 0 1 0 | 7.3743 | 11.99 | 2 | 10.8 | 0.4 | 8.1 | 2.8 |
| 1 0 0 | 7.0282 | 12.58 | 2 | 64.2 | 11.9 | 0.1 | 0.0 |
| 0 1 −1 | 5.6909 | 15.56 | 2 | 47.4 | 4.2 | 3.9 | 0.4 |
| 1 −1 0 | 5.2306 | 16.94 | 2 | 14.7 | 0.3 | 27.1 | 15.9 |
| 1 0 −1 | 5.2107 | 17.00 | 2 | 15.0 | 0.4 | 26.8 | 15.4 |
| 1 0 1 | 4.9799 | 17.80 | 2 | 29.2 | 1.2 | 12.1 | 2.9 |
| 1 1 0 | 4.9558 | 17.88 | 2 | 79.6 | 9.0 | 6.2 | 0.8 |
| 0 1 1 | 4.8469 | 18.29 | 2 | 43.6 | 2.6 | 3.4 | 0.2 |
| 1 1 −1 | 4.4083 | 20.13 | 2 | 54.0 | 3.2 | 7.9 | 1.0 |
| −1 1 1 | 4.1176 | 21.56 | 2 | 65.4 | 4.1 | 0.6 | 0.0 |
| 1 1 1 | 3.8737 | 22.94 | 2 | 45.9 | 1.8 | 31.4 | 11.9 |
| 0 0 2 | 3.6928 | 24.08 | 2 | 49.8 | 1.9 | 7.5 | 0.6 |
| 0 1 −2 | 3.5348 | 25.17 | 2 | 104.0 | 7.5 | 7.9 | 0.6 |
| 2 0 0 | 3.5141 | 25.32 | 2 | 40.7 | 1.1 | 0.6 | 0.0 |
| 1 −2 0 | 3.3401 | 26.67 | 2 | 49.6 | 1.5 | 7.9 | 0.6 |
| 2 −1 0 | 3.2410 | 27.50 | 2 | 80.9 | 3.8 | 7.0 | 0.4 |
| 1 0 2 | 3.2096 | 27.77 | 2 | 160.9 | 14.6 | 24.4 | 5.0 |
| 1 2 0 | 3.1949 | 27.90 | 2 | 97.3 | 5.3 | 14.9 | 1.8 |
| 1 −2 1 | 3.1940 | 27.91 | 2 | 147.8 | 12.2 | 6.0 | 0.3 |
| 1 1 −2 | 3.1804 | 28.03 | 2 | 147.7 | 12.1 | 6.5 | 0.3 |
| 2 0 1 | 3.1188 | 28.60 | 2 | 274.4 | 39.9 | 22.7 | 4.1 |
| 1 2 −1 | 3.1179 | 28.61 | 2 | 88.5 | 4.1 | 7.8 | 0.5 |
| 0 1 2 | 3.1097 | 28.68 | 2 | 273.6 | 39.5 | 22.3 | 3.9 |
| 2 1 0 | 3.1078 | 28.70 | 2 | 335.2 | 59.2 | 31.4 | 7.7 |
| 0 2 1 | 3.1072 | 28.71 | 2 | 338.1 | 60.2 | 32.2 | 8.1 |
| −2 1 1 | 2.9376 | 30.40 | 2 | 463.5 | 100.0 | 47.8 | 16.0 |
| −1 2 1 | 2.9122 | 30.68 | 2 | 74.5 | 2.5 | 6.0 | 0.2 |
| 0 2 −2 | 2.8454 | 31.41 | 2 | 374.9 | 61.0 | 34.5 | 7.9 |
| 1 1 2 | 2.7817 | 32.15 | 2 | 82.8 | 2.8 | 10.7 | 0.7 |
| 2 1 1 | 2.7607 | 32.40 | 2 | 85.3 | 2.9 | 11.7 | 0.8 |
| 1 −2 2 | 2.6437 | 33.88 | 2 | 133.9 | 6.6 | 14.6 | 1.2 |
| 1 2 −2 | 2.6313 | 34.04 | 2 | 61.9 | 1.4 | 12.3 | 0.9 |
| 2 −2 1 | 2.5291 | 35.47 | 2 | 87.7 | 2.6 | 0.7 | 0.0 |
| 2 −1 2 | 2.4706 | 36.33 | 2 | 330.3 | 34.5 | 38.3 | 7.4 |
| 0 0 3 | 2.4619 | 36.47 | 2 | 331.5 | 34.5 | 37.8 | 7.2 |
| 0 3 0 | 2.4581 | 36.53 | 2 | 312.0 | 30.4 | 35.4 | 6.2 |
| 2 2 −1 | 2.4543 | 36.58 | 2 | 308.5 | 29.6 | 33.5 | 5.6 |
| 0 3 −1 | 2.4522 | 36.62 | 2 | 111.5 | 3.9 | 14.0 | 1.0 |
| 0 2 2 | 2.4235 | 37.07 | 2 | 63.8 | 1.2 | 4.8 | 0.1 |
| −2 1 2 | 2.4026 | 37.40 | 2 | 66.2 | 1.3 | 8.3 | 0.3 |
| 1 −3 0 | 2.3603 | 38.09 | 2 | 70.1 | 1.4 | 2.8 | 0.0 |
| 1 −3 1 | 2.3438 | 38.37 | 2 | 64.4 | 1.2 | 20.4 | 1.9 |
| 3 0 0 | 2.3427 | 38.39 | 2 | 166.8 | 7.8 | 100.2 | 45.7 |
| −1 2 2 | 2.3386 | 38.46 | 2 | 170.9 | 8.1 | 101.1 | 46.4 |
| 1 1 −3 | 2.3380 | 38.47 | 2 | 127.0 | 4.5 | 11.9 | 0.6 |
| 1 −1 3 | 2.2987 | 39.16 | 2 | 101.2 | 2.7 | 92.4 | 37.6 |
| 1 0 3 | 2.2913 | 39.29 | 2 | 95.7 | 2.4 | 2.5 | 0.0 |
| 1 3 −1 | 2.2879 | 39.35 | 2 | 146.7 | 5.7 | 99.7 | 43.3 |
| 3 0 −1 | 2.2628 | 39.80 | 2 | 68.2 | 1.2 | 7.6 | 0.2 |
| 2 −2 2 | 2.2187 | 40.63 | 2 | 55.9 | 0.8 | 16.5 | 1.1 |
| 3 0 1 | 2.2045 | 40.90 | 2 | 74.1 | 1.3 | 9.2 | 0.3 |
| 2 2 −2 | 2.2041 | 40.91 | 2 | 88.8 | 1.9 | 0.1 | 0.0 |
| 3 1 0 | 2.1988 | 41.02 | 2 | 11.1 | 0.0 | 16.4 | 1.1 |
| 3 −1 1 | 2.1715 | 41.55 | 2 | 142.0 | 4.7 | 25.1 | 2.5 |
| −1 3 1 | 2.1636 | 41.71 | 2 | 87.0 | 1.8 | 15.7 | 1.0 |
| −1 1 3 | 2.1625 | 41.74 | 2 | 145.9 | 4.9 | 25.9 | 2.6 |
| 3 1 −1 | 2.1612 | 41.76 | 2 | 87.1 | 1.8 | 15.5 | 0.9 |
| 1 −3 2 | 2.1260 | 42.49 | 2 | 200.1 | 8.9 | 67.1 | 17.1 |
| 1 2 −3 | 2.1192 | 42.63 | 2 | 199.5 | 8.8 | 66.9 | 16.9 |
| 2 0 −3 | 2.0607 | 43.90 | 2 | 86.8 | 1.6 | 5.3 | 0.1 |
| 2 −3 1 | 2.0486 | 44.17 | 2 | 451.4 | 41.7 | 167.8 | 100.0 |
| 2 1 −3 | 2.0390 | 44.39 | 2 | 449.6 | 40.9 | 168.1 | 99.5 |
| 2 −1 3 | 1.9875 | 45.61 | 2 | 103.8 | 2.1 | 6.0 | 0.1 |
| 3 −1 2 | 1.9372 | 46.86 | 2 | 98.1 | 1.7 | 10.5 | 0.4 |
| 2 2 2 | 1.9369 | 46.87 | 2 | 495.2 | 43.9 | 174.6 | 97.8 |
| −3 2 1 | 1.9315 | 47.01 | 2 | 16.6 | 0.0 | 41.6 | 5.5 |
| −3 1 2 | 1.9285 | 47.09 | 2 | 17.5 | 0.1 | 40.8 | 5.3 |
| 0 2 3 | 1.9117 | 47.52 | 2 | 38.9 | 0.3 | 20.6 | 1.3 |
| 2 −2 3 | 1.8679 | 48.71 | 2 | 126.7 | 2.6 | 11.6 | 0.4 |
| 0 1 −4 | 1.8623 | 48.87 | 2 | 125.2 | 2.6 | 12.0 | 0.4 |
| 0 4 −1 | 1.8596 | 48.94 | 2 | 185.9 | 5.6 | 21.8 | 1.4 |
| 2 3 −2 | 1.8561 | 49.04 | 2 | 186.5 | 5.6 | 23.2 | 1.6 |
| 0 0 4 | 1.8464 | 49.31 | 2 | 101.6 | 1.6 | 11.1 | 0.4 |
| 2 1 3 | 1.8363 | 49.60 | 2 | 90.9 | 1.3 | 14.9 | 0.6 |
| 3 1 2 | 1.8187 | 50.12 | 2 | 61.3 | 0.6 | 38.8 | 4.3 |
| 1 2 3 | 1.8159 | 50.20 | 2 | 58.4 | 0.5 | 35.2 | 3.5 |
| 3 2 1 | 1.8151 | 50.22 | 2 | 30.0 | 0.1 | 20.2 | 1.2 |
| 3 −2 2 | 1.8146 | 50.24 | 2 | 18.2 | 0.1 | 41.2 | 4.9 |
| 1 3 2 | 1.8140 | 50.26 | 2 | 30.9 | 0.1 | 22.8 | 1.5 |
| 1 −4 0 | 1.8074 | 50.45 | 2 | 25.5 | 0.1 | 33.8 | 3.2 |
| 1 0 −4 | 1.8060 | 50.49 | 2 | 15.9 | 0.0 | 40.4 | 4.6 |
| 3 2 −2 | 1.8027 | 50.59 | 2 | 24.1 | 0.1 | 32.9 | 3.1 |
| 1 0 4 | 1.7662 | 51.71 | 2 | 81.7 | 1.0 | 24.0 | 1.6 |
| 1 4 0 | 1.7601 | 51.91 | 2 | 94.8 | 1.3 | 2.1 | 0.0 |
| 3 −3 0 | 1.7435 | 52.44 | 2 | 134.5 | 2.5 | 8.3 | 0.2 |
| 3 0 −3 | 1.7369 | 52.65 | 2 | 134.5 | 2.5 | 7.3 | 0.1 |
| 4 −1 0 | 1.7304 | 52.87 | 2 | 235.9 | 7.6 | 35.9 | 3.4 |
| 3 −3 1 | 1.7278 | 52.95 | 2 | 113.4 | 1.7 | 14.4 | 0.5 |
| 4 0 −1 | 1.7271 | 52.98 | 2 | 285.3 | 11.0 | 46.9 | 5.7 |
| −2 3 2 | 1.7267 | 52.99 | 2 | 289.8 | 11.4 | 46.0 | 5.5 |
| −2 2 3 | 1.7257 | 53.02 | 2 | 236.7 | 7.6 | 37.8 | 3.7 |
| 1 −2 4 | 1.7070 | 53.65 | 2 | 271.2 | 9.7 | 52.4 | 7.0 |
| 1 4 −2 | 1.7003 | 53.88 | 2 | 247.6 | 8.0 | 46.8 | 5.6 |
| −1 1 4 | 1.6994 | 53.91 | 2 | 104.3 | 1.4 | 19.2 | 0.9 |
| 2 −4 0 | 1.6701 | 54.93 | 2 | 97.1 | 1.2 | 8.5 | 0.2 |
| 3 3 −1 | 1.6620 | 55.22 | 2 | 100.8 | 1.3 | 16.6 | 0.7 |
| 3 0 3 | 1.6600 | 55.30 | 2 | 113.3 | 1.6 | 9.3 | 0.2 |
| 1 1 4 | 1.6566 | 55.42 | 2 | 118.1 | 1.7 | 7.1 | 0.1 |
| 1 4 1 | 1.6524 | 55.57 | 2 | 97.4 | 1.2 | 12.5 | 0.4 |
| 3 3 0 | 1.6519 | 55.59 | 2 | 97.2 | 1.1 | 9.4 | 0.2 |
| 4 1 1 | 1.6184 | 56.84 | 2 | 360.4 | 15.0 | 49.2 | 5.7 |
| 0 3 3 | 1.6156 | 56.95 | 2 | 366.0 | 15.4 | 49.6 | 5.7 |
| 2 0 4 | 1.6048 | 57.37 | 2 | 264.2 | 7.9 | 31.2 | 2.2 |
| 0 3 −4 | 1.6040 | 57.40 | 2 | 135.1 | 2.1 | 9.5 | 0.2 |
| 2 4 0 | 1.5975 | 57.66 | 2 | 332.2 | 12.3 | 43.7 | 4.4 |
| 4 −2 1 | 1.5923 | 57.87 | 2 | 264.6 | 7.8 | 23.3 | 1.2 |
| −2 4 1 | 1.5876 | 58.05 | 2 | 252.8 | 7.0 | 20.9 | 1.0 |
| −2 1 4 | 1.5852 | 58.15 | 2 | 269.1 | 7.9 | 23.3 | 1.2 |
| 4 1 −2 | 1.5845 | 58.18 | 2 | 248.0 | 6.7 | 20.1 | 0.9 |
| 1 −4 3 | 1.5690 | 58.81 | 2 | 157.9 | 2.7 | 12.3 | 0.3 |
| 2 −2 4 | 1.5680 | 58.85 | 2 | 109.2 | 1.3 | 15.5 | 0.5 |
| 1 3 −4 | 1.5652 | 58.96 | 2 | 157.6 | 2.6 | 12.0 | 0.3 |
| 1 −3 4 | 1.5624 | 59.08 | 2 | 114.7 | 1.4 | 27.3 | 1.6 |
| 1 4 −3 | 1.5571 | 59.30 | 2 | 118.2 | 1.5 | 7.1 | 0.1 |
| 2 1 4 | 1.5176 | 61.01 | 2 | 107.5 | 1.1 | 21.5 | 1.0 |
| 0 1 −5 | 1.4949 | 62.03 | 2 | 109.7 | 1.1 | 13.5 | 0.4 |
| 3 −4 1 | 1.4880 | 62.35 | 2 | 155.2 | 2.3 | 49.7 | 5.0 |
| 3 1 −4 | 1.4811 | 62.67 | 2 | 153.6 | 2.2 | 48.7 | 4.8 |
| 3 −3 3 | 1.4791 | 62.77 | 2 | 247.4 | 5.7 | 49.1 | 4.8 |
| 1 −5 1 | 1.4738 | 63.02 | 2 | 230.2 | 4.9 | 45.9 | 4.2 |
| 1 1 −5 | 1.4727 | 63.08 | 2 | 249.6 | 5.7 | 49.2 | 4.8 |
| 3 3 −3 | 1.4694 | 63.23 | 2 | 226.1 | 4.7 | 45.3 | 4.1 |
| −4 2 2 | 1.4688 | 63.26 | 2 | 432.1 | 17.0 | 171.8 | 58.7 |
| 2 −4 3 | 1.4682 | 63.29 | 2 | 132.4 | 1.6 | 13.9 | 0.4 |
| 2 −3 4 | 1.4569 | 63.84 | 2 | 151.2 | 2.0 | 7.6 | 0.1 |
| 0 2 −5 | 1.4533 | 64.01 | 2 | 151.8 | 2.0 | 7.3 | 0.1 |
| 0 5 −2 | 1.4515 | 64.10 | 2 | 173.3 | 2.7 | 10.8 | 0.2 |
| 2 4 −3 | 1.4490 | 64.23 | 2 | 172.6 | 2.6 | 11.7 | 0.3 |
| 3 −1 4 | 1.4355 | 64.90 | 2 | 206.0 | 3.6 | 72.9 | 10.2 |
| 1 0 5 | 1.4325 | 65.06 | 2 | 208.9 | 3.7 | 75.1 | 10.8 |
| 1 −5 2 | 1.4316 | 65.10 | 2 | 116.4 | 1.2 | 9.5 | 0.2 |
| 1 5 0 | 1.4280 | 65.29 | 2 | 109.7 | 1.0 | 54.4 | 5.6 |
| 3 4 −1 | 1.4269 | 65.35 | 2 | 111.2 | 1.0 | 57.6 | 6.3 |
| 0 4 −4 | 1.4227 | 65.56 | 2 | 210.5 | 3.7 | 133.5 | 33.6 |
| 1 −2 5 | 1.4167 | 65.88 | 2 | 124.7 | 1.3 | 19.9 | 0.7 |
| 4 −1 3 | 1.4108 | 66.18 | 2 | 317.3 | 8.3 | 150.3 | 42.1 |
| 0 1 5 | 1.4059 | 66.45 | 2 | 318.2 | 8.3 | 151.7 | 42.6 |
| 0 5 1 | 1.4040 | 66.55 | 2 | 383.0 | 12.0 | 163.0 | 49.1 |
| 4 3 −1 | 1.4027 | 66.62 | 2 | 376.6 | 11.5 | 161.9 | 48.4 |
| 1 4 −4 | 1.3926 | 67.16 | 2 | 102.0 | 0.8 | 26.7 | 1.3 |
| 2 −5 0 | 1.3869 | 67.48 | 2 | 154.6 | 1.9 | 8.3 | 0.1 |
| 4 2 −3 | 1.3826 | 67.71 | 2 | 152.9 | 1.8 | 7.4 | 0.1 |
| −5 1 1 | 1.3742 | 68.19 | 2 | 36.0 | 0.1 | 31.5 | 1.8 |
| −3 3 3 | 1.3725 | 68.28 | 2 | 41.7 | 0.1 | 31.2 | 1.7 |
| 5 0 1 | 1.3695 | 68.45 | 2 | 56.3 | 0.2 | 47.1 | 4.0 |
| 5 1 0 | 1.3673 | 68.58 | 2 | 14.4 | 0.0 | 36.3 | 2.3 |
| −1 3 4 | 1.3659 | 68.66 | 2 | 56.9 | 0.2 | 49.0 | 4.3 |
| −1 4 3 | 1.3659 | 68.66 | 2 | 23.5 | 0.0 | 33.3 | 2.0 |
| 2 2 −5 | 1.3542 | 69.34 | 2 | 127.2 | 1.2 | 18.7 | 0.6 |

### Ordering F2-20

DFT's static cell, in P1, has a = 9.697, b = 9.977 and c = 10.065 Å, with α = 68.8°, β = 63.8° and γ = 64.1°. The thermal strain comes from the learned potential's phonons in twelve strained cells. To first order it is the elastic compliance times Σ E·γ/V, where E is a mode's energy with its zero-point part, γ its Grüneisen tensor and V the volume. At 300 K that gives 0.22%, 0.48% and 0.12% along a, b and c. The cell then has a = 9.719, b = 10.025 and c = 10.076 Å, with α = 68.9°, β = 64.0° and γ = 64.1°, which is 1.0% larger in volume. The fractional coordinates are left as DFT's.

#### Thermal motion

An atom of mass m has U = Σ E·e·e*/(m·ω²), averaged over the mesh's wave vectors and summed over the branches, where E is a mode's energy with its zero-point part and e the atom's part of its eigenvector. These come from the learned potential's harmonic phonons, on a mesh of 6×6×6. A finite mesh misses a little of the longest waves' motion. At 300 K the distinct sites have the following, in Å², with B = 8π²U for the mean.

| Element and Wyckoff letter | x | y | z | Least U | Middle | Greatest | Mean U | B |
| --- | --- | --- | --- | --- | --- | --- | --- | --- |
| O a | 0.9105 | 0.2944 | 0.0458 | 0.0029 | 0.0064 | 0.0085 | 0.0059 | 0.47 |
| O a | 0.8225 | 0.5958 | 0.0874 | 0.0040 | 0.0057 | 0.0102 | 0.0066 | 0.52 |
| O a | 0.5124 | 0.7447 | 0.2394 | 0.0039 | 0.0058 | 0.0095 | 0.0064 | 0.51 |
| O a | 0.9084 | 0.5456 | 0.7928 | 0.0029 | 0.0074 | 0.0136 | 0.0079 | 0.63 |
| O a | 0.3360 | 0.8422 | 0.8357 | 0.0038 | 0.0068 | 0.0084 | 0.0063 | 0.50 |
| O a | 0.4927 | 0.4972 | 0.5034 | 0.0039 | 0.0064 | 0.0100 | 0.0068 | 0.53 |
| O a | 0.5884 | 0.9586 | 0.7047 | 0.0029 | 0.0062 | 0.0100 | 0.0064 | 0.50 |
| O a | 0.9857 | 0.7553 | 0.2457 | 0.0040 | 0.0057 | 0.0085 | 0.0061 | 0.48 |
| O a | 0.6737 | 0.9070 | 0.4077 | 0.0041 | 0.0056 | 0.0084 | 0.0060 | 0.47 |
| O a | 0.5905 | 0.2028 | 0.4563 | 0.0029 | 0.0059 | 0.0082 | 0.0056 | 0.45 |
| O a | 0.9966 | 0.5001 | 0.4961 | 0.0045 | 0.0072 | 0.0146 | 0.0088 | 0.69 |
| O a | 0.6667 | 0.6655 | 0.6664 | 0.0042 | 0.0072 | 0.0085 | 0.0066 | 0.52 |
| O a | 0.7496 | 0.1260 | 0.8720 | 0.0029 | 0.0062 | 0.0082 | 0.0058 | 0.46 |
| O a | 0.6545 | 0.4225 | 0.9264 | 0.0040 | 0.0058 | 0.0088 | 0.0062 | 0.49 |
| O a | 0.8430 | 0.0820 | 0.5797 | 0.0040 | 0.0056 | 0.0076 | 0.0057 | 0.45 |
| O a | 0.2453 | 0.8777 | 0.1279 | 0.0028 | 0.0060 | 0.0086 | 0.0058 | 0.46 |
| O a | 0.1593 | 0.6625 | 0.6601 | 0.0040 | 0.0067 | 0.0082 | 0.0063 | 0.50 |
| O a | 0.8302 | 0.8318 | 0.8311 | 0.0040 | 0.0075 | 0.0081 | 0.0066 | 0.52 |
| O a | 0.4090 | 0.7972 | 0.5435 | 0.0029 | 0.0060 | 0.0076 | 0.0055 | 0.43 |
| O a | 0.3256 | 0.0976 | 0.5966 | 0.0040 | 0.0057 | 0.0089 | 0.0062 | 0.49 |
| O a | 0.0167 | 0.2473 | 0.7509 | 0.0040 | 0.0058 | 0.0095 | 0.0064 | 0.51 |
| O a | 0.4153 | 0.0388 | 0.2940 | 0.0029 | 0.0067 | 0.0109 | 0.0069 | 0.54 |
| O a | 0.8406 | 0.3377 | 0.3380 | 0.0042 | 0.0065 | 0.0095 | 0.0067 | 0.53 |
| O a | 0.9994 | 0.0006 | 0.9987 | 0.0038 | 0.0066 | 0.0098 | 0.0067 | 0.53 |
| O a | 0.0932 | 0.4605 | 0.1979 | 0.0029 | 0.0067 | 0.0100 | 0.0065 | 0.52 |
| O a | 0.4803 | 0.2516 | 0.7506 | 0.0040 | 0.0058 | 0.0092 | 0.0063 | 0.50 |
| O a | 0.1730 | 0.4051 | 0.9007 | 0.0041 | 0.0057 | 0.0092 | 0.0063 | 0.50 |
| O a | 0.0912 | 0.7042 | 0.9531 | 0.0029 | 0.0059 | 0.0081 | 0.0056 | 0.44 |
| O a | 0.5010 | 0.9971 | 0.0001 | 0.0040 | 0.0082 | 0.0106 | 0.0076 | 0.60 |
| O a | 0.1695 | 0.1701 | 0.1678 | 0.0041 | 0.0078 | 0.0090 | 0.0070 | 0.55 |
| O a | 0.2503 | 0.6283 | 0.3686 | 0.0029 | 0.0062 | 0.0084 | 0.0058 | 0.46 |
| O a | 0.1562 | 0.9204 | 0.4217 | 0.0040 | 0.0056 | 0.0078 | 0.0058 | 0.46 |
| O a | 0.3508 | 0.5884 | 0.0742 | 0.0039 | 0.0057 | 0.0083 | 0.0060 | 0.47 |
| O a | 0.7428 | 0.3723 | 0.6352 | 0.0029 | 0.0063 | 0.0081 | 0.0058 | 0.46 |
| O a | 0.6621 | 0.1584 | 0.1639 | 0.0040 | 0.0069 | 0.0082 | 0.0063 | 0.50 |
| O a | 0.3334 | 0.3333 | 0.3289 | 0.0042 | 0.0079 | 0.0087 | 0.0070 | 0.55 |
| Sr a | 0.7484 | 0.8858 | 0.1066 | 0.0070 | 0.0083 | 0.0100 | 0.0084 | 0.66 |
| Sr a | 0.5803 | 0.7343 | 0.9314 | 0.0051 | 0.0078 | 0.0105 | 0.0078 | 0.62 |
| Sr a | 0.2455 | 0.3937 | 0.5980 | 0.0055 | 0.0084 | 0.0098 | 0.0079 | 0.62 |
| Sr a | 0.2519 | 0.1103 | 0.8993 | 0.0053 | 0.0083 | 0.0097 | 0.0078 | 0.61 |
| Mo a | 0.0003 | 0.6082 | 0.8912 | 0.0022 | 0.0030 | 0.0033 | 0.0029 | 0.23 |
| Mo a | 0.8343 | 0.2199 | 0.9467 | 0.0022 | 0.0030 | 0.0032 | 0.0028 | 0.22 |
| Mo a | 0.6627 | 0.2796 | 0.5562 | 0.0023 | 0.0031 | 0.0033 | 0.0029 | 0.23 |
| Mo a | 0.4976 | 0.8931 | 0.6111 | 0.0023 | 0.0030 | 0.0033 | 0.0029 | 0.23 |
| Mo a | 0.8321 | 0.4362 | 0.7300 | 0.0023 | 0.0032 | 0.0034 | 0.0030 | 0.23 |
| Mo a | 0.6638 | 0.0601 | 0.7764 | 0.0023 | 0.0031 | 0.0034 | 0.0029 | 0.23 |
| Mo a | 0.4994 | 0.1076 | 0.3941 | 0.0023 | 0.0031 | 0.0034 | 0.0029 | 0.23 |
| Mo a | 0.3359 | 0.7209 | 0.4430 | 0.0023 | 0.0030 | 0.0033 | 0.0029 | 0.23 |
| Mo a | 0.1665 | 0.7830 | 0.0493 | 0.0022 | 0.0030 | 0.0030 | 0.0028 | 0.22 |
| Mo a | 0.9996 | 0.3943 | 0.1049 | 0.0023 | 0.0031 | 0.0035 | 0.0030 | 0.23 |
| Mo a | 0.3335 | 0.9388 | 0.2242 | 0.0023 | 0.0032 | 0.0034 | 0.0030 | 0.23 |
| Mo a | 0.1695 | 0.5642 | 0.2683 | 0.0023 | 0.0032 | 0.0036 | 0.0030 | 0.24 |
| Ba a | 0.5877 | 0.4472 | 0.2221 | 0.0044 | 0.0052 | 0.0065 | 0.0054 | 0.42 |
| Ba a | 0.9156 | 0.0461 | 0.2856 | 0.0051 | 0.0051 | 0.0059 | 0.0054 | 0.43 |
| Ba a | 0.0846 | 0.9557 | 0.7130 | 0.0052 | 0.0053 | 0.0058 | 0.0054 | 0.43 |
| Ba a | 0.4132 | 0.5473 | 0.7846 | 0.0050 | 0.0055 | 0.0057 | 0.0054 | 0.43 |
| Pb a | 0.7604 | 0.6124 | 0.4166 | 0.0056 | 0.0093 | 0.0134 | 0.0094 | 0.74 |
| Pb a | 0.9208 | 0.7645 | 0.5863 | 0.0047 | 0.0104 | 0.0123 | 0.0091 | 0.72 |
| Pb a | 0.0764 | 0.2438 | 0.4137 | 0.0052 | 0.0106 | 0.0158 | 0.0105 | 0.83 |
| Pb a | 0.4245 | 0.2556 | 0.0824 | 0.0050 | 0.0115 | 0.0190 | 0.0118 | 0.93 |

| T (K) | Mean U of O | Mean U of Sr | Mean U of Mo | Mean U of Ba | Mean U of Pb |
| --- | --- | --- | --- | --- | --- |
| 0 | 0.0031 | 0.0018 | 0.0009 | 0.0012 | 0.0013 |
| 100 | 0.0036 | 0.0030 | 0.0013 | 0.0020 | 0.0036 |
| 200 | 0.0048 | 0.0054 | 0.0020 | 0.0037 | 0.0069 |
| 300 | 0.0064 | 0.0080 | 0.0029 | 0.0054 | 0.0102 |
| 400 | 0.0081 | 0.0105 | 0.0038 | 0.0071 | 0.0136 |
| 600 | 0.0116 | 0.0157 | 0.0056 | 0.0106 | 0.0204 |
| 900 | 0.0171 | 0.0235 | 0.0084 | 0.0159 | 0.0305 |

#### The strongest X-ray line, worked through

For −2 1 1, d = 2.9349 Å, so 2θ = 30.43° and sin θ/λ = 0.1704 per Å. Each element's sum is over its atoms in the calculated cell of 60, and holds their phases and thermal factors.

| Element | f (electrons) | Sum, real part | Imaginary part |
| --- | --- | --- | --- |
| O | 6.13 | 11.713 | 0.081 |
| Sr | 31.27 | −3.910 | −0.044 |
| Mo | 34.75 | −11.901 | −0.069 |
| Ba | 46.52 | −3.952 | 0.005 |
| Pb | 71.93 | −3.896 | −0.070 |

Adding f times each sum gives |F| = 928.1 electrons. The line's strength is |F|² times the number of equivalent reflections, 2, times the Lorentz and polarisation factor (1 + cos²2θ)/(sin²θ·cos θ) = 26.2. Neutrons have the same form without the factor 1 + cos²2θ.

#### Lines

From 2θ = 3.1° to 70°, 129 distinct reflections reach 1% of the strongest for X-rays or for neutrons. Reflections that overlap are listed apart.

| h k l | d (Å) | 2θ (°) | Equivalents | X-ray F (electrons) | X-ray strength (strongest = 100) | Neutron F (fm) | Neutron strength (strongest = 100) |
| --- | --- | --- | --- | --- | --- | --- | --- |
| 0 0 1 | 8.8561 | 9.98 | 2 | 84.1 | 8.2 | 3.1 | 0.1 |
| 0 1 0 | 8.8205 | 10.02 | 2 | 30.8 | 1.1 | 0.9 | 0.0 |
| 1 0 0 | 8.2326 | 10.74 | 2 | 47.7 | 2.3 | 2.0 | 0.1 |
| 1 1 1 | 7.7481 | 11.41 | 2 | 80.1 | 5.7 | 2.2 | 0.1 |
| 1 0 1 | 7.3944 | 11.96 | 2 | 107.6 | 9.3 | 11.5 | 1.4 |
| 1 1 0 | 7.3656 | 12.01 | 2 | 31.8 | 0.8 | 16.3 | 2.8 |
| 0 1 1 | 7.0196 | 12.60 | 2 | 78.4 | 4.4 | 3.8 | 0.1 |
| 0 1 −1 | 5.6876 | 15.57 | 2 | 117.4 | 6.5 | 7.4 | 0.3 |
| 1 0 −1 | 5.2185 | 16.98 | 2 | 80.4 | 2.5 | 53.7 | 15.4 |
| 1 −1 0 | 5.2140 | 16.99 | 2 | 79.0 | 2.5 | 53.4 | 15.2 |
| 1 1 2 | 4.9763 | 17.81 | 2 | 39.4 | 0.6 | 19.7 | 1.9 |
| 1 2 1 | 4.9548 | 17.89 | 2 | 86.2 | 2.6 | 8.5 | 0.3 |
| 1 1 −1 | 4.6774 | 18.96 | 2 | 80.7 | 2.0 | 4.3 | 0.1 |
| 0 2 0 | 4.4102 | 20.12 | 2 | 71.8 | 1.4 | 13.7 | 0.7 |
| 2 1 0 | 4.3226 | 20.53 | 2 | 63.0 | 1.1 | 4.6 | 0.1 |
| 2 1 2 | 4.1871 | 21.20 | 2 | 80.6 | 1.6 | 9.4 | 0.3 |
| 2 2 1 | 4.1729 | 21.28 | 2 | 87.2 | 1.9 | 5.9 | 0.1 |
| 2 0 0 | 4.1163 | 21.57 | 2 | 78.6 | 1.5 | 3.4 | 0.0 |
| 2 2 2 | 3.8741 | 22.94 | 2 | 99.2 | 2.1 | 64.9 | 12.5 |
| 1 −1 2 | 3.5362 | 25.16 | 2 | 138.3 | 3.3 | 9.4 | 0.2 |
| 2 −1 0 | 3.3292 | 26.76 | 2 | 98.4 | 1.5 | 6.7 | 0.1 |
| −1 1 2 | 3.2343 | 27.56 | 2 | 109.8 | 1.7 | 11.2 | 0.3 |
| 2 1 3 | 3.2100 | 27.77 | 2 | 346.8 | 17.0 | 51.0 | 5.4 |
| 2 3 1 | 3.1938 | 27.91 | 2 | 177.6 | 4.4 | 26.3 | 1.4 |
| 1 1 −2 | 3.1865 | 27.98 | 2 | 296.7 | 12.2 | 12.7 | 0.3 |
| 1 −2 1 | 3.1835 | 28.01 | 2 | 295.8 | 12.1 | 12.8 | 0.3 |
| 1 3 0 | 3.1173 | 28.61 | 2 | 121.4 | 2.0 | 10.3 | 0.2 |
| 1 2 3 | 3.1149 | 28.63 | 2 | 530.5 | 37.2 | 42.6 | 3.5 |
| 3 1 2 | 3.1128 | 28.65 | 2 | 528.0 | 36.8 | 42.1 | 3.4 |
| 1 3 2 | 3.1065 | 28.71 | 2 | 694.5 | 63.4 | 65.5 | 8.3 |
| 3 2 1 | 3.1063 | 28.72 | 2 | 699.7 | 64.4 | 66.3 | 8.5 |
| −2 1 1 | 2.9349 | 30.43 | 2 | 928.1 | 100.0 | 96.1 | 16.0 |
| 0 2 −2 | 2.8438 | 31.43 | 2 | 766.0 | 63.5 | 71.2 | 8.3 |
| 3 2 3 | 2.7831 | 32.14 | 2 | 133.6 | 1.8 | 18.8 | 0.6 |
| 2 3 3 | 2.7596 | 32.42 | 2 | 132.5 | 1.8 | 19.5 | 0.6 |
| 1 −2 2 | 2.6887 | 33.30 | 2 | 115.2 | 1.3 | 11.1 | 0.2 |
| 0 1 −3 | 2.6395 | 33.94 | 2 | 195.9 | 3.5 | 23.5 | 0.8 |
| 0 3 −1 | 2.6320 | 34.04 | 2 | 127.8 | 1.5 | 24.2 | 0.8 |
| 2 −2 0 | 2.6070 | 34.37 | 2 | 108.6 | 1.1 | 7.9 | 0.1 |
| 1 0 −3 | 2.5225 | 35.56 | 2 | 112.8 | 1.1 | 4.0 | 0.0 |
| 1 1 4 | 2.4668 | 36.39 | 2 | 667.9 | 35.1 | 78.2 | 7.6 |
| 3 0 3 | 2.4648 | 36.42 | 2 | 669.7 | 35.3 | 76.7 | 7.3 |
| 3 3 0 | 2.4552 | 36.57 | 2 | 612.4 | 29.2 | 69.5 | 6.0 |
| 1 4 1 | 2.4544 | 36.58 | 2 | 609.9 | 29.0 | 67.0 | 5.5 |
| 2 3 −1 | 2.4488 | 36.67 | 2 | 138.2 | 1.5 | 19.6 | 0.5 |
| 2 −2 2 | 2.3408 | 38.43 | 2 | 181.4 | 2.3 | 18.7 | 0.4 |
| 0 3 3 | 2.3399 | 38.44 | 2 | 334.8 | 7.8 | 201.3 | 45.7 |
| 4 1 1 | 2.3389 | 38.46 | 2 | 338.6 | 8.0 | 202.1 | 46.0 |
| 2 2 −2 | 2.3387 | 38.46 | 2 | 127.7 | 1.1 | 36.8 | 1.5 |
| 2 0 4 | 2.2984 | 39.16 | 2 | 215.0 | 3.1 | 184.7 | 37.2 |
| 3 1 4 | 2.2924 | 39.27 | 2 | 144.7 | 1.4 | 3.5 | 0.0 |
| 2 4 0 | 2.2865 | 39.37 | 2 | 318.6 | 6.7 | 203.0 | 44.5 |
| 0 2 4 | 2.1671 | 41.64 | 2 | 308.1 | 5.5 | 52.1 | 2.7 |
| 4 0 2 | 2.1650 | 41.68 | 2 | 312.7 | 5.7 | 52.9 | 2.7 |
| 4 2 0 | 2.1613 | 41.76 | 2 | 157.2 | 1.4 | 26.4 | 0.7 |
| 0 4 2 | 2.1608 | 41.77 | 2 | 157.4 | 1.4 | 27.2 | 0.7 |
| 1 2 −3 | 2.1220 | 42.57 | 2 | 393.3 | 8.6 | 133.1 | 16.7 |
| 1 −3 2 | 2.1205 | 42.60 | 2 | 393.0 | 8.6 | 131.6 | 16.3 |
| 2 1 −3 | 2.0434 | 44.29 | 2 | 915.1 | 42.6 | 337.1 | 99.6 |
| 2 −3 1 | 2.0412 | 44.34 | 2 | 914.0 | 42.4 | 338.0 | 100.0 |
| 2 1 5 | 1.9859 | 45.65 | 2 | 163.0 | 1.3 | 12.0 | 0.1 |
| 4 4 4 | 1.9370 | 46.87 | 2 | 976.7 | 42.7 | 350.0 | 97.4 |
| 1 2 5 | 1.9338 | 46.95 | 2 | 151.6 | 1.0 | 16.5 | 0.2 |
| −3 1 2 | 1.9286 | 47.08 | 2 | 70.8 | 0.2 | 83.8 | 5.5 |
| −3 2 1 | 1.9279 | 47.10 | 2 | 67.4 | 0.2 | 82.0 | 5.3 |
| 1 0 5 | 1.8652 | 48.78 | 2 | 245.7 | 2.5 | 22.7 | 0.4 |
| 3 −1 4 | 1.8640 | 48.82 | 2 | 243.4 | 2.4 | 22.2 | 0.4 |
| 3 4 −1 | 1.8570 | 49.01 | 2 | 415.0 | 7.0 | 49.9 | 1.8 |
| 1 5 0 | 1.8563 | 49.03 | 2 | 413.2 | 6.9 | 49.9 | 1.8 |
| 4 3 5 | 1.8367 | 49.59 | 2 | 214.5 | 1.8 | 32.0 | 0.7 |
| 3 4 5 | 1.8177 | 50.15 | 2 | 181.5 | 1.3 | 81.7 | 4.7 |
| 5 3 4 | 1.8170 | 50.17 | 2 | 180.0 | 1.2 | 77.7 | 4.3 |
| 3 5 4 | 1.8145 | 50.24 | 2 | 90.2 | 0.3 | 38.1 | 1.0 |
| 5 4 3 | 1.8143 | 50.25 | 2 | 91.4 | 0.3 | 41.0 | 1.2 |
| 0 1 5 | 1.8105 | 50.36 | 2 | 100.7 | 0.4 | 83.8 | 5.0 |
| 4 −1 3 | 1.8086 | 50.42 | 2 | 101.2 | 0.4 | 84.0 | 5.0 |
| 4 3 −1 | 1.8043 | 50.55 | 2 | 80.4 | 0.2 | 64.0 | 2.9 |
| 0 5 1 | 1.8032 | 50.58 | 2 | 72.6 | 0.2 | 64.6 | 2.9 |
| 3 0 −3 | 1.7395 | 52.57 | 2 | 273.8 | 2.6 | 18.3 | 0.2 |
| 3 −3 0 | 1.7380 | 52.62 | 2 | 269.5 | 2.5 | 14.9 | 0.1 |
| −1 3 4 | 1.7274 | 52.96 | 2 | 459.9 | 7.2 | 71.3 | 3.3 |
| 5 0 1 | 1.7264 | 53.00 | 2 | 456.1 | 7.0 | 72.6 | 3.4 |
| −1 4 3 | 1.7257 | 53.02 | 2 | 590.4 | 11.8 | 95.7 | 5.9 |
| 5 1 0 | 1.7256 | 53.03 | 2 | 601.2 | 12.2 | 95.8 | 5.9 |
| 2 −1 5 | 1.7066 | 53.66 | 2 | 551.8 | 10.0 | 104.2 | 6.9 |
| 2 5 −1 | 1.6993 | 53.91 | 2 | 477.8 | 7.4 | 90.1 | 5.1 |
| 3 3 6 | 1.6588 | 55.34 | 2 | 238.9 | 1.8 | 23.2 | 0.3 |
| 5 2 5 | 1.6580 | 55.37 | 2 | 243.0 | 1.8 | 20.4 | 0.3 |
| 2 5 5 | 1.6170 | 56.90 | 2 | 708.0 | 14.4 | 94.0 | 5.1 |
| 6 3 3 | 1.6163 | 56.92 | 2 | 714.0 | 14.7 | 94.7 | 5.2 |
| 4 2 6 | 1.6050 | 57.36 | 2 | 503.7 | 7.2 | 57.0 | 1.9 |
| 1 −3 4 | 1.6037 | 57.41 | 2 | 197.8 | 1.1 | 16.6 | 0.2 |
| 4 6 2 | 1.5969 | 57.68 | 2 | 683.6 | 13.0 | 87.5 | 4.3 |
| −1 2 5 | 1.5886 | 58.01 | 2 | 535.5 | 7.9 | 46.8 | 1.2 |
| 5 −1 2 | 1.5870 | 58.08 | 2 | 544.6 | 8.2 | 47.8 | 1.3 |
| 5 2 −1 | 1.5852 | 58.15 | 2 | 493.2 | 6.7 | 38.9 | 0.8 |
| −1 5 2 | 1.5845 | 58.18 | 2 | 492.9 | 6.7 | 39.0 | 0.8 |
| 1 3 −4 | 1.5665 | 58.91 | 2 | 343.7 | 3.1 | 30.9 | 0.5 |
| 1 −4 3 | 1.5657 | 58.94 | 2 | 339.8 | 3.1 | 28.0 | 0.4 |
| 1 −2 5 | 1.5612 | 59.13 | 2 | 196.7 | 1.0 | 43.5 | 1.0 |
| 6 2 4 | 1.5564 | 59.33 | 2 | 200.1 | 1.0 | 28.7 | 0.4 |
| 3 1 −4 | 1.4842 | 62.53 | 2 | 302.5 | 2.1 | 96.1 | 4.6 |
| 3 −4 1 | 1.4827 | 62.60 | 2 | 305.5 | 2.2 | 96.6 | 4.7 |
| 0 0 6 | 1.4760 | 62.92 | 2 | 505.7 | 5.9 | 97.8 | 4.7 |
| 4 −2 4 | 1.4746 | 62.99 | 2 | 508.5 | 5.9 | 99.3 | 4.9 |
| 4 4 −2 | 1.4710 | 63.15 | 2 | 442.8 | 4.5 | 87.3 | 3.8 |
| 0 6 0 | 1.4701 | 63.20 | 2 | 439.1 | 4.4 | 87.3 | 3.8 |
| −4 2 2 | 1.4675 | 63.33 | 2 | 866.7 | 17.0 | 344.5 | 58.4 |
| 1 −1 6 | 1.4550 | 63.93 | 2 | 324.5 | 2.3 | 21.1 | 0.2 |
| 3 −2 5 | 1.4542 | 63.97 | 2 | 327.0 | 2.4 | 22.7 | 0.3 |
| 3 5 −2 | 1.4496 | 64.20 | 2 | 371.6 | 3.0 | 26.0 | 0.3 |
| 1 6 −1 | 1.4491 | 64.23 | 2 | 371.6 | 3.0 | 28.0 | 0.4 |
| 3 2 7 | 1.4344 | 64.96 | 2 | 443.1 | 4.2 | 151.3 | 10.9 |
| 5 1 6 | 1.4337 | 65.00 | 2 | 447.4 | 4.3 | 153.4 | 11.2 |
| 5 6 1 | 1.4269 | 65.34 | 2 | 175.1 | 0.6 | 103.9 | 5.1 |
| 3 7 2 | 1.4267 | 65.36 | 2 | 177.3 | 0.7 | 106.4 | 5.3 |
| 0 4 −4 | 1.4219 | 65.60 | 2 | 452.2 | 4.3 | 270.7 | 34.3 |
| 2 3 7 | 1.4088 | 66.29 | 2 | 612.6 | 7.7 | 300.3 | 41.6 |
| 6 1 5 | 1.4076 | 66.36 | 2 | 614.5 | 7.7 | 301.9 | 42.0 |
| 6 5 1 | 1.4028 | 66.61 | 2 | 784.8 | 12.5 | 331.0 | 50.2 |
| 2 7 3 | 1.4026 | 66.62 | 2 | 778.0 | 12.3 | 330.6 | 50.1 |
| 5 3 −2 | 1.3842 | 67.63 | 2 | 345.1 | 2.3 | 20.3 | 0.2 |
| −1 6 1 | 1.3832 | 67.68 | 2 | 340.1 | 2.3 | 19.9 | 0.2 |
| −2 4 4 | 1.3725 | 68.28 | 2 | 82.9 | 0.1 | 63.3 | 1.8 |
| 6 0 0 | 1.3721 | 68.31 | 2 | 85.9 | 0.1 | 62.4 | 1.7 |
| 1 5 6 | 1.3676 | 68.56 | 2 | 164.2 | 0.5 | 103.2 | 4.7 |
| 7 2 3 | 1.3668 | 68.61 | 2 | 168.5 | 0.5 | 105.0 | 4.8 |
| 1 6 5 | 1.3661 | 68.65 | 2 | 59.0 | 0.1 | 68.8 | 2.1 |
| 7 3 2 | 1.3658 | 68.67 | 2 | 69.0 | 0.1 | 65.8 | 1.9 |

### Ordering F2-219

DFT's static cell, in P1, has a = 9.690, b = 10.000 and c = 10.048 Å, with α = 69.0°, β = 63.8° and γ = 64.0°. The thermal strain comes from the learned potential's phonons in twelve strained cells. To first order it is the elastic compliance times Σ E·γ/V, where E is a mode's energy with its zero-point part, γ its Grüneisen tensor and V the volume. At 300 K that gives 0.23%, 0.49% and 0.14% along a, b and c. The cell then has a = 9.712, b = 10.049 and c = 10.062 Å, with α = 69.0°, β = 63.9° and γ = 64.1°, which is 1.0% larger in volume. The fractional coordinates are left as DFT's.

#### Thermal motion

An atom of mass m has U = Σ E·e·e*/(m·ω²), averaged over the mesh's wave vectors and summed over the branches, where E is a mode's energy with its zero-point part and e the atom's part of its eigenvector. These come from the learned potential's harmonic phonons, on a mesh of 6×6×6. A finite mesh misses a little of the longest waves' motion. At 300 K the distinct sites have the following, in Å², with B = 8π²U for the mean.

| Element and Wyckoff letter | x | y | z | Least U | Middle | Greatest | Mean U | B |
| --- | --- | --- | --- | --- | --- | --- | --- | --- |
| Ba a | 0.7494 | 0.8766 | 0.1192 | 0.0051 | 0.0056 | 0.0071 | 0.0059 | 0.47 |
| Ba a | 0.5852 | 0.4548 | 0.2191 | 0.0052 | 0.0055 | 0.0065 | 0.0057 | 0.45 |
| Mo a | 0.0051 | 0.6115 | 0.8823 | 0.0023 | 0.0030 | 0.0033 | 0.0029 | 0.23 |
| Mo a | 0.8347 | 0.2226 | 0.9413 | 0.0024 | 0.0032 | 0.0034 | 0.0030 | 0.24 |
| O a | 0.9179 | 0.2940 | 0.0404 | 0.0030 | 0.0072 | 0.0116 | 0.0073 | 0.57 |
| O a | 0.8281 | 0.5905 | 0.0827 | 0.0040 | 0.0054 | 0.0094 | 0.0063 | 0.50 |
| O a | 0.5085 | 0.7425 | 0.2504 | 0.0040 | 0.0053 | 0.0092 | 0.0061 | 0.48 |
| O a | 0.9236 | 0.5356 | 0.7897 | 0.0029 | 0.0062 | 0.0112 | 0.0068 | 0.54 |
| O a | 0.3367 | 0.8361 | 0.8365 | 0.0039 | 0.0086 | 0.0095 | 0.0073 | 0.58 |
| O a | 0.4945 | 0.4996 | 0.5120 | 0.0041 | 0.0079 | 0.0118 | 0.0079 | 0.63 |
| Pb a | 0.9101 | 0.0713 | 0.2480 | 0.0049 | 0.0115 | 0.0158 | 0.0107 | 0.85 |
| Pb a | 0.7541 | 0.5880 | 0.4183 | 0.0052 | 0.0138 | 0.0230 | 0.0140 | 1.11 |
| Mo a | 0.6602 | 0.2740 | 0.5634 | 0.0024 | 0.0034 | 0.0038 | 0.0032 | 0.25 |
| Mo a | 0.4962 | 0.8944 | 0.6087 | 0.0024 | 0.0033 | 0.0035 | 0.0030 | 0.24 |
| O a | 0.5883 | 0.9564 | 0.7051 | 0.0029 | 0.0066 | 0.0116 | 0.0070 | 0.56 |
| O a | 0.9906 | 0.7521 | 0.2535 | 0.0040 | 0.0057 | 0.0083 | 0.0060 | 0.47 |
| O a | 0.6724 | 0.9131 | 0.4114 | 0.0041 | 0.0055 | 0.0088 | 0.0061 | 0.48 |
| O a | 0.5809 | 0.2055 | 0.4654 | 0.0030 | 0.0062 | 0.0115 | 0.0069 | 0.54 |
| O a | 0.9956 | 0.4957 | 0.4968 | 0.0041 | 0.0081 | 0.0101 | 0.0075 | 0.59 |
| O a | 0.6616 | 0.6642 | 0.6668 | 0.0043 | 0.0077 | 0.0212 | 0.0111 | 0.87 |
| Pb a | 0.5802 | 0.7442 | 0.9209 | 0.0051 | 0.0151 | 0.0424 | 0.0209 | 1.65 |
| Ba a | 0.9168 | 0.7861 | 0.5465 | 0.0052 | 0.0053 | 0.0060 | 0.0055 | 0.43 |
| Mo a | 0.8361 | 0.4392 | 0.7269 | 0.0024 | 0.0032 | 0.0036 | 0.0031 | 0.24 |
| Mo a | 0.6689 | 0.0555 | 0.7790 | 0.0024 | 0.0034 | 0.0039 | 0.0032 | 0.25 |
| O a | 0.7507 | 0.1271 | 0.8732 | 0.0029 | 0.0061 | 0.0105 | 0.0065 | 0.51 |
| O a | 0.6551 | 0.4205 | 0.9216 | 0.0041 | 0.0059 | 0.0105 | 0.0068 | 0.54 |
| O a | 0.8461 | 0.0815 | 0.5814 | 0.0042 | 0.0061 | 0.0103 | 0.0069 | 0.54 |
| O a | 0.2484 | 0.8691 | 0.1329 | 0.0029 | 0.0064 | 0.0100 | 0.0064 | 0.51 |
| O a | 0.1700 | 0.6666 | 0.6677 | 0.0036 | 0.0074 | 0.0101 | 0.0070 | 0.56 |
| O a | 0.8383 | 0.8343 | 0.8289 | 0.0040 | 0.0071 | 0.0125 | 0.0079 | 0.62 |
| Sr a | 0.2457 | 0.3927 | 0.6024 | 0.0056 | 0.0085 | 0.0106 | 0.0082 | 0.65 |
| Sr a | 0.0844 | 0.9463 | 0.7254 | 0.0074 | 0.0093 | 0.0102 | 0.0090 | 0.71 |
| Mo a | 0.4945 | 0.1137 | 0.3933 | 0.0023 | 0.0030 | 0.0035 | 0.0030 | 0.23 |
| Mo a | 0.3307 | 0.7217 | 0.4500 | 0.0024 | 0.0031 | 0.0032 | 0.0029 | 0.23 |
| O a | 0.4066 | 0.8001 | 0.5459 | 0.0029 | 0.0062 | 0.0112 | 0.0068 | 0.53 |
| O a | 0.3205 | 0.0941 | 0.5990 | 0.0041 | 0.0064 | 0.0116 | 0.0073 | 0.58 |
| O a | 0.0166 | 0.2420 | 0.7467 | 0.0041 | 0.0064 | 0.0131 | 0.0079 | 0.62 |
| O a | 0.4150 | 0.0382 | 0.2960 | 0.0030 | 0.0057 | 0.0082 | 0.0056 | 0.44 |
| O a | 0.8388 | 0.3377 | 0.3379 | 0.0047 | 0.0067 | 0.0196 | 0.0103 | 0.82 |
| O a | 0.0058 | 0.0023 | 0.0021 | 0.0041 | 0.0079 | 0.0082 | 0.0067 | 0.53 |
| Sr a | 0.4144 | 0.5681 | 0.7698 | 0.0055 | 0.0096 | 0.0108 | 0.0086 | 0.68 |
| Sr a | 0.2520 | 0.1022 | 0.8982 | 0.0060 | 0.0078 | 0.0104 | 0.0081 | 0.64 |
| Mo a | 0.1698 | 0.7731 | 0.0578 | 0.0023 | 0.0032 | 0.0035 | 0.0030 | 0.24 |
| Mo a | 0.0046 | 0.3953 | 0.1019 | 0.0024 | 0.0033 | 0.0035 | 0.0030 | 0.24 |
| O a | 0.0919 | 0.4591 | 0.1978 | 0.0029 | 0.0070 | 0.0089 | 0.0063 | 0.50 |
| O a | 0.4822 | 0.2506 | 0.7597 | 0.0041 | 0.0064 | 0.0127 | 0.0077 | 0.61 |
| O a | 0.1834 | 0.4086 | 0.9021 | 0.0041 | 0.0064 | 0.0112 | 0.0072 | 0.57 |
| O a | 0.0911 | 0.7070 | 0.9541 | 0.0029 | 0.0065 | 0.0094 | 0.0063 | 0.50 |
| O a | 0.4969 | 0.9915 | 0.9977 | 0.0042 | 0.0077 | 0.0094 | 0.0071 | 0.56 |
| O a | 0.1631 | 0.1656 | 0.1679 | 0.0042 | 0.0078 | 0.0085 | 0.0069 | 0.54 |
| Pb a | 0.0699 | 0.2235 | 0.4207 | 0.0059 | 0.0099 | 0.0176 | 0.0111 | 0.88 |
| Ba a | 0.4193 | 0.2750 | 0.0567 | 0.0046 | 0.0054 | 0.0056 | 0.0052 | 0.41 |
| Mo a | 0.3319 | 0.9387 | 0.2284 | 0.0023 | 0.0031 | 0.0039 | 0.0031 | 0.24 |
| Mo a | 0.1692 | 0.5531 | 0.2772 | 0.0023 | 0.0031 | 0.0033 | 0.0029 | 0.23 |
| O a | 0.2479 | 0.6255 | 0.3769 | 0.0029 | 0.0059 | 0.0076 | 0.0054 | 0.43 |
| O a | 0.1544 | 0.9223 | 0.4287 | 0.0041 | 0.0058 | 0.0089 | 0.0063 | 0.49 |
| O a | 0.3476 | 0.5752 | 0.0752 | 0.0039 | 0.0061 | 0.0087 | 0.0062 | 0.49 |
| O a | 0.7420 | 0.3746 | 0.6334 | 0.0030 | 0.0067 | 0.0158 | 0.0085 | 0.67 |
| O a | 0.6729 | 0.1652 | 0.1702 | 0.0042 | 0.0067 | 0.0077 | 0.0062 | 0.49 |
| O a | 0.3322 | 0.3345 | 0.3371 | 0.0039 | 0.0069 | 0.0091 | 0.0066 | 0.52 |

| T (K) | Mean U of Ba | Mean U of Mo | Mean U of O | Mean U of Pb | Mean U of Sr |
| --- | --- | --- | --- | --- | --- |
| 0 | 0.0012 | 0.0009 | 0.0032 | 0.0015 | 0.0018 |
| 100 | 0.0021 | 0.0013 | 0.0038 | 0.0049 | 0.0032 |
| 200 | 0.0038 | 0.0021 | 0.0053 | 0.0095 | 0.0058 |
| 300 | 0.0056 | 0.0030 | 0.0070 | 0.0142 | 0.0085 |
| 400 | 0.0074 | 0.0040 | 0.0089 | 0.0189 | 0.0112 |
| 600 | 0.0110 | 0.0058 | 0.0129 | 0.0283 | 0.0167 |
| 900 | 0.0165 | 0.0087 | 0.0190 | 0.0424 | 0.0250 |

#### The strongest X-ray line, worked through

For −2 1 1, d = 2.9309 Å, so 2θ = 30.48° and sin θ/λ = 0.1706 per Å. Each element's sum is over its atoms in the calculated cell of 60, and holds their phases and thermal factors.

| Element | f (electrons) | Sum, real part | Imaginary part |
| --- | --- | --- | --- |
| Ba | 46.50 | −3.949 | 0.047 |
| Mo | 34.73 | −11.877 | 0.006 |
| O | 6.12 | 11.686 | 0.019 |
| Pb | 71.91 | −3.878 | −0.039 |
| Sr | 31.26 | −3.911 | −0.074 |

Adding f times each sum gives |F| = 925.7 electrons. The line's strength is |F|² times the number of equivalent reflections, 2, times the Lorentz and polarisation factor (1 + cos²2θ)/(sin²θ·cos θ) = 26.1. Neutrons have the same form without the factor 1 + cos²2θ.

#### Lines

From 2θ = 3.1° to 70°, 122 distinct reflections reach 1% of the strongest for X-rays or for neutrons. Reflections that overlap are listed apart.

| h k l | d (Å) | 2θ (°) | Equivalents | X-ray F (electrons) | X-ray strength (strongest = 100) | Neutron F (fm) | Neutron strength (strongest = 100) |
| --- | --- | --- | --- | --- | --- | --- | --- |
| 0 0 1 | 8.8470 | 9.99 | 2 | 89.6 | 9.3 | 5.2 | 0.4 |
| 1 0 0 | 8.2221 | 10.75 | 2 | 92.8 | 8.6 | 4.7 | 0.3 |
| 1 0 1 | 7.3917 | 11.96 | 2 | 87.8 | 6.2 | 10.0 | 1.1 |
| 1 1 0 | 7.3755 | 11.99 | 2 | 79.2 | 5.1 | 12.5 | 1.7 |
| 0 1 −1 | 5.6987 | 15.54 | 2 | 100.7 | 4.8 | 9.9 | 0.6 |
| 1 −1 0 | 5.2151 | 16.99 | 2 | 62.2 | 1.5 | 54.7 | 16.0 |
| 1 0 −1 | 5.2104 | 17.00 | 2 | 58.0 | 1.3 | 53.6 | 15.3 |
| 1 1 2 | 4.9695 | 17.83 | 2 | 88.5 | 2.8 | 15.3 | 1.1 |
| 1 2 1 | 4.9637 | 17.86 | 2 | 73.3 | 1.9 | 9.0 | 0.4 |
| 1 1 −1 | 4.6800 | 18.95 | 2 | 84.1 | 2.2 | 3.4 | 0.1 |
| 0 0 2 | 4.4235 | 20.06 | 2 | 70.6 | 1.4 | 9.8 | 0.4 |
| 0 2 0 | 4.4222 | 20.06 | 2 | 67.2 | 1.3 | 7.8 | 0.2 |
| −1 1 1 | 4.3202 | 20.54 | 2 | 111.5 | 3.3 | 5.8 | 0.1 |
| 2 2 1 | 4.1772 | 21.25 | 2 | 80.6 | 1.6 | 7.3 | 0.2 |
| 2 2 2 | 3.8737 | 22.94 | 2 | 96.6 | 2.0 | 65.3 | 12.7 |
| 0 1 −2 | 3.6673 | 24.25 | 2 | 76.6 | 1.1 | 6.0 | 0.1 |
| 0 2 −1 | 3.6668 | 24.25 | 2 | 102.1 | 2.0 | 2.6 | 0.0 |
| 1 −2 0 | 3.4439 | 25.85 | 2 | 80.9 | 1.1 | 4.5 | 0.0 |
| 2 −1 0 | 3.3271 | 26.77 | 2 | 104.8 | 1.7 | 4.5 | 0.0 |
| 2 1 3 | 3.2065 | 27.80 | 2 | 320.9 | 14.6 | 47.4 | 4.6 |
| 2 3 1 | 3.2007 | 27.85 | 2 | 184.8 | 4.8 | 29.7 | 1.8 |
| 1 −2 1 | 3.1897 | 27.95 | 2 | 296.7 | 12.4 | 12.8 | 0.3 |
| 1 1 −2 | 3.1865 | 27.98 | 2 | 297.4 | 12.4 | 12.9 | 0.3 |
| 2 2 3 | 3.1384 | 28.42 | 2 | 110.6 | 1.7 | 6.4 | 0.1 |
| 1 0 3 | 3.1314 | 28.48 | 2 | 118.9 | 1.9 | 16.3 | 0.5 |
| 1 2 3 | 3.1108 | 28.67 | 2 | 551.1 | 40.4 | 46.4 | 4.2 |
| 3 1 2 | 3.1102 | 28.68 | 2 | 544.2 | 39.4 | 45.5 | 4.0 |
| 1 3 2 | 3.1091 | 28.69 | 2 | 667.4 | 59.1 | 61.3 | 7.3 |
| 3 2 1 | 3.1066 | 28.71 | 2 | 676.5 | 60.7 | 62.9 | 7.7 |
| 3 2 2 | 3.1056 | 28.72 | 2 | 143.4 | 2.7 | 10.9 | 0.2 |
| −2 1 1 | 2.9309 | 30.48 | 2 | 925.7 | 100.0 | 95.9 | 15.9 |
| 0 2 −2 | 2.8494 | 31.37 | 2 | 768.9 | 64.8 | 72.3 | 8.6 |
| 1 −1 3 | 2.6759 | 33.46 | 2 | 110.7 | 1.2 | 12.3 | 0.2 |
| 1 3 −1 | 2.6725 | 33.50 | 2 | 117.4 | 1.3 | 12.9 | 0.2 |
| 1 3 3 | 2.6503 | 33.79 | 2 | 120.1 | 1.3 | 8.7 | 0.1 |
| 0 1 −3 | 2.6401 | 33.93 | 2 | 143.1 | 1.9 | 19.2 | 0.5 |
| 0 3 −1 | 2.6396 | 33.93 | 2 | 148.8 | 2.0 | 21.4 | 0.6 |
| 2 1 −2 | 2.5632 | 34.98 | 2 | 116.6 | 1.2 | 13.3 | 0.2 |
| 2 4 1 | 2.4732 | 36.29 | 2 | 119.1 | 1.1 | 4.3 | 0.0 |
| 3 0 3 | 2.4639 | 36.44 | 2 | 668.7 | 35.4 | 76.9 | 7.3 |
| 1 1 4 | 2.4632 | 36.45 | 2 | 663.9 | 34.9 | 77.2 | 7.4 |
| 1 4 1 | 2.4608 | 36.48 | 2 | 621.4 | 30.5 | 70.1 | 6.1 |
| 3 3 0 | 2.4585 | 36.52 | 2 | 620.2 | 30.3 | 71.1 | 6.3 |
| 2 −2 2 | 2.3437 | 38.38 | 2 | 141.2 | 1.4 | 20.5 | 0.5 |
| 2 2 −2 | 2.3400 | 38.44 | 2 | 148.1 | 1.5 | 29.8 | 1.0 |
| 0 3 3 | 2.3379 | 38.47 | 2 | 333.7 | 7.8 | 201.2 | 45.6 |
| 4 1 1 | 2.3366 | 38.50 | 2 | 338.0 | 8.0 | 202.3 | 46.0 |
| 2 0 4 | 2.2974 | 39.18 | 2 | 231.6 | 3.6 | 188.0 | 38.5 |
| 2 4 0 | 2.2932 | 39.26 | 2 | 302.3 | 6.1 | 200.7 | 43.7 |
| 4 0 2 | 2.1635 | 41.72 | 2 | 289.5 | 4.9 | 48.3 | 2.3 |
| 0 2 4 | 2.1632 | 41.72 | 2 | 281.3 | 4.6 | 47.2 | 2.2 |
| 0 4 2 | 2.1628 | 41.73 | 2 | 166.3 | 1.6 | 30.1 | 0.9 |
| 4 2 0 | 2.1604 | 41.78 | 2 | 161.4 | 1.5 | 29.2 | 0.8 |
| 1 −3 2 | 2.1253 | 42.50 | 2 | 393.3 | 8.7 | 132.9 | 16.6 |
| 1 2 −3 | 2.1237 | 42.53 | 2 | 388.0 | 8.5 | 133.6 | 16.8 |
| 2 −3 1 | 2.0441 | 44.28 | 2 | 913.1 | 42.8 | 337.7 | 100.0 |
| 2 1 −3 | 2.0419 | 44.33 | 2 | 916.9 | 43.0 | 336.8 | 99.3 |
| 4 4 4 | 1.9368 | 46.87 | 2 | 978.5 | 43.2 | 352.3 | 98.7 |
| −3 2 1 | 1.9262 | 47.15 | 2 | 56.7 | 0.1 | 83.0 | 5.4 |
| −3 1 2 | 1.9255 | 47.16 | 2 | 46.3 | 0.1 | 82.0 | 5.3 |
| 0 3 −3 | 1.8996 | 47.85 | 2 | 152.6 | 1.0 | 8.6 | 0.1 |
| 3 −1 4 | 1.8645 | 48.80 | 2 | 256.1 | 2.7 | 24.8 | 0.5 |
| 1 0 5 | 1.8638 | 48.82 | 2 | 265.0 | 2.9 | 28.5 | 0.6 |
| 1 5 0 | 1.8620 | 48.87 | 2 | 384.9 | 6.1 | 45.1 | 1.5 |
| 3 4 −1 | 1.8606 | 48.91 | 2 | 391.1 | 6.3 | 47.0 | 1.6 |
| 4 3 5 | 1.8349 | 49.64 | 2 | 171.0 | 1.2 | 20.9 | 0.3 |
| 3 4 5 | 1.8163 | 50.19 | 2 | 139.2 | 0.7 | 74.0 | 3.9 |
| 5 3 4 | 1.8159 | 50.20 | 2 | 141.3 | 0.8 | 73.8 | 3.9 |
| 3 5 4 | 1.8154 | 50.21 | 2 | 61.3 | 0.1 | 43.9 | 1.4 |
| 5 4 3 | 1.8146 | 50.24 | 2 | 65.2 | 0.2 | 45.1 | 1.4 |
| 4 −1 3 | 1.8086 | 50.42 | 2 | 99.6 | 0.4 | 83.8 | 4.9 |
| 0 1 5 | 1.8077 | 50.44 | 2 | 92.3 | 0.3 | 80.3 | 4.5 |
| 0 5 1 | 1.8071 | 50.46 | 2 | 58.9 | 0.1 | 69.5 | 3.4 |
| 4 3 −1 | 1.8050 | 50.53 | 2 | 69.5 | 0.2 | 66.5 | 3.1 |
| 3 −3 0 | 1.7384 | 52.61 | 2 | 267.4 | 2.5 | 15.2 | 0.2 |
| 3 0 −3 | 1.7368 | 52.66 | 2 | 272.1 | 2.6 | 17.2 | 0.2 |
| −1 4 3 | 1.7249 | 53.05 | 2 | 562.2 | 10.8 | 89.8 | 5.2 |
| −1 3 4 | 1.7248 | 53.05 | 2 | 480.3 | 7.9 | 77.8 | 3.9 |
| 5 0 1 | 1.7245 | 53.06 | 2 | 462.7 | 7.3 | 73.9 | 3.5 |
| 5 1 0 | 1.7236 | 53.09 | 2 | 583.7 | 11.6 | 93.9 | 5.7 |
| 2 −1 5 | 1.7068 | 53.65 | 2 | 545.9 | 9.9 | 99.7 | 6.3 |
| 2 5 −1 | 1.7042 | 53.74 | 2 | 482.6 | 7.7 | 89.2 | 5.0 |
| 3 3 6 | 1.6565 | 55.42 | 2 | 240.6 | 1.8 | 23.9 | 0.3 |
| 5 2 5 | 1.6565 | 55.42 | 2 | 243.5 | 1.8 | 22.5 | 0.3 |
| 2 5 5 | 1.6163 | 56.92 | 2 | 705.8 | 14.4 | 92.4 | 4.9 |
| 6 3 3 | 1.6154 | 56.96 | 2 | 710.1 | 14.6 | 92.4 | 4.9 |
| 4 2 6 | 1.6033 | 57.43 | 2 | 530.0 | 8.0 | 61.6 | 2.2 |
| 4 6 2 | 1.6004 | 57.54 | 2 | 659.1 | 12.3 | 80.9 | 3.7 |
| 5 −1 2 | 1.5862 | 58.11 | 2 | 543.6 | 8.2 | 49.6 | 1.4 |
| −1 5 2 | 1.5858 | 58.12 | 2 | 501.6 | 7.0 | 42.2 | 1.0 |
| −1 2 5 | 1.5856 | 58.13 | 2 | 528.4 | 7.7 | 46.4 | 1.2 |
| 5 2 −1 | 1.5840 | 58.20 | 2 | 494.5 | 6.7 | 39.9 | 0.9 |
| 1 −4 3 | 1.5692 | 58.80 | 2 | 344.0 | 3.2 | 30.6 | 0.5 |
| 1 3 −4 | 1.5684 | 58.83 | 2 | 350.6 | 3.3 | 33.3 | 0.6 |
| 3 −4 1 | 1.4843 | 62.53 | 2 | 308.9 | 2.2 | 99.8 | 5.0 |
| 3 1 −4 | 1.4827 | 62.60 | 2 | 289.9 | 2.0 | 93.6 | 4.4 |
| 4 −2 4 | 1.4754 | 62.95 | 2 | 504.6 | 5.9 | 97.2 | 4.7 |
| 0 0 6 | 1.4745 | 62.99 | 2 | 499.3 | 5.8 | 95.6 | 4.5 |
| 0 6 0 | 1.4741 | 63.01 | 2 | 443.9 | 4.6 | 87.3 | 3.8 |
| 4 4 −2 | 1.4725 | 63.09 | 2 | 444.3 | 4.6 | 86.8 | 3.7 |
| −4 2 2 | 1.4654 | 63.42 | 2 | 858.1 | 16.8 | 341.3 | 57.2 |
| 3 −2 5 | 1.4553 | 63.92 | 2 | 349.1 | 2.7 | 30.3 | 0.4 |
| 1 −1 6 | 1.4548 | 63.94 | 2 | 347.6 | 2.7 | 28.8 | 0.4 |
| 1 6 −1 | 1.4536 | 64.00 | 2 | 375.0 | 3.1 | 31.3 | 0.5 |
| 3 5 −2 | 1.4527 | 64.04 | 2 | 374.9 | 3.1 | 29.1 | 0.4 |
| 5 1 6 | 1.4327 | 65.05 | 2 | 411.8 | 3.7 | 146.3 | 10.1 |
| 3 2 7 | 1.4325 | 65.06 | 2 | 406.0 | 3.6 | 146.3 | 10.1 |
| 3 7 2 | 1.4304 | 65.17 | 2 | 211.0 | 1.0 | 113.9 | 6.1 |
| 5 6 1 | 1.4296 | 65.21 | 2 | 205.7 | 0.9 | 111.8 | 5.9 |
| 0 4 −4 | 1.4247 | 65.46 | 2 | 456.9 | 4.4 | 271.7 | 34.6 |
| 6 1 5 | 1.4066 | 66.41 | 2 | 638.5 | 8.4 | 308.5 | 43.8 |
| 2 3 7 | 1.4065 | 66.42 | 2 | 639.0 | 8.4 | 306.2 | 43.1 |
| 2 7 3 | 1.4053 | 66.48 | 2 | 757.0 | 11.8 | 328.2 | 49.4 |
| 6 5 1 | 1.4040 | 66.55 | 2 | 763.4 | 12.0 | 328.8 | 49.6 |
| −1 6 1 | 1.3857 | 67.55 | 2 | 312.5 | 1.9 | 14.7 | 0.1 |
| 5 3 −2 | 1.3839 | 67.64 | 2 | 325.4 | 2.1 | 16.6 | 0.1 |
| −2 4 4 | 1.3709 | 68.37 | 2 | 78.4 | 0.1 | 62.6 | 1.7 |
| 6 0 0 | 1.3704 | 68.40 | 2 | 85.7 | 0.1 | 62.7 | 1.7 |
| 1 5 6 | 1.3661 | 68.65 | 2 | 128.1 | 0.3 | 98.1 | 4.2 |
| 1 6 5 | 1.3659 | 68.66 | 2 | 37.2 | 0.0 | 73.8 | 2.4 |
| 7 2 3 | 1.3656 | 68.68 | 2 | 134.8 | 0.3 | 99.9 | 4.4 |
| 7 3 2 | 1.3649 | 68.72 | 2 | 49.3 | 0.0 | 70.9 | 2.2 |

### Limits

As a test, six supercells were drawn from the harmonic phonons' own distribution of displacements, with zero-point motion. This is the rms force that the harmonic constants miss in them, as a share of the whole, at the first of 100, 300 and 600 K where it passes 40%. The test's supercell is smaller than the phonons', and has harmonic constants of its own. A large share need not shift an element's mean frequency much.

| T (K) | All atoms of ordering F2-1 | O | Sr | Mo | Ba | Pb |
| --- | --- | --- | --- | --- | --- | --- |
| 100 | 17% | 14% | 22% | 17% | 16% | 40% |
| 600 | 47% | 45% | 40% | 27% | 30% | 85% |

| T (K) | All atoms of ordering F2-20 | O | Sr | Mo | Ba | Pb |
| --- | --- | --- | --- | --- | --- | --- |
| 300 | 21% | 20% | 26% | 20% | 19% | 44% |

| T (K) | All atoms of ordering F2-219 | Ba | Mo | O | Pb | Sr |
| --- | --- | --- | --- | --- | --- | --- |
| 100 | 17% | 17% | 18% | 15% | 49% | 21% |
| 600 | 51% | 31% | 26% | 49% | 89% | 39% |

Texture, absorption, anomalous scattering and diffuse scattering are left out. Each ordering is periodic, so lines that come only from its order would be weaker, broader or absent in a disordered sample. With the force constants interpolated between the supercell's own wave vectors, ordering F2-219 has imaginary modes down to 0.51i THz, which are left out of any sum that meets them. At q = (0, 1/2, 1/2) in the conventional cell's reciprocal axes, interpolation gives 0.51i THz, and a supercell that holds that wave vector gives 0.48i THz. So the structure may distort when cold, and values that hang on the lowest modes are unsure. In ordering F2-1 47% of the rms force at 600 K isn't harmonic, so its values at that temperature and above are rough. For Pb in ordering F2-1 40% of the rms force isn't harmonic at 100 K, so that element's motion is rough from there. For Pb in ordering F2-20 44% of the rms force isn't harmonic at 300 K, so that element's motion is rough from there. In ordering F2-219 51% of the rms force at 600 K isn't harmonic, so its values at that temperature and above are rough. For Pb in ordering F2-219 49% of the rms force isn't harmonic at 100 K, so that element's motion is rough from there. No separate long-range electric term is added to the phonons, so the splitting of longitudinal from transverse optical modes is missing at Γ and rough near it.

## Local structure and the atoms' vibrations of polymorph F2

The phonons here are calculated in the learned interatomic potential that was used for the structure search.

Total scattering and X-ray absorption fine structure see distances between atoms, blurred by vibration. Neighbours tend to move together, so the blur is less than their separate motions would give. For two atoms joined by the unit vector d, the mean square relative displacement is σ² = d·U₁·d + d·U₂·d − 2⟨(d·u₁)(d·u₂)⟩, where U is an atom's own mean square displacement and the last term is summed over all the phonons with their phases.

Polymorph F2 is an ensemble of orderings. This covers ordering F2-1 (P-1, 30 atoms), ordering F2-20 (P1, 60 atoms) and ordering F2-219 (P1, 60 atoms), which stand for 60%, 33% and 6% of its weight at 300 K, each for itself and for any uncalculated orderings that are assigned to it.

### Ordering F2-1

The phonons are the learned potential's, from a supercell of 3510 atoms and a mesh of 8×8×8 wave vectors. Distances are those of its static structure, with no thermal expansion.

#### Near contacts

Each row is a set of contacts that symmetry makes equal, in the first shell of its two elements. Two elements are listed if their shortest distance is within 1.25 times the larger of their nearest-neighbour distances. A shell ends at the widest gap in their distances that begins within 1.35 times the shortest. σ² is in Å². The last column is the share of the two atoms' separate motion at 300 K that their moving together removes.

| Pair | Length (Å) | In the primitive cell | σ² at 20 K | σ² at 100 K | σ² at 200 K | σ² at 300 K | σ² at 450 K | σ² at 600 K | Correlation |
| --- | --- | --- | --- | --- | --- | --- | --- | --- | --- |
| Sr–O | 2.630 | 2 | 0.0051 | 0.0062 | 0.0090 | 0.0125 | 0.0179 | 0.0235 | 27% |
| Sr–O | 2.638 | 2 | 0.0042 | 0.0048 | 0.0065 | 0.0086 | 0.0122 | 0.0159 | 24% |
| Sr–O | 2.651 | 2 | 0.0051 | 0.0060 | 0.0085 | 0.0117 | 0.0167 | 0.0219 | 26% |
| Sr–O | 2.653 | 2 | 0.0053 | 0.0065 | 0.0095 | 0.0132 | 0.0190 | 0.0250 | 18% |
| Sr–O | 2.669 | 2 | 0.0043 | 0.0053 | 0.0078 | 0.0106 | 0.0151 | 0.0198 | 16% |
| Sr–O | 2.724 | 2 | 0.0047 | 0.0061 | 0.0092 | 0.0128 | 0.0184 | 0.0242 | 10% |
| Sr–O | 2.751 | 2 | 0.0060 | 0.0076 | 0.0116 | 0.0163 | 0.0236 | 0.0312 | 10% |
| Sr–O | 2.845 | 2 | 0.0052 | 0.0068 | 0.0106 | 0.0148 | 0.0215 | 0.0282 | −1% |
| Sr–O | 2.846 | 2 | 0.0052 | 0.0070 | 0.0110 | 0.0154 | 0.0223 | 0.0293 | 1% |
| Sr–O | 2.999 | 2 | 0.0057 | 0.0077 | 0.0121 | 0.0170 | 0.0247 | 0.0326 | 4% |
| Sr–O | 3.007 | 2 | 0.0067 | 0.0098 | 0.0161 | 0.0231 | 0.0338 | 0.0447 | −6% |
| Mo–O | 1.909 | 2 | 0.0020 | 0.0021 | 0.0022 | 0.0025 | 0.0031 | 0.0038 | 52% |
| Mo–O | 1.929 | 2 | 0.0021 | 0.0021 | 0.0023 | 0.0026 | 0.0032 | 0.0039 | 50% |
| Mo–O | 1.934 | 2 | 0.0021 | 0.0022 | 0.0024 | 0.0027 | 0.0034 | 0.0042 | 49% |
| Mo–O | 1.944 | 2 | 0.0021 | 0.0022 | 0.0024 | 0.0028 | 0.0035 | 0.0043 | 48% |
| Mo–O | 1.945 | 2 | 0.0021 | 0.0022 | 0.0024 | 0.0028 | 0.0035 | 0.0043 | 47% |
| Mo–O | 1.958 | 2 | 0.0022 | 0.0023 | 0.0025 | 0.0029 | 0.0037 | 0.0046 | 45% |
| Mo–O | 1.988 | 2 | 0.0023 | 0.0023 | 0.0025 | 0.0029 | 0.0037 | 0.0045 | 64% |
| Mo–O | 1.989 | 2 | 0.0024 | 0.0024 | 0.0026 | 0.0030 | 0.0038 | 0.0047 | 64% |
| Mo–O | 1.989 | 2 | 0.0023 | 0.0024 | 0.0025 | 0.0029 | 0.0037 | 0.0046 | 64% |
| Mo–O | 1.998 | 2 | 0.0024 | 0.0024 | 0.0026 | 0.0030 | 0.0038 | 0.0048 | 63% |
| Mo–O | 2.001 | 2 | 0.0024 | 0.0024 | 0.0026 | 0.0030 | 0.0038 | 0.0047 | 62% |
| Mo–O | 2.004 | 2 | 0.0024 | 0.0024 | 0.0026 | 0.0030 | 0.0038 | 0.0047 | 61% |
| Mo–O | 2.112 | 2 | 0.0027 | 0.0028 | 0.0033 | 0.0039 | 0.0052 | 0.0065 | 42% |
| Mo–O | 2.154 | 2 | 0.0029 | 0.0031 | 0.0037 | 0.0045 | 0.0061 | 0.0078 | 37% |
| Mo–O | 2.164 | 2 | 0.0030 | 0.0032 | 0.0038 | 0.0048 | 0.0064 | 0.0082 | 36% |
| Mo–O | 2.165 | 2 | 0.0029 | 0.0031 | 0.0037 | 0.0045 | 0.0060 | 0.0076 | 37% |
| Mo–O | 2.171 | 2 | 0.0031 | 0.0033 | 0.0039 | 0.0049 | 0.0066 | 0.0084 | 36% |
| Mo–O | 2.182 | 2 | 0.0031 | 0.0034 | 0.0041 | 0.0051 | 0.0069 | 0.0089 | 33% |
| Ba–O | 2.767 | 2 | 0.0043 | 0.0050 | 0.0069 | 0.0093 | 0.0133 | 0.0173 | 25% |
| Ba–O | 2.785 | 2 | 0.0041 | 0.0047 | 0.0064 | 0.0086 | 0.0121 | 0.0158 | 25% |
| Ba–O | 2.794 | 2 | 0.0048 | 0.0057 | 0.0081 | 0.0111 | 0.0159 | 0.0208 | 26% |
| Ba–O | 2.806 | 2 | 0.0042 | 0.0052 | 0.0075 | 0.0103 | 0.0147 | 0.0193 | 20% |
| Ba–O | 2.806 | 2 | 0.0039 | 0.0050 | 0.0072 | 0.0099 | 0.0141 | 0.0184 | 15% |
| Ba–O | 2.814 | 2 | 0.0044 | 0.0051 | 0.0071 | 0.0097 | 0.0138 | 0.0180 | 27% |
| Ba–O | 2.826 | 2 | 0.0040 | 0.0049 | 0.0070 | 0.0095 | 0.0136 | 0.0178 | 18% |
| Ba–O | 2.839 | 2 | 0.0043 | 0.0053 | 0.0078 | 0.0107 | 0.0153 | 0.0201 | 16% |
| Ba–O | 2.860 | 2 | 0.0045 | 0.0055 | 0.0080 | 0.0109 | 0.0156 | 0.0205 | 17% |
| Ba–O | 2.883 | 2 | 0.0045 | 0.0054 | 0.0078 | 0.0106 | 0.0152 | 0.0199 | 20% |
| Ba–O | 2.900 | 2 | 0.0048 | 0.0059 | 0.0085 | 0.0117 | 0.0169 | 0.0221 | 18% |
| Pb–O | 2.392 | 2 | 0.0043 | 0.0059 | 0.0090 | 0.0124 | 0.0179 | 0.0236 | 27% |
| Pb–O | 2.415 | 2 | 0.0042 | 0.0051 | 0.0073 | 0.0099 | 0.0141 | 0.0185 | 26% |
| Pb–O | 2.471 | 2 | 0.0058 | 0.0114 | 0.0197 | 0.0286 | 0.0422 | 0.0559 | −9% |
| Ba–Pb | 3.301 | 2 | 0.0015 | 0.0022 | 0.0037 | 0.0053 | 0.0078 | 0.0104 | 50% |
| Ba–Pb | 3.755 | 2 | 0.0027 | 0.0064 | 0.0120 | 0.0178 | 0.0266 | 0.0354 | 40% |

Where a shell is narrow, a measurement sees its thermal σ² and the static variance of its lengths added together. By kind, and split at any gap of over 0.2 Å, these are:

| Pair | Contacts in the primitive cell | Mean length (Å) | Static variance (Å²) | Thermal σ² at 20 K (Å²) | At 300 K | Range of lengths (Å) | Range of σ² at 300 K |
| --- | --- | --- | --- | --- | --- | --- | --- |
| Sr–O | 22 | 2.765 | 0.0179 | 0.0052 | 0.0142 | 2.630 to 3.007 | 0.0086 to 0.0231 |
| Mo–O | 36 | 2.030 | 0.0090 | 0.0025 | 0.0034 | 1.909 to 2.182 | 0.0025 to 0.0051 |
| Ba–O | 22 | 2.825 | 0.0016 | 0.0043 | 0.0102 | 2.767 to 2.900 | 0.0086 to 0.0117 |
| Pb–O | 6 | 2.426 | 0.0011 | 0.0048 | 0.0170 | 2.392 to 2.471 | 0.0099 to 0.0286 |
| Ba–Pb from 3.30 Å | 2 | 3.301 | 0.0000 | 0.0015 | 0.0053 | 3.301 to 3.301 | 0.0053 to 0.0053 |
| Ba–Pb from 3.75 Å | 2 | 3.755 | 0.0000 | 0.0027 | 0.0178 | 3.755 to 3.755 | 0.0178 to 0.0178 |

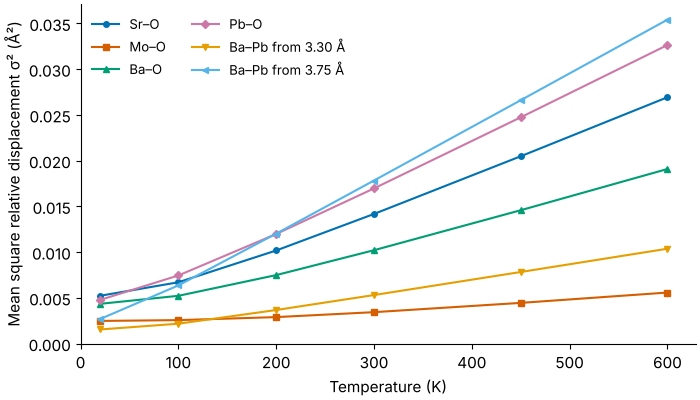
The mean σ² of each kind of near contact in ordering F2-1. A stiff bond has a small value that rises slowly.

#### Pair distribution

Every pair within 13.5 Å adds a Gaussian of variance σ² at its distance. With ρᵢⱼ(r) the pairs of two elements per Å and per atom, each counted from both of its atoms, ρ the atoms per Å³ and w an element's weight, G(r) = Σ wᵢ·wⱼ·ρᵢⱼ(r)/(⟨w⟩²·r) − 4πr·ρ. Here ρ = 1/12.692. For X-rays w is taken as the atomic number, and for neutrons it is the natural element's scattering length in pymatgen's table. At 300 K, in 1/Å²:

| r (Å) | X-rays | neutrons |
| --- | --- | --- |
| 1.20 | −1.19 | −1.19 |
| 1.30 | −1.29 | −1.29 |
| 1.40 | −1.39 | −1.39 |
| 1.50 | −1.49 | −1.49 |
| 1.60 | −1.58 | −1.58 |
| 1.70 | −1.68 | −1.68 |
| 1.80 | −1.71 | −1.64 |
| 1.90 | −0.16 | 1.28 |
| 2.00 | 0.49 | 2.57 |
| 2.10 | −0.96 | −0.03 |
| 2.20 | −1.13 | −0.31 |
| 2.30 | −1.72 | −1.47 |
| 2.40 | −1.01 | −1.17 |
| 2.50 | −0.14 | −0.62 |
| 2.60 | −1.33 | −0.13 |
| 2.70 | −0.45 | 2.97 |
| 2.80 | 0.32 | 5.85 |
| 2.90 | −0.40 | 3.78 |
| 3.00 | −1.52 | 0.09 |
| 3.10 | −1.14 | −1.10 |
| 3.20 | 0.22 | −0.83 |
| 3.30 | 2.11 | −0.50 |
| 3.40 | 3.87 | −0.70 |
| 3.50 | 5.97 | −0.58 |
| 3.60 | 3.38 | −1.39 |
| 3.70 | 0.25 | −2.29 |
| 3.80 | 0.23 | −1.69 |
| 3.90 | 0.03 | −1.32 |
| 4.00 | −2.11 | −2.09 |
| 4.10 | −2.80 | −1.68 |
| 4.20 | −2.05 | −1.02 |
| 4.30 | 0.36 | 0.40 |
| 4.40 | 1.77 | 1.37 |
| 4.50 | 2.20 | 1.83 |
| 4.60 | 2.18 | 2.45 |
| 4.70 | 1.02 | 2.84 |
| 4.80 | 0.10 | 3.61 |
| 4.90 | −0.73 | 3.26 |
| 5.00 | −1.70 | 0.90 |
| 5.10 | −2.29 | −1.37 |
| 5.20 | −2.30 | −2.51 |
| 5.30 | −1.96 | −3.04 |
| 5.40 | −1.90 | −3.18 |
| 5.50 | −1.96 | −2.51 |
| 5.60 | −1.86 | −1.34 |
| 5.70 | −0.34 | −0.01 |
| 5.80 | 1.86 | 1.51 |
| 5.90 | −0.33 | 0.51 |
| 6.00 | −1.24 | 0.44 |
| 6.10 | −0.98 | 0.52 |
| 6.20 | −0.09 | 0.88 |
| 6.30 | 1.70 | 2.26 |
| 6.40 | 2.83 | 2.23 |
| 6.50 | 2.78 | 0.62 |
| 6.60 | 1.65 | −0.76 |
| 6.70 | 0.45 | −1.58 |
| 6.80 | 0.00 | −2.10 |
| 6.90 | 0.26 | −2.11 |
| 7.00 | 1.05 | −1.22 |
| 7.10 | −0.59 | −0.95 |
| 7.20 | −1.42 | −0.40 |
| 7.30 | 0.57 | 2.19 |
| 7.40 | 4.64 | 5.99 |
| 7.50 | 3.43 | 4.95 |
| 7.60 | −0.53 | 0.80 |
| 7.70 | −1.46 | −1.35 |
| 7.80 | −2.24 | −2.80 |
| 7.90 | −2.07 | −3.12 |
| 8.00 | −1.45 | −2.54 |

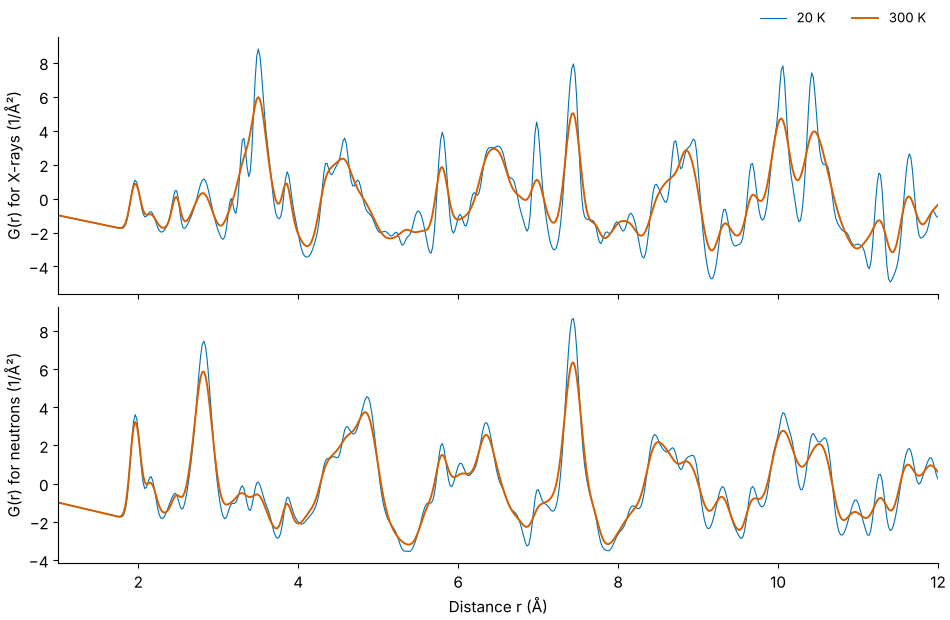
The reduced pair distribution function of ordering F2-1 at 20 and 300 K, weighted for X-rays and for neutrons. The peaks' widths come from harmonic vibration alone, with no instrument's blur.

#### Kinetic energies and isotopes

An atom's kinetic energy K is half of its share of every mode's energy, and its mean force constant is its mass times its mean square angular frequency. K exceeds the classical 3kT/2 by an amount that, when hot, goes as the force constant over the mass, so among one element's sites the stiffest draws the heavy isotopes most. Modes too soft to count elsewhere are given their classical energy here. For a nominal isotope one unit heavier than the element's mean mass m, whether or not it has one, ln β = (K/kT − 3/2)/(m + 1), to first order in the mass. For the first site below at 300 K that is (53.963/25.852 − 1.5)/(16.00 + 1) = 34.55×10⁻³. Between two phases at equilibrium the difference of their 1000 ln β is the vibrational part of the fractionation, per thousand. In the heaviest elements the nucleus's size matters more.

| Element | Atoms | Nearest neighbour (Å) | K at 20 K (meV) | K at 300 K | K at 600 K | Force constant (N/m) | 1000 ln β at 300 K | At 600 K |
| --- | --- | --- | --- | --- | --- | --- | --- | --- |
| O | 2 | 1.929 | 41.474 | 53.963 | 85.802 | 216 | 34.55 | 9.38 |
| O | 2 | 1.989 | 40.693 | 53.455 | 85.492 | 207 | 33.40 | 9.03 |
| O | 2 | 1.988 | 40.798 | 53.524 | 85.534 | 209 | 33.56 | 9.08 |
| O | 2 | 1.944 | 39.497 | 53.002 | 85.277 | 202 | 32.37 | 8.79 |
| O | 1 | 2.112 | 34.935 | 49.573 | 83.255 | 147 | 24.56 | 6.48 |
| O | 2 | 2.154 | 34.828 | 49.308 | 83.091 | 143 | 23.96 | 6.30 |
| O | 2 | 1.909 | 42.431 | 54.522 | 86.115 | 224 | 35.83 | 9.74 |
| O | 2 | 1.989 | 41.395 | 53.754 | 85.644 | 211 | 34.08 | 9.20 |
| O | 2 | 2.164 | 33.169 | 48.439 | 82.618 | 131 | 21.98 | 5.76 |
| O | 1 | 2.171 | 31.488 | 47.723 | 82.236 | 121 | 20.36 | 5.33 |
| Sr | 2 | 2.630 | 11.414 | 40.027 | 78.187 | 88 | 0.55 | 0.14 |
| Mo | 2 | 1.909 | 24.313 | 44.737 | 80.673 | 482 | 2.38 | 0.62 |
| Mo | 2 | 1.929 | 24.468 | 44.768 | 80.687 | 484 | 2.39 | 0.62 |
| Mo | 2 | 1.934 | 24.722 | 44.840 | 80.720 | 489 | 2.42 | 0.63 |
| Ba | 2 | 2.767 | 10.883 | 39.887 | 78.115 | 122 | 0.31 | 0.08 |
| Pb | 2 | 2.392 | 7.409 | 39.413 | 77.877 | 106 | 0.12 | 0.03 |

### Ordering F2-20

The phonons are the learned potential's, from a supercell of 3180 atoms and a mesh of 6×6×6 wave vectors. Distances are those of its static structure, with no thermal expansion.

#### Near contacts

Each row is a set of contacts that symmetry makes equal, in the first shell of its two elements. Two elements are listed if their shortest distance is within 1.25 times the larger of their nearest-neighbour distances. A shell ends at the widest gap in their distances that begins within 1.35 times the shortest. σ² is in Å². The last column is the share of the two atoms' separate motion at 300 K that their moving together removes.

| Pair | Length (Å) | In the primitive cell | σ² at 20 K | σ² at 100 K | σ² at 200 K | σ² at 300 K | σ² at 450 K | σ² at 600 K | Correlation |
| --- | --- | --- | --- | --- | --- | --- | --- | --- | --- |
| Sr–O | 2.547 | 1 | 0.0041 | 0.0045 | 0.0058 | 0.0076 | 0.0107 | 0.0139 | 32% |
| Sr–O | 2.592 | 1 | 0.0047 | 0.0055 | 0.0078 | 0.0106 | 0.0151 | 0.0197 | 29% |
| Sr–O | 2.609 | 1 | 0.0042 | 0.0046 | 0.0061 | 0.0081 | 0.0114 | 0.0149 | 28% |
| Sr–O | 2.621 | 1 | 0.0043 | 0.0048 | 0.0065 | 0.0087 | 0.0122 | 0.0159 | 26% |
| Sr–O | 2.651 | 1 | 0.0053 | 0.0064 | 0.0095 | 0.0131 | 0.0188 | 0.0247 | 22% |
| Sr–O | 2.652 | 1 | 0.0058 | 0.0073 | 0.0110 | 0.0154 | 0.0223 | 0.0293 | 20% |
| Sr–O | 2.664 | 1 | 0.0051 | 0.0060 | 0.0087 | 0.0119 | 0.0171 | 0.0224 | 22% |
| Sr–O | 2.669 | 1 | 0.0052 | 0.0062 | 0.0091 | 0.0125 | 0.0180 | 0.0236 | 20% |
| Sr–O | 2.671 | 1 | 0.0054 | 0.0065 | 0.0097 | 0.0134 | 0.0193 | 0.0253 | 17% |
| Sr–O | 2.672 | 1 | 0.0058 | 0.0071 | 0.0107 | 0.0149 | 0.0216 | 0.0284 | 18% |
| Sr–O | 2.672 | 1 | 0.0052 | 0.0062 | 0.0090 | 0.0124 | 0.0178 | 0.0233 | 22% |
| Sr–O | 2.672 | 1 | 0.0053 | 0.0065 | 0.0095 | 0.0132 | 0.0190 | 0.0250 | 17% |
| Sr–O | 2.678 | 1 | 0.0053 | 0.0065 | 0.0097 | 0.0134 | 0.0193 | 0.0254 | 21% |
| Sr–O | 2.680 | 1 | 0.0052 | 0.0063 | 0.0091 | 0.0126 | 0.0181 | 0.0237 | 21% |
| Sr–O | 2.681 | 1 | 0.0052 | 0.0065 | 0.0098 | 0.0136 | 0.0196 | 0.0257 | 18% |
| Sr–O | 2.682 | 1 | 0.0052 | 0.0065 | 0.0096 | 0.0133 | 0.0192 | 0.0253 | 17% |
| Sr–O | 2.682 | 1 | 0.0044 | 0.0054 | 0.0080 | 0.0109 | 0.0156 | 0.0204 | 15% |
| Sr–O | 2.693 | 1 | 0.0045 | 0.0055 | 0.0082 | 0.0112 | 0.0160 | 0.0210 | 14% |
| Sr–O | 2.697 | 1 | 0.0046 | 0.0059 | 0.0088 | 0.0122 | 0.0175 | 0.0230 | 12% |
| Sr–O | 2.702 | 1 | 0.0046 | 0.0055 | 0.0079 | 0.0107 | 0.0152 | 0.0200 | 20% |
| Sr–O | 2.703 | 1 | 0.0047 | 0.0059 | 0.0087 | 0.0120 | 0.0173 | 0.0226 | 14% |
| Sr–O | 2.715 | 1 | 0.0054 | 0.0069 | 0.0104 | 0.0144 | 0.0208 | 0.0274 | 12% |
| Sr–O | 2.736 | 1 | 0.0047 | 0.0060 | 0.0091 | 0.0125 | 0.0180 | 0.0237 | 9% |
| Sr–O | 2.743 | 1 | 0.0048 | 0.0061 | 0.0092 | 0.0127 | 0.0183 | 0.0240 | 8% |
| Sr–O | 2.757 | 1 | 0.0051 | 0.0066 | 0.0101 | 0.0141 | 0.0204 | 0.0268 | 7% |
| Sr–O | 2.760 | 1 | 0.0061 | 0.0078 | 0.0121 | 0.0170 | 0.0248 | 0.0326 | 8% |
| Sr–O | 2.763 | 1 | 0.0061 | 0.0077 | 0.0119 | 0.0166 | 0.0242 | 0.0318 | 8% |
| Sr–O | 2.807 | 1 | 0.0052 | 0.0070 | 0.0108 | 0.0152 | 0.0220 | 0.0289 | 3% |
| Sr–O | 2.833 | 1 | 0.0053 | 0.0069 | 0.0108 | 0.0151 | 0.0219 | 0.0288 | 1% |
| Sr–O | 2.837 | 1 | 0.0052 | 0.0069 | 0.0106 | 0.0149 | 0.0216 | 0.0284 | 0% |
| Sr–O | 2.843 | 1 | 0.0053 | 0.0070 | 0.0109 | 0.0152 | 0.0220 | 0.0290 | −1% |
| Sr–O | 2.852 | 1 | 0.0053 | 0.0072 | 0.0112 | 0.0158 | 0.0229 | 0.0301 | −1% |
| Sr–O | 2.852 | 1 | 0.0053 | 0.0071 | 0.0110 | 0.0155 | 0.0225 | 0.0296 | 0% |
| Sr–O | 2.867 | 1 | 0.0054 | 0.0073 | 0.0116 | 0.0163 | 0.0236 | 0.0311 | −2% |
| Sr–O | 2.875 | 1 | 0.0068 | 0.0096 | 0.0157 | 0.0225 | 0.0329 | 0.0435 | 5% |
| Sr–O | 2.896 | 1 | 0.0055 | 0.0075 | 0.0117 | 0.0165 | 0.0239 | 0.0316 | −3% |
| Sr–O | 2.936 | 1 | 0.0065 | 0.0091 | 0.0147 | 0.0208 | 0.0305 | 0.0403 | 0% |
| Sr–O | 2.942 | 1 | 0.0056 | 0.0076 | 0.0119 | 0.0167 | 0.0243 | 0.0320 | −6% |
| Sr–O | 2.963 | 1 | 0.0058 | 0.0080 | 0.0126 | 0.0179 | 0.0260 | 0.0343 | 5% |
| Sr–O | 2.967 | 1 | 0.0057 | 0.0076 | 0.0119 | 0.0168 | 0.0244 | 0.0322 | 7% |
| Sr–O | 2.971 | 1 | 0.0062 | 0.0083 | 0.0132 | 0.0186 | 0.0271 | 0.0358 | 5% |
| Sr–O | 2.972 | 1 | 0.0070 | 0.0100 | 0.0164 | 0.0235 | 0.0344 | 0.0455 | −2% |
| Sr–O | 2.979 | 1 | 0.0057 | 0.0077 | 0.0121 | 0.0170 | 0.0247 | 0.0326 | 5% |
| Sr–O | 2.995 | 1 | 0.0057 | 0.0077 | 0.0121 | 0.0170 | 0.0247 | 0.0326 | 4% |
| Mo–O | 1.909 | 1 | 0.0020 | 0.0021 | 0.0023 | 0.0025 | 0.0032 | 0.0039 | 52% |
| Mo–O | 1.910 | 1 | 0.0020 | 0.0020 | 0.0022 | 0.0025 | 0.0030 | 0.0037 | 52% |
| Mo–O | 1.916 | 1 | 0.0021 | 0.0021 | 0.0023 | 0.0026 | 0.0033 | 0.0040 | 50% |
| Mo–O | 1.918 | 1 | 0.0021 | 0.0021 | 0.0023 | 0.0026 | 0.0032 | 0.0040 | 50% |
| Mo–O | 1.923 | 1 | 0.0020 | 0.0021 | 0.0022 | 0.0025 | 0.0031 | 0.0038 | 50% |
| Mo–O | 1.925 | 1 | 0.0020 | 0.0021 | 0.0022 | 0.0025 | 0.0031 | 0.0038 | 51% |
| Mo–O | 1.927 | 1 | 0.0020 | 0.0021 | 0.0023 | 0.0025 | 0.0032 | 0.0039 | 51% |
| Mo–O | 1.931 | 1 | 0.0021 | 0.0021 | 0.0023 | 0.0027 | 0.0033 | 0.0041 | 49% |
| Mo–O | 1.932 | 1 | 0.0021 | 0.0021 | 0.0023 | 0.0027 | 0.0033 | 0.0041 | 49% |
| Mo–O | 1.933 | 1 | 0.0021 | 0.0021 | 0.0023 | 0.0026 | 0.0033 | 0.0040 | 49% |
| Mo–O | 1.933 | 1 | 0.0022 | 0.0022 | 0.0024 | 0.0028 | 0.0035 | 0.0043 | 47% |
| Mo–O | 1.936 | 1 | 0.0021 | 0.0022 | 0.0024 | 0.0027 | 0.0034 | 0.0042 | 48% |
| Mo–O | 1.937 | 1 | 0.0021 | 0.0022 | 0.0024 | 0.0027 | 0.0034 | 0.0042 | 48% |
| Mo–O | 1.938 | 1 | 0.0021 | 0.0022 | 0.0024 | 0.0028 | 0.0035 | 0.0043 | 47% |
| Mo–O | 1.940 | 1 | 0.0021 | 0.0022 | 0.0024 | 0.0028 | 0.0035 | 0.0043 | 47% |
| Mo–O | 1.941 | 1 | 0.0021 | 0.0021 | 0.0023 | 0.0027 | 0.0033 | 0.0041 | 49% |
| Mo–O | 1.946 | 1 | 0.0021 | 0.0021 | 0.0024 | 0.0027 | 0.0034 | 0.0042 | 47% |
| Mo–O | 1.947 | 1 | 0.0022 | 0.0022 | 0.0025 | 0.0028 | 0.0035 | 0.0044 | 46% |
| Mo–O | 1.947 | 1 | 0.0021 | 0.0022 | 0.0024 | 0.0027 | 0.0035 | 0.0043 | 47% |
| Mo–O | 1.952 | 1 | 0.0022 | 0.0022 | 0.0025 | 0.0028 | 0.0036 | 0.0044 | 45% |
| Mo–O | 1.953 | 1 | 0.0022 | 0.0023 | 0.0025 | 0.0029 | 0.0037 | 0.0046 | 45% |
| Mo–O | 1.955 | 1 | 0.0022 | 0.0022 | 0.0025 | 0.0028 | 0.0036 | 0.0044 | 46% |
| Mo–O | 1.958 | 1 | 0.0022 | 0.0023 | 0.0025 | 0.0029 | 0.0037 | 0.0046 | 44% |
| Mo–O | 1.965 | 1 | 0.0022 | 0.0022 | 0.0025 | 0.0028 | 0.0036 | 0.0044 | 46% |
| Mo–O | 1.967 | 1 | 0.0022 | 0.0022 | 0.0024 | 0.0027 | 0.0034 | 0.0042 | 65% |
| Mo–O | 1.969 | 1 | 0.0022 | 0.0022 | 0.0024 | 0.0027 | 0.0033 | 0.0041 | 65% |
| Mo–O | 1.977 | 1 | 0.0023 | 0.0023 | 0.0025 | 0.0029 | 0.0036 | 0.0045 | 65% |
| Mo–O | 1.978 | 1 | 0.0023 | 0.0023 | 0.0025 | 0.0028 | 0.0035 | 0.0043 | 65% |
| Mo–O | 1.981 | 1 | 0.0023 | 0.0023 | 0.0025 | 0.0029 | 0.0036 | 0.0044 | 64% |
| Mo–O | 1.984 | 1 | 0.0023 | 0.0023 | 0.0025 | 0.0028 | 0.0036 | 0.0044 | 64% |
| Mo–O | 1.986 | 1 | 0.0023 | 0.0023 | 0.0025 | 0.0029 | 0.0037 | 0.0045 | 63% |
| Mo–O | 1.988 | 1 | 0.0023 | 0.0024 | 0.0026 | 0.0029 | 0.0037 | 0.0046 | 65% |
| Mo–O | 1.991 | 1 | 0.0023 | 0.0024 | 0.0026 | 0.0030 | 0.0037 | 0.0046 | 64% |
| Mo–O | 1.992 | 1 | 0.0024 | 0.0024 | 0.0026 | 0.0030 | 0.0038 | 0.0047 | 63% |
| Mo–O | 1.993 | 1 | 0.0023 | 0.0024 | 0.0025 | 0.0029 | 0.0037 | 0.0045 | 63% |
| Mo–O | 1.995 | 1 | 0.0023 | 0.0024 | 0.0025 | 0.0029 | 0.0037 | 0.0045 | 64% |
| Mo–O | 1.996 | 1 | 0.0024 | 0.0024 | 0.0026 | 0.0029 | 0.0037 | 0.0046 | 63% |
| Mo–O | 2.000 | 1 | 0.0024 | 0.0024 | 0.0026 | 0.0030 | 0.0037 | 0.0046 | 63% |
| Mo–O | 2.005 | 1 | 0.0024 | 0.0024 | 0.0026 | 0.0030 | 0.0038 | 0.0047 | 61% |
| Mo–O | 2.005 | 1 | 0.0024 | 0.0024 | 0.0026 | 0.0030 | 0.0038 | 0.0047 | 62% |
| Mo–O | 2.005 | 1 | 0.0024 | 0.0024 | 0.0026 | 0.0030 | 0.0039 | 0.0048 | 63% |
| Mo–O | 2.006 | 1 | 0.0024 | 0.0024 | 0.0026 | 0.0030 | 0.0038 | 0.0048 | 62% |
| Mo–O | 2.007 | 1 | 0.0024 | 0.0025 | 0.0027 | 0.0031 | 0.0040 | 0.0050 | 63% |
| Mo–O | 2.009 | 1 | 0.0024 | 0.0024 | 0.0026 | 0.0030 | 0.0038 | 0.0047 | 62% |
| Mo–O | 2.009 | 1 | 0.0024 | 0.0024 | 0.0026 | 0.0030 | 0.0037 | 0.0046 | 61% |
| Mo–O | 2.012 | 1 | 0.0024 | 0.0024 | 0.0026 | 0.0030 | 0.0039 | 0.0048 | 62% |
| Mo–O | 2.022 | 1 | 0.0025 | 0.0026 | 0.0028 | 0.0033 | 0.0042 | 0.0053 | 61% |
| Mo–O | 2.026 | 1 | 0.0025 | 0.0025 | 0.0027 | 0.0031 | 0.0040 | 0.0050 | 60% |
| Mo–O | 2.106 | 1 | 0.0027 | 0.0028 | 0.0032 | 0.0039 | 0.0051 | 0.0065 | 43% |
| Mo–O | 2.107 | 1 | 0.0027 | 0.0028 | 0.0032 | 0.0039 | 0.0051 | 0.0065 | 43% |
| Mo–O | 2.110 | 1 | 0.0027 | 0.0028 | 0.0033 | 0.0040 | 0.0052 | 0.0066 | 42% |
| Mo–O | 2.116 | 1 | 0.0028 | 0.0029 | 0.0034 | 0.0041 | 0.0055 | 0.0069 | 41% |
| Mo–O | 2.120 | 1 | 0.0027 | 0.0029 | 0.0033 | 0.0040 | 0.0053 | 0.0067 | 42% |
| Mo–O | 2.122 | 1 | 0.0028 | 0.0030 | 0.0035 | 0.0042 | 0.0056 | 0.0071 | 40% |
| Mo–O | 2.145 | 1 | 0.0029 | 0.0031 | 0.0037 | 0.0045 | 0.0060 | 0.0077 | 37% |
| Mo–O | 2.151 | 1 | 0.0029 | 0.0031 | 0.0036 | 0.0045 | 0.0060 | 0.0076 | 38% |
| Mo–O | 2.154 | 1 | 0.0029 | 0.0031 | 0.0036 | 0.0044 | 0.0059 | 0.0075 | 39% |
| Mo–O | 2.159 | 1 | 0.0029 | 0.0031 | 0.0037 | 0.0045 | 0.0060 | 0.0077 | 38% |
| Mo–O | 2.161 | 1 | 0.0029 | 0.0030 | 0.0036 | 0.0044 | 0.0059 | 0.0074 | 39% |
| Mo–O | 2.165 | 1 | 0.0029 | 0.0031 | 0.0036 | 0.0044 | 0.0059 | 0.0075 | 39% |
| Mo–O | 2.165 | 1 | 0.0029 | 0.0031 | 0.0037 | 0.0045 | 0.0061 | 0.0077 | 37% |
| Mo–O | 2.166 | 1 | 0.0030 | 0.0032 | 0.0038 | 0.0047 | 0.0063 | 0.0081 | 37% |
| Mo–O | 2.171 | 1 | 0.0030 | 0.0032 | 0.0038 | 0.0047 | 0.0064 | 0.0081 | 37% |
| Mo–O | 2.172 | 1 | 0.0030 | 0.0032 | 0.0038 | 0.0047 | 0.0063 | 0.0080 | 37% |
| Mo–O | 2.173 | 1 | 0.0030 | 0.0032 | 0.0038 | 0.0047 | 0.0063 | 0.0080 | 37% |
| Mo–O | 2.174 | 1 | 0.0030 | 0.0032 | 0.0038 | 0.0047 | 0.0063 | 0.0080 | 37% |
| Mo–O | 2.175 | 1 | 0.0031 | 0.0033 | 0.0039 | 0.0049 | 0.0065 | 0.0084 | 36% |
| Mo–O | 2.178 | 1 | 0.0031 | 0.0033 | 0.0039 | 0.0049 | 0.0065 | 0.0084 | 36% |
| Mo–O | 2.181 | 1 | 0.0031 | 0.0033 | 0.0040 | 0.0050 | 0.0068 | 0.0087 | 35% |
| Mo–O | 2.183 | 1 | 0.0031 | 0.0032 | 0.0039 | 0.0048 | 0.0065 | 0.0083 | 36% |
| Mo–O | 2.208 | 1 | 0.0032 | 0.0034 | 0.0041 | 0.0052 | 0.0070 | 0.0090 | 34% |
| Mo–O | 2.209 | 1 | 0.0032 | 0.0034 | 0.0041 | 0.0051 | 0.0069 | 0.0089 | 35% |
| Ba–O | 2.705 | 1 | 0.0037 | 0.0041 | 0.0053 | 0.0069 | 0.0097 | 0.0126 | 32% |
| Ba–O | 2.709 | 1 | 0.0041 | 0.0046 | 0.0063 | 0.0084 | 0.0118 | 0.0154 | 30% |
| Ba–O | 2.749 | 1 | 0.0041 | 0.0048 | 0.0066 | 0.0088 | 0.0125 | 0.0163 | 26% |
| Ba–O | 2.751 | 1 | 0.0042 | 0.0048 | 0.0066 | 0.0088 | 0.0125 | 0.0163 | 26% |
| Ba–O | 2.755 | 1 | 0.0039 | 0.0047 | 0.0066 | 0.0090 | 0.0128 | 0.0167 | 23% |
| Ba–O | 2.770 | 1 | 0.0041 | 0.0046 | 0.0063 | 0.0084 | 0.0118 | 0.0154 | 27% |
| Ba–O | 2.770 | 1 | 0.0042 | 0.0049 | 0.0068 | 0.0092 | 0.0131 | 0.0171 | 25% |
| Ba–O | 2.774 | 1 | 0.0047 | 0.0054 | 0.0077 | 0.0105 | 0.0150 | 0.0196 | 27% |
| Ba–O | 2.779 | 1 | 0.0040 | 0.0048 | 0.0068 | 0.0092 | 0.0131 | 0.0171 | 21% |
| Ba–O | 2.780 | 1 | 0.0047 | 0.0054 | 0.0077 | 0.0104 | 0.0149 | 0.0195 | 25% |
| Ba–O | 2.787 | 1 | 0.0041 | 0.0050 | 0.0072 | 0.0098 | 0.0139 | 0.0182 | 21% |
| Ba–O | 2.792 | 1 | 0.0042 | 0.0050 | 0.0071 | 0.0097 | 0.0138 | 0.0180 | 22% |
| Ba–O | 2.794 | 1 | 0.0040 | 0.0048 | 0.0068 | 0.0092 | 0.0130 | 0.0170 | 19% |
| Ba–O | 2.796 | 1 | 0.0040 | 0.0049 | 0.0070 | 0.0095 | 0.0136 | 0.0178 | 19% |
| Ba–O | 2.800 | 1 | 0.0040 | 0.0047 | 0.0064 | 0.0085 | 0.0121 | 0.0158 | 25% |
| Ba–O | 2.800 | 1 | 0.0040 | 0.0045 | 0.0062 | 0.0082 | 0.0116 | 0.0151 | 26% |
| Ba–O | 2.804 | 1 | 0.0039 | 0.0047 | 0.0066 | 0.0090 | 0.0127 | 0.0166 | 18% |
| Ba–O | 2.809 | 1 | 0.0044 | 0.0052 | 0.0073 | 0.0099 | 0.0140 | 0.0184 | 21% |
| Ba–O | 2.813 | 1 | 0.0041 | 0.0050 | 0.0072 | 0.0098 | 0.0140 | 0.0184 | 18% |
| Ba–O | 2.816 | 1 | 0.0040 | 0.0048 | 0.0069 | 0.0094 | 0.0133 | 0.0175 | 17% |
| Ba–O | 2.817 | 1 | 0.0042 | 0.0051 | 0.0074 | 0.0101 | 0.0144 | 0.0188 | 17% |
| Ba–O | 2.823 | 1 | 0.0042 | 0.0051 | 0.0073 | 0.0099 | 0.0141 | 0.0185 | 18% |
| Ba–O | 2.823 | 1 | 0.0039 | 0.0047 | 0.0067 | 0.0091 | 0.0129 | 0.0169 | 17% |
| Ba–O | 2.825 | 1 | 0.0049 | 0.0058 | 0.0084 | 0.0115 | 0.0165 | 0.0217 | 20% |
| Ba–O | 2.828 | 1 | 0.0044 | 0.0051 | 0.0072 | 0.0097 | 0.0138 | 0.0181 | 26% |
| Ba–O | 2.834 | 1 | 0.0046 | 0.0055 | 0.0078 | 0.0107 | 0.0152 | 0.0200 | 20% |
| Ba–O | 2.838 | 1 | 0.0040 | 0.0049 | 0.0071 | 0.0096 | 0.0137 | 0.0179 | 16% |
| Ba–O | 2.838 | 1 | 0.0044 | 0.0053 | 0.0076 | 0.0103 | 0.0147 | 0.0193 | 18% |
| Ba–O | 2.843 | 1 | 0.0045 | 0.0053 | 0.0077 | 0.0104 | 0.0149 | 0.0196 | 24% |
| Ba–O | 2.845 | 1 | 0.0044 | 0.0051 | 0.0072 | 0.0097 | 0.0138 | 0.0181 | 24% |
| Ba–O | 2.848 | 1 | 0.0045 | 0.0052 | 0.0075 | 0.0102 | 0.0145 | 0.0190 | 24% |
| Ba–O | 2.849 | 1 | 0.0042 | 0.0051 | 0.0073 | 0.0100 | 0.0142 | 0.0186 | 15% |
| Ba–O | 2.850 | 1 | 0.0040 | 0.0049 | 0.0071 | 0.0097 | 0.0138 | 0.0180 | 15% |
| Ba–O | 2.853 | 1 | 0.0051 | 0.0060 | 0.0088 | 0.0121 | 0.0175 | 0.0229 | 19% |
| Ba–O | 2.856 | 1 | 0.0044 | 0.0052 | 0.0075 | 0.0102 | 0.0145 | 0.0190 | 17% |
| Ba–O | 2.856 | 1 | 0.0040 | 0.0050 | 0.0073 | 0.0100 | 0.0142 | 0.0186 | 13% |
| Ba–O | 2.857 | 1 | 0.0042 | 0.0051 | 0.0074 | 0.0101 | 0.0145 | 0.0190 | 14% |
| Ba–O | 2.863 | 1 | 0.0045 | 0.0053 | 0.0075 | 0.0103 | 0.0147 | 0.0192 | 22% |
| Ba–O | 2.863 | 1 | 0.0048 | 0.0057 | 0.0082 | 0.0112 | 0.0161 | 0.0211 | 18% |
| Ba–O | 2.866 | 1 | 0.0046 | 0.0055 | 0.0079 | 0.0108 | 0.0155 | 0.0203 | 21% |
| Ba–O | 2.875 | 1 | 0.0048 | 0.0057 | 0.0082 | 0.0113 | 0.0162 | 0.0213 | 18% |
| Ba–O | 2.877 | 1 | 0.0048 | 0.0058 | 0.0084 | 0.0115 | 0.0165 | 0.0217 | 14% |
| Ba–O | 2.910 | 1 | 0.0046 | 0.0055 | 0.0079 | 0.0109 | 0.0156 | 0.0204 | 19% |
| Ba–O | 2.921 | 1 | 0.0047 | 0.0056 | 0.0081 | 0.0111 | 0.0160 | 0.0209 | 18% |
| Pb–O | 2.355 | 1 | 0.0039 | 0.0050 | 0.0072 | 0.0098 | 0.0140 | 0.0184 | 37% |
| Pb–O | 2.370 | 1 | 0.0040 | 0.0050 | 0.0072 | 0.0099 | 0.0141 | 0.0184 | 32% |
| Pb–O | 2.377 | 1 | 0.0040 | 0.0049 | 0.0069 | 0.0093 | 0.0133 | 0.0174 | 38% |
| Pb–O | 2.379 | 1 | 0.0041 | 0.0050 | 0.0072 | 0.0098 | 0.0140 | 0.0183 | 34% |
| Pb–O | 2.404 | 1 | 0.0044 | 0.0062 | 0.0095 | 0.0132 | 0.0191 | 0.0251 | 23% |
| Pb–O | 2.406 | 1 | 0.0043 | 0.0052 | 0.0074 | 0.0101 | 0.0145 | 0.0190 | 25% |
| Pb–O | 2.418 | 1 | 0.0046 | 0.0063 | 0.0097 | 0.0136 | 0.0197 | 0.0259 | 20% |
| Pb–O | 2.424 | 1 | 0.0041 | 0.0050 | 0.0071 | 0.0097 | 0.0139 | 0.0181 | 24% |
| Pb–O | 2.454 | 1 | 0.0050 | 0.0078 | 0.0127 | 0.0180 | 0.0264 | 0.0348 | 8% |
| Pb–O | 2.469 | 1 | 0.0043 | 0.0054 | 0.0079 | 0.0108 | 0.0155 | 0.0204 | 17% |
| Pb–O | 2.476 | 1 | 0.0054 | 0.0090 | 0.0150 | 0.0214 | 0.0314 | 0.0416 | 3% |
| Ba–Sr | 3.260 | 1 | 0.0019 | 0.0024 | 0.0039 | 0.0055 | 0.0080 | 0.0106 | 43% |
| Ba–Sr | 3.815 | 1 | 0.0025 | 0.0036 | 0.0062 | 0.0091 | 0.0134 | 0.0177 | 28% |
| Ba–Sr | 3.869 | 1 | 0.0027 | 0.0040 | 0.0070 | 0.0102 | 0.0151 | 0.0201 | 25% |
| Ba–Sr | 3.871 | 1 | 0.0026 | 0.0038 | 0.0066 | 0.0097 | 0.0143 | 0.0189 | 26% |
| Ba–Sr | 3.900 | 1 | 0.0027 | 0.0043 | 0.0075 | 0.0110 | 0.0162 | 0.0216 | 23% |
| Ba–Sr | 3.914 | 1 | 0.0027 | 0.0043 | 0.0074 | 0.0109 | 0.0161 | 0.0213 | 24% |
| Ba–Sr | 3.923 | 1 | 0.0028 | 0.0043 | 0.0075 | 0.0109 | 0.0162 | 0.0214 | 24% |
| Ba–Sr | 3.931 | 1 | 0.0027 | 0.0042 | 0.0074 | 0.0108 | 0.0160 | 0.0213 | 24% |
| Ba–Pb | 3.283 | 1 | 0.0015 | 0.0021 | 0.0036 | 0.0052 | 0.0076 | 0.0101 | 50% |
| Ba–Pb | 3.310 | 1 | 0.0016 | 0.0022 | 0.0038 | 0.0054 | 0.0080 | 0.0106 | 50% |
| Ba–Pb | 3.325 | 1 | 0.0016 | 0.0022 | 0.0038 | 0.0055 | 0.0081 | 0.0108 | 49% |
| Ba–Pb | 3.692 | 1 | 0.0021 | 0.0040 | 0.0073 | 0.0108 | 0.0161 | 0.0214 | 36% |
| Ba–Pb | 3.733 | 1 | 0.0024 | 0.0049 | 0.0091 | 0.0134 | 0.0199 | 0.0265 | 36% |
| Ba–Pb | 3.788 | 1 | 0.0026 | 0.0056 | 0.0106 | 0.0156 | 0.0233 | 0.0310 | 36% |
| Ba–Pb | 3.831 | 1 | 0.0021 | 0.0039 | 0.0071 | 0.0104 | 0.0155 | 0.0206 | 28% |
| Ba–Pb | 4.150 | 1 | 0.0025 | 0.0053 | 0.0099 | 0.0146 | 0.0218 | 0.0290 | 16% |

Where a shell is narrow, a measurement sees its thermal σ² and the static variance of its lengths added together. By kind, and split at any gap of over 0.2 Å, these are:

| Pair | Contacts in the primitive cell | Mean length (Å) | Static variance (Å²) | Thermal σ² at 20 K (Å²) | At 300 K | Range of lengths (Å) | Range of σ² at 300 K |
| --- | --- | --- | --- | --- | --- | --- | --- |
| Sr–O | 44 | 2.767 | 0.0149 | 0.0053 | 0.0144 | 2.547 to 2.995 | 0.0076 to 0.0235 |
| Mo–O | 72 | 2.030 | 0.0091 | 0.0025 | 0.0034 | 1.909 to 2.209 | 0.0025 to 0.0052 |
| Ba–O | 44 | 2.818 | 0.0021 | 0.0043 | 0.0098 | 2.705 to 2.921 | 0.0069 to 0.0121 |
| Pb–O | 11 | 2.412 | 0.0015 | 0.0044 | 0.0123 | 2.355 to 2.476 | 0.0093 to 0.0214 |
| Ba–Sr from 3.26 Å | 1 | 3.260 | 0.0000 | 0.0019 | 0.0055 | 3.260 to 3.260 | 0.0055 to 0.0055 |
| Ba–Sr from 3.81 Å | 7 | 3.889 | 0.0014 | 0.0027 | 0.0104 | 3.815 to 3.931 | 0.0091 to 0.0110 |
| Ba–Pb from 3.28 Å | 3 | 3.306 | 0.0003 | 0.0016 | 0.0054 | 3.283 to 3.325 | 0.0052 to 0.0055 |
| Ba–Pb from 3.69 Å | 4 | 3.761 | 0.0028 | 0.0023 | 0.0126 | 3.692 to 3.831 | 0.0104 to 0.0156 |
| Ba–Pb from 4.15 Å | 1 | 4.150 | 0.0000 | 0.0025 | 0.0146 | 4.150 to 4.150 | 0.0146 to 0.0146 |

#### Pair distribution

Every pair within 13.5 Å adds a Gaussian of variance σ² at its distance. With ρᵢⱼ(r) the pairs of two elements per Å and per atom, each counted from both of its atoms, ρ the atoms per Å³ and w an element's weight, G(r) = Σ wᵢ·wⱼ·ρᵢⱼ(r)/(⟨w⟩²·r) − 4πr·ρ. Here ρ = 1/12.697. For X-rays w is taken as the atomic number, and for neutrons it is the natural element's scattering length in pymatgen's table. At 300 K, in 1/Å²:

| r (Å) | X-rays | neutrons |
| --- | --- | --- |
| 1.20 | −1.19 | −1.19 |
| 1.30 | −1.29 | −1.29 |
| 1.40 | −1.39 | −1.39 |
| 1.50 | −1.48 | −1.48 |
| 1.60 | −1.58 | −1.58 |
| 1.70 | −1.68 | −1.68 |
| 1.80 | −1.71 | −1.65 |
| 1.90 | −0.15 | 1.31 |
| 2.00 | 0.45 | 2.49 |
| 2.10 | −0.94 | 0.02 |
| 2.20 | −1.18 | −0.39 |
| 2.30 | −1.72 | −1.46 |
| 2.40 | −1.11 | −1.22 |
| 2.50 | −0.09 | −0.62 |
| 2.60 | −1.32 | −0.18 |
| 2.70 | −0.42 | 2.89 |
| 2.80 | 0.36 | 6.00 |
| 2.90 | −0.38 | 3.99 |
| 3.00 | −1.57 | 0.03 |
| 3.10 | −1.16 | −1.13 |
| 3.20 | 0.14 | −0.81 |
| 3.30 | 1.96 | −0.57 |
| 3.40 | 4.09 | −0.71 |
| 3.50 | 5.52 | −0.72 |
| 3.60 | 3.02 | −1.50 |
| 3.70 | 0.70 | −2.13 |
| 3.80 | 0.72 | −1.51 |
| 3.90 | 0.16 | −1.26 |
| 4.00 | −2.32 | −2.15 |
| 4.10 | −2.85 | −1.80 |
| 4.20 | −1.93 | −1.11 |
| 4.30 | 0.40 | 0.47 |
| 4.40 | 2.03 | 1.53 |
| 4.50 | 2.39 | 1.78 |
| 4.60 | 2.04 | 2.32 |
| 4.70 | 0.90 | 2.85 |
| 4.80 | 0.08 | 3.70 |
| 4.90 | −0.72 | 3.31 |
| 5.00 | −1.49 | 1.01 |
| 5.10 | −2.09 | −1.27 |
| 5.20 | −2.65 | −2.67 |
| 5.30 | −2.73 | −3.30 |
| 5.40 | −2.30 | −3.26 |
| 5.50 | −1.87 | −2.44 |
| 5.60 | −1.62 | −1.23 |
| 5.70 | 0.04 | 0.10 |
| 5.80 | 1.82 | 1.45 |
| 5.90 | −0.37 | 0.43 |
| 6.00 | −1.25 | 0.49 |
| 6.10 | −0.77 | 0.74 |
| 6.20 | 0.21 | 0.93 |
| 6.30 | 1.75 | 2.00 |
| 6.40 | 2.78 | 2.17 |
| 6.50 | 2.72 | 0.72 |
| 6.60 | 1.54 | −0.78 |
| 6.70 | 0.71 | −1.54 |
| 6.80 | 0.35 | −2.01 |
| 6.90 | 0.21 | −2.15 |
| 7.00 | 0.57 | −1.51 |
| 7.10 | −0.81 | −1.14 |
| 7.20 | −1.32 | −0.28 |
| 7.30 | 0.73 | 2.50 |
| 7.40 | 4.41 | 5.97 |
| 7.50 | 3.39 | 4.86 |
| 7.60 | −0.47 | 0.85 |
| 7.70 | −1.63 | −1.35 |
| 7.80 | −2.32 | −2.82 |
| 7.90 | −1.96 | −3.11 |
| 8.00 | −1.39 | −2.61 |

#### Kinetic energies and isotopes

An atom's kinetic energy K is half of its share of every mode's energy, and its mean force constant is its mass times its mean square angular frequency. K exceeds the classical 3kT/2 by an amount that, when hot, goes as the force constant over the mass, so among one element's sites the stiffest draws the heavy isotopes most. Modes too soft to count elsewhere are given their classical energy here. For a nominal isotope one unit heavier than the element's mean mass m, whether or not it has one, ln β = (K/kT − 3/2)/(m + 1), to first order in the mass. For the first site below at 300 K that is (54.113/25.852 − 1.5)/(16.00 + 1) = 34.90×10⁻³. Between two phases at equilibrium the difference of their 1000 ln β is the vibrational part of the fractionation, per thousand. In the heaviest elements the nucleus's size matters more.

| Element | Atoms | Nearest neighbour (Å) | K at 20 K (meV) | K at 300 K | K at 600 K | Force constant (N/m) | 1000 ln β at 300 K | At 600 K |
| --- | --- | --- | --- | --- | --- | --- | --- | --- |
| O | 1 | 1.927 | 41.582 | 54.113 | 85.899 | 219 | 34.90 | 9.49 |
| O | 1 | 1.969 | 40.903 | 53.708 | 85.652 | 212 | 33.97 | 9.21 |
| O | 1 | 1.967 | 40.674 | 53.511 | 85.534 | 209 | 33.53 | 9.08 |
| O | 1 | 1.941 | 39.212 | 53.054 | 85.334 | 204 | 32.49 | 8.85 |
| O | 1 | 2.110 | 35.572 | 49.871 | 83.416 | 152 | 25.24 | 6.67 |
| O | 1 | 2.116 | 34.296 | 49.134 | 83.005 | 141 | 23.57 | 6.20 |
| O | 1 | 1.931 | 41.041 | 53.808 | 85.719 | 214 | 34.20 | 9.29 |
| O | 1 | 1.988 | 40.739 | 53.389 | 85.440 | 206 | 33.25 | 8.97 |
| O | 1 | 1.981 | 40.875 | 53.458 | 85.479 | 207 | 33.40 | 9.01 |
| O | 1 | 1.925 | 42.343 | 54.524 | 86.125 | 225 | 35.83 | 9.75 |
| O | 1 | 2.208 | 31.327 | 47.500 | 82.106 | 117 | 19.85 | 5.18 |
| O | 1 | 2.174 | 33.870 | 48.763 | 82.790 | 135 | 22.72 | 5.96 |
| O | 1 | 1.916 | 41.441 | 53.869 | 85.734 | 214 | 34.34 | 9.30 |
| O | 1 | 1.978 | 40.727 | 53.432 | 85.473 | 207 | 33.35 | 9.01 |
| O | 1 | 1.993 | 41.308 | 53.665 | 85.588 | 210 | 33.88 | 9.14 |
| O | 1 | 1.910 | 42.602 | 54.770 | 86.277 | 229 | 36.39 | 9.92 |
| O | 1 | 2.159 | 35.151 | 49.484 | 83.187 | 145 | 24.36 | 6.41 |
| O | 1 | 2.165 | 34.463 | 49.146 | 83.005 | 141 | 23.59 | 6.20 |
| O | 1 | 1.933 | 41.145 | 53.522 | 85.513 | 208 | 33.55 | 9.05 |
| O | 1 | 1.992 | 40.854 | 53.556 | 85.551 | 209 | 33.63 | 9.10 |
| O | 1 | 1.977 | 40.750 | 53.534 | 85.544 | 209 | 33.58 | 9.09 |
| O | 1 | 1.947 | 39.684 | 53.048 | 85.295 | 202 | 32.47 | 8.80 |
| O | 1 | 2.173 | 33.700 | 48.659 | 82.731 | 133 | 22.49 | 5.89 |
| O | 1 | 2.106 | 35.118 | 49.705 | 83.330 | 149 | 24.86 | 6.57 |
| O | 1 | 1.938 | 39.708 | 52.944 | 85.223 | 200 | 32.23 | 8.72 |
| O | 1 | 1.991 | 40.790 | 53.530 | 85.535 | 208 | 33.57 | 9.08 |
| O | 1 | 1.984 | 40.835 | 53.568 | 85.560 | 209 | 33.66 | 9.11 |
| O | 1 | 1.923 | 42.239 | 54.404 | 86.049 | 222 | 35.56 | 9.66 |
| O | 1 | 2.145 | 33.281 | 48.657 | 82.749 | 134 | 22.48 | 5.91 |
| O | 1 | 2.166 | 33.212 | 48.474 | 82.638 | 131 | 22.06 | 5.78 |
| O | 1 | 1.909 | 41.610 | 54.031 | 85.835 | 217 | 34.71 | 9.42 |
| O | 1 | 1.986 | 41.209 | 53.621 | 85.566 | 209 | 33.77 | 9.11 |
| O | 1 | 1.995 | 41.105 | 53.618 | 85.572 | 209 | 33.77 | 9.12 |
| O | 1 | 1.918 | 41.669 | 54.094 | 85.879 | 218 | 34.85 | 9.47 |
| O | 1 | 2.151 | 34.813 | 49.315 | 83.096 | 143 | 23.98 | 6.30 |
| O | 1 | 2.171 | 32.802 | 48.216 | 82.495 | 127 | 21.48 | 5.62 |
| Sr | 1 | 2.678 | 10.851 | 39.897 | 78.121 | 79 | 0.49 | 0.12 |
| Sr | 1 | 2.547 | 11.732 | 40.120 | 78.234 | 95 | 0.59 | 0.15 |
| Sr | 1 | 2.621 | 11.277 | 39.995 | 78.171 | 86 | 0.53 | 0.13 |
| Sr | 1 | 2.609 | 11.403 | 40.029 | 78.188 | 88 | 0.55 | 0.14 |
| Mo | 1 | 1.923 | 24.889 | 44.992 | 80.811 | 504 | 2.48 | 0.65 |
| Mo | 1 | 1.933 | 24.700 | 44.813 | 80.704 | 486 | 2.41 | 0.63 |
| Mo | 1 | 1.932 | 24.486 | 44.741 | 80.668 | 481 | 2.38 | 0.62 |
| Mo | 1 | 1.936 | 24.635 | 44.786 | 80.691 | 484 | 2.40 | 0.63 |
| Mo | 1 | 1.918 | 24.411 | 44.803 | 80.712 | 488 | 2.40 | 0.63 |
| Mo | 1 | 1.916 | 24.545 | 44.810 | 80.709 | 488 | 2.41 | 0.63 |
| Mo | 1 | 1.925 | 24.519 | 44.801 | 80.705 | 487 | 2.40 | 0.63 |
| Mo | 1 | 1.933 | 24.340 | 44.635 | 80.608 | 471 | 2.34 | 0.61 |
| Mo | 1 | 1.937 | 24.930 | 44.929 | 80.767 | 496 | 2.45 | 0.64 |
| Mo | 1 | 1.927 | 24.331 | 44.705 | 80.651 | 478 | 2.36 | 0.62 |
| Mo | 1 | 1.910 | 24.624 | 44.880 | 80.752 | 495 | 2.43 | 0.64 |
| Mo | 1 | 1.909 | 24.178 | 44.664 | 80.633 | 476 | 2.35 | 0.61 |
| Ba | 1 | 2.705 | 11.159 | 39.958 | 78.151 | 130 | 0.33 | 0.08 |
| Ba | 1 | 2.770 | 11.031 | 39.915 | 78.129 | 125 | 0.32 | 0.08 |
| Ba | 1 | 2.751 | 10.974 | 39.904 | 78.123 | 124 | 0.31 | 0.08 |
| Ba | 1 | 2.749 | 10.849 | 39.879 | 78.111 | 121 | 0.31 | 0.08 |
| Pb | 1 | 2.377 | 7.380 | 39.379 | 77.860 | 100 | 0.11 | 0.03 |
| Pb | 1 | 2.370 | 7.766 | 39.458 | 77.900 | 114 | 0.13 | 0.03 |
| Pb | 1 | 2.355 | 7.506 | 39.414 | 77.878 | 106 | 0.12 | 0.03 |
| Pb | 1 | 2.404 | 7.290 | 39.391 | 77.866 | 102 | 0.11 | 0.03 |

### Ordering F2-219

The phonons are the learned potential's, from a supercell of 3180 atoms and a mesh of 6×6×6 wave vectors. Distances are those of its static structure, with no thermal expansion.

#### Near contacts

Each row is a set of contacts that symmetry makes equal, in the first shell of its two elements. Two elements are listed if their shortest distance is within 1.25 times the larger of their nearest-neighbour distances. A shell ends at the widest gap in their distances that begins within 1.35 times the shortest. σ² is in Å². The last column is the share of the two atoms' separate motion at 300 K that their moving together removes.

| Pair | Length (Å) | In the primitive cell | σ² at 20 K | σ² at 100 K | σ² at 200 K | σ² at 300 K | σ² at 450 K | σ² at 600 K | Correlation |
| --- | --- | --- | --- | --- | --- | --- | --- | --- | --- |
| Sr–O | 2.576 | 1 | 0.0042 | 0.0047 | 0.0062 | 0.0083 | 0.0117 | 0.0152 | 29% |
| Sr–O | 2.593 | 1 | 0.0041 | 0.0046 | 0.0061 | 0.0081 | 0.0113 | 0.0147 | 30% |
| Sr–O | 2.600 | 1 | 0.0049 | 0.0059 | 0.0085 | 0.0117 | 0.0167 | 0.0220 | 33% |
| Sr–O | 2.608 | 1 | 0.0048 | 0.0057 | 0.0082 | 0.0112 | 0.0160 | 0.0210 | 27% |
| Sr–O | 2.617 | 1 | 0.0049 | 0.0057 | 0.0082 | 0.0112 | 0.0160 | 0.0209 | 31% |
| Sr–O | 2.621 | 1 | 0.0050 | 0.0062 | 0.0090 | 0.0125 | 0.0179 | 0.0235 | 26% |
| Sr–O | 2.637 | 1 | 0.0050 | 0.0059 | 0.0085 | 0.0116 | 0.0166 | 0.0217 | 28% |
| Sr–O | 2.641 | 1 | 0.0051 | 0.0063 | 0.0093 | 0.0129 | 0.0185 | 0.0243 | 24% |
| Sr–O | 2.644 | 1 | 0.0051 | 0.0061 | 0.0088 | 0.0121 | 0.0173 | 0.0227 | 28% |
| Sr–O | 2.648 | 1 | 0.0045 | 0.0052 | 0.0072 | 0.0097 | 0.0137 | 0.0179 | 22% |
| Sr–O | 2.656 | 1 | 0.0046 | 0.0055 | 0.0077 | 0.0105 | 0.0150 | 0.0196 | 25% |
| Sr–O | 2.686 | 1 | 0.0053 | 0.0065 | 0.0096 | 0.0132 | 0.0191 | 0.0250 | 18% |
| Sr–O | 2.704 | 1 | 0.0064 | 0.0088 | 0.0141 | 0.0200 | 0.0292 | 0.0386 | 8% |
| Sr–O | 2.707 | 1 | 0.0063 | 0.0085 | 0.0134 | 0.0189 | 0.0275 | 0.0363 | 12% |
| Sr–O | 2.708 | 1 | 0.0056 | 0.0072 | 0.0109 | 0.0153 | 0.0221 | 0.0291 | 18% |
| Sr–O | 2.711 | 1 | 0.0056 | 0.0074 | 0.0115 | 0.0161 | 0.0233 | 0.0307 | 11% |
| Sr–O | 2.740 | 1 | 0.0050 | 0.0066 | 0.0103 | 0.0143 | 0.0208 | 0.0273 | 7% |
| Sr–O | 2.746 | 1 | 0.0057 | 0.0075 | 0.0116 | 0.0162 | 0.0235 | 0.0310 | 8% |
| Sr–O | 2.747 | 1 | 0.0060 | 0.0076 | 0.0118 | 0.0166 | 0.0240 | 0.0317 | 10% |
| Sr–O | 2.748 | 1 | 0.0061 | 0.0078 | 0.0122 | 0.0171 | 0.0249 | 0.0328 | 10% |
| Sr–O | 2.766 | 1 | 0.0061 | 0.0082 | 0.0128 | 0.0181 | 0.0263 | 0.0347 | 5% |
| Sr–O | 2.777 | 1 | 0.0053 | 0.0072 | 0.0113 | 0.0159 | 0.0230 | 0.0303 | 6% |
| Sr–O | 2.779 | 1 | 0.0053 | 0.0074 | 0.0117 | 0.0165 | 0.0240 | 0.0317 | 3% |
| Sr–O | 2.787 | 1 | 0.0054 | 0.0076 | 0.0120 | 0.0170 | 0.0247 | 0.0325 | 5% |
| Sr–O | 2.791 | 1 | 0.0053 | 0.0070 | 0.0109 | 0.0153 | 0.0222 | 0.0292 | 4% |
| Sr–O | 2.813 | 1 | 0.0059 | 0.0078 | 0.0122 | 0.0172 | 0.0251 | 0.0330 | 16% |
| Sr–O | 2.814 | 1 | 0.0054 | 0.0071 | 0.0111 | 0.0155 | 0.0225 | 0.0296 | 3% |
| Sr–O | 2.815 | 1 | 0.0056 | 0.0079 | 0.0126 | 0.0179 | 0.0260 | 0.0343 | 0% |
| Sr–O | 2.819 | 1 | 0.0055 | 0.0077 | 0.0122 | 0.0173 | 0.0251 | 0.0331 | −1% |
| Sr–O | 2.836 | 1 | 0.0055 | 0.0077 | 0.0122 | 0.0173 | 0.0251 | 0.0331 | 0% |
| Sr–O | 2.836 | 1 | 0.0057 | 0.0076 | 0.0119 | 0.0167 | 0.0243 | 0.0320 | 12% |
| Sr–O | 2.850 | 1 | 0.0053 | 0.0071 | 0.0110 | 0.0155 | 0.0225 | 0.0296 | 0% |
| Sr–O | 2.851 | 1 | 0.0056 | 0.0078 | 0.0124 | 0.0176 | 0.0256 | 0.0337 | −1% |
| Sr–O | 2.856 | 1 | 0.0058 | 0.0078 | 0.0122 | 0.0172 | 0.0251 | 0.0330 | 13% |
| Sr–O | 2.866 | 1 | 0.0056 | 0.0079 | 0.0127 | 0.0179 | 0.0261 | 0.0344 | −3% |
| Sr–O | 2.870 | 1 | 0.0067 | 0.0103 | 0.0172 | 0.0247 | 0.0362 | 0.0479 | 3% |
| Sr–O | 2.877 | 1 | 0.0053 | 0.0073 | 0.0114 | 0.0160 | 0.0232 | 0.0306 | 0% |
| Sr–O | 2.897 | 1 | 0.0055 | 0.0079 | 0.0128 | 0.0181 | 0.0263 | 0.0348 | −9% |
| Sr–O | 2.907 | 1 | 0.0060 | 0.0081 | 0.0128 | 0.0181 | 0.0264 | 0.0348 | 10% |
| Sr–O | 2.918 | 1 | 0.0058 | 0.0079 | 0.0125 | 0.0176 | 0.0256 | 0.0338 | 11% |
| Sr–O | 2.918 | 1 | 0.0055 | 0.0078 | 0.0125 | 0.0177 | 0.0258 | 0.0340 | −3% |
| Sr–O | 2.922 | 1 | 0.0063 | 0.0093 | 0.0152 | 0.0217 | 0.0317 | 0.0419 | 1% |
| Sr–O | 2.946 | 1 | 0.0059 | 0.0085 | 0.0138 | 0.0195 | 0.0285 | 0.0377 | −5% |
| Sr–O | 2.975 | 1 | 0.0064 | 0.0099 | 0.0164 | 0.0235 | 0.0345 | 0.0457 | −8% |
| Mo–O | 1.901 | 1 | 0.0020 | 0.0021 | 0.0022 | 0.0025 | 0.0031 | 0.0038 | 53% |
| Mo–O | 1.910 | 1 | 0.0020 | 0.0020 | 0.0022 | 0.0025 | 0.0031 | 0.0038 | 53% |
| Mo–O | 1.911 | 1 | 0.0020 | 0.0021 | 0.0022 | 0.0025 | 0.0031 | 0.0038 | 53% |
| Mo–O | 1.912 | 1 | 0.0020 | 0.0021 | 0.0023 | 0.0026 | 0.0032 | 0.0040 | 51% |
| Mo–O | 1.913 | 1 | 0.0020 | 0.0020 | 0.0022 | 0.0025 | 0.0031 | 0.0037 | 53% |
| Mo–O | 1.915 | 1 | 0.0020 | 0.0020 | 0.0022 | 0.0025 | 0.0030 | 0.0037 | 54% |
| Mo–O | 1.927 | 1 | 0.0021 | 0.0022 | 0.0024 | 0.0027 | 0.0034 | 0.0042 | 48% |
| Mo–O | 1.927 | 1 | 0.0021 | 0.0021 | 0.0023 | 0.0026 | 0.0033 | 0.0040 | 50% |
| Mo–O | 1.930 | 1 | 0.0021 | 0.0022 | 0.0024 | 0.0027 | 0.0034 | 0.0042 | 49% |
| Mo–O | 1.931 | 1 | 0.0021 | 0.0022 | 0.0024 | 0.0027 | 0.0034 | 0.0042 | 48% |
| Mo–O | 1.937 | 1 | 0.0022 | 0.0022 | 0.0024 | 0.0027 | 0.0034 | 0.0042 | 48% |
| Mo–O | 1.939 | 1 | 0.0021 | 0.0022 | 0.0024 | 0.0027 | 0.0034 | 0.0042 | 48% |
| Mo–O | 1.940 | 1 | 0.0021 | 0.0022 | 0.0024 | 0.0028 | 0.0035 | 0.0043 | 48% |
| Mo–O | 1.940 | 1 | 0.0021 | 0.0022 | 0.0024 | 0.0028 | 0.0035 | 0.0043 | 48% |
| Mo–O | 1.941 | 1 | 0.0021 | 0.0022 | 0.0024 | 0.0027 | 0.0034 | 0.0042 | 49% |
| Mo–O | 1.941 | 1 | 0.0021 | 0.0022 | 0.0024 | 0.0027 | 0.0034 | 0.0042 | 49% |
| Mo–O | 1.947 | 1 | 0.0021 | 0.0022 | 0.0024 | 0.0027 | 0.0034 | 0.0042 | 48% |
| Mo–O | 1.950 | 1 | 0.0021 | 0.0022 | 0.0024 | 0.0027 | 0.0034 | 0.0042 | 49% |
| Mo–O | 1.952 | 1 | 0.0022 | 0.0023 | 0.0025 | 0.0029 | 0.0037 | 0.0045 | 46% |
| Mo–O | 1.955 | 1 | 0.0022 | 0.0022 | 0.0025 | 0.0029 | 0.0037 | 0.0046 | 46% |
| Mo–O | 1.959 | 1 | 0.0022 | 0.0022 | 0.0024 | 0.0027 | 0.0034 | 0.0042 | 66% |
| Mo–O | 1.961 | 1 | 0.0022 | 0.0023 | 0.0025 | 0.0029 | 0.0037 | 0.0045 | 45% |
| Mo–O | 1.961 | 1 | 0.0022 | 0.0023 | 0.0025 | 0.0029 | 0.0037 | 0.0046 | 46% |
| Mo–O | 1.966 | 1 | 0.0021 | 0.0022 | 0.0025 | 0.0029 | 0.0036 | 0.0045 | 47% |
| Mo–O | 1.971 | 1 | 0.0022 | 0.0022 | 0.0025 | 0.0029 | 0.0037 | 0.0046 | 46% |
| Mo–O | 1.971 | 1 | 0.0023 | 0.0023 | 0.0025 | 0.0028 | 0.0035 | 0.0044 | 65% |
| Mo–O | 1.973 | 1 | 0.0023 | 0.0023 | 0.0025 | 0.0028 | 0.0035 | 0.0043 | 66% |
| Mo–O | 1.977 | 1 | 0.0023 | 0.0023 | 0.0025 | 0.0028 | 0.0035 | 0.0043 | 66% |
| Mo–O | 1.983 | 1 | 0.0023 | 0.0023 | 0.0025 | 0.0029 | 0.0036 | 0.0045 | 64% |
| Mo–O | 1.984 | 1 | 0.0023 | 0.0023 | 0.0025 | 0.0028 | 0.0035 | 0.0043 | 66% |
| Mo–O | 1.985 | 1 | 0.0023 | 0.0023 | 0.0025 | 0.0028 | 0.0035 | 0.0043 | 65% |
| Mo–O | 1.986 | 1 | 0.0023 | 0.0023 | 0.0025 | 0.0028 | 0.0035 | 0.0043 | 65% |
| Mo–O | 1.989 | 1 | 0.0023 | 0.0023 | 0.0025 | 0.0029 | 0.0036 | 0.0045 | 67% |
| Mo–O | 1.991 | 1 | 0.0024 | 0.0024 | 0.0026 | 0.0030 | 0.0038 | 0.0047 | 65% |
| Mo–O | 1.993 | 1 | 0.0024 | 0.0024 | 0.0026 | 0.0030 | 0.0037 | 0.0046 | 64% |
| Mo–O | 1.994 | 1 | 0.0023 | 0.0024 | 0.0026 | 0.0030 | 0.0037 | 0.0046 | 62% |
| Mo–O | 1.997 | 1 | 0.0024 | 0.0024 | 0.0026 | 0.0030 | 0.0039 | 0.0048 | 64% |
| Mo–O | 1.998 | 1 | 0.0024 | 0.0024 | 0.0026 | 0.0030 | 0.0038 | 0.0047 | 62% |
| Mo–O | 1.998 | 1 | 0.0024 | 0.0024 | 0.0026 | 0.0030 | 0.0038 | 0.0047 | 64% |
| Mo–O | 1.999 | 1 | 0.0024 | 0.0024 | 0.0027 | 0.0031 | 0.0039 | 0.0049 | 65% |
| Mo–O | 1.999 | 1 | 0.0024 | 0.0024 | 0.0026 | 0.0030 | 0.0039 | 0.0048 | 65% |
| Mo–O | 2.002 | 1 | 0.0024 | 0.0024 | 0.0026 | 0.0030 | 0.0038 | 0.0047 | 63% |
| Mo–O | 2.003 | 1 | 0.0024 | 0.0024 | 0.0026 | 0.0030 | 0.0038 | 0.0047 | 63% |
| Mo–O | 2.004 | 1 | 0.0024 | 0.0024 | 0.0026 | 0.0030 | 0.0038 | 0.0047 | 62% |
| Mo–O | 2.014 | 1 | 0.0024 | 0.0025 | 0.0027 | 0.0032 | 0.0041 | 0.0051 | 63% |
| Mo–O | 2.017 | 1 | 0.0025 | 0.0025 | 0.0027 | 0.0032 | 0.0041 | 0.0051 | 62% |
| Mo–O | 2.024 | 1 | 0.0025 | 0.0026 | 0.0028 | 0.0033 | 0.0042 | 0.0053 | 62% |
| Mo–O | 2.027 | 1 | 0.0025 | 0.0025 | 0.0027 | 0.0031 | 0.0040 | 0.0050 | 62% |
| Mo–O | 2.083 | 1 | 0.0025 | 0.0027 | 0.0030 | 0.0036 | 0.0047 | 0.0059 | 46% |
| Mo–O | 2.090 | 1 | 0.0026 | 0.0027 | 0.0031 | 0.0037 | 0.0048 | 0.0061 | 45% |
| Mo–O | 2.106 | 1 | 0.0028 | 0.0029 | 0.0033 | 0.0040 | 0.0053 | 0.0068 | 42% |
| Mo–O | 2.112 | 1 | 0.0028 | 0.0029 | 0.0034 | 0.0041 | 0.0054 | 0.0069 | 42% |
| Mo–O | 2.126 | 1 | 0.0029 | 0.0030 | 0.0035 | 0.0043 | 0.0058 | 0.0073 | 44% |
| Mo–O | 2.133 | 1 | 0.0029 | 0.0031 | 0.0037 | 0.0046 | 0.0061 | 0.0078 | 39% |
| Mo–O | 2.136 | 1 | 0.0029 | 0.0031 | 0.0037 | 0.0045 | 0.0060 | 0.0077 | 41% |
| Mo–O | 2.139 | 1 | 0.0029 | 0.0031 | 0.0036 | 0.0045 | 0.0060 | 0.0076 | 39% |
| Mo–O | 2.154 | 1 | 0.0029 | 0.0031 | 0.0036 | 0.0045 | 0.0060 | 0.0076 | 38% |
| Mo–O | 2.155 | 1 | 0.0030 | 0.0031 | 0.0037 | 0.0046 | 0.0062 | 0.0079 | 38% |
| Mo–O | 2.158 | 1 | 0.0030 | 0.0032 | 0.0038 | 0.0046 | 0.0062 | 0.0079 | 38% |
| Mo–O | 2.159 | 1 | 0.0029 | 0.0031 | 0.0036 | 0.0045 | 0.0060 | 0.0076 | 38% |
| Mo–O | 2.159 | 1 | 0.0030 | 0.0033 | 0.0040 | 0.0050 | 0.0067 | 0.0086 | 38% |
| Mo–O | 2.163 | 1 | 0.0029 | 0.0031 | 0.0036 | 0.0044 | 0.0059 | 0.0075 | 40% |
| Mo–O | 2.167 | 1 | 0.0030 | 0.0032 | 0.0037 | 0.0046 | 0.0062 | 0.0079 | 40% |
| Mo–O | 2.175 | 1 | 0.0030 | 0.0031 | 0.0038 | 0.0046 | 0.0062 | 0.0079 | 38% |
| Mo–O | 2.180 | 1 | 0.0030 | 0.0032 | 0.0038 | 0.0047 | 0.0063 | 0.0081 | 37% |
| Mo–O | 2.180 | 1 | 0.0031 | 0.0035 | 0.0043 | 0.0055 | 0.0075 | 0.0096 | 31% |
| Mo–O | 2.183 | 1 | 0.0031 | 0.0033 | 0.0039 | 0.0049 | 0.0066 | 0.0084 | 37% |
| Mo–O | 2.185 | 1 | 0.0031 | 0.0033 | 0.0039 | 0.0049 | 0.0066 | 0.0085 | 38% |
| Mo–O | 2.185 | 1 | 0.0031 | 0.0033 | 0.0039 | 0.0049 | 0.0066 | 0.0084 | 36% |
| Mo–O | 2.190 | 1 | 0.0031 | 0.0033 | 0.0040 | 0.0051 | 0.0068 | 0.0087 | 36% |
| Mo–O | 2.217 | 1 | 0.0034 | 0.0036 | 0.0044 | 0.0055 | 0.0075 | 0.0097 | 35% |
| Mo–O | 2.223 | 1 | 0.0034 | 0.0036 | 0.0044 | 0.0056 | 0.0076 | 0.0098 | 33% |
| Ba–O | 2.690 | 1 | 0.0037 | 0.0040 | 0.0052 | 0.0068 | 0.0095 | 0.0123 | 34% |
| Ba–O | 2.709 | 1 | 0.0036 | 0.0043 | 0.0061 | 0.0082 | 0.0115 | 0.0150 | 33% |
| Ba–O | 2.719 | 1 | 0.0036 | 0.0043 | 0.0059 | 0.0079 | 0.0112 | 0.0146 | 29% |
| Ba–O | 2.752 | 1 | 0.0042 | 0.0049 | 0.0067 | 0.0090 | 0.0128 | 0.0167 | 29% |
| Ba–O | 2.754 | 1 | 0.0039 | 0.0046 | 0.0065 | 0.0087 | 0.0124 | 0.0162 | 24% |
| Ba–O | 2.755 | 1 | 0.0046 | 0.0053 | 0.0074 | 0.0101 | 0.0144 | 0.0188 | 26% |
| Ba–O | 2.756 | 1 | 0.0038 | 0.0047 | 0.0067 | 0.0091 | 0.0129 | 0.0169 | 22% |
| Ba–O | 2.757 | 1 | 0.0043 | 0.0050 | 0.0069 | 0.0093 | 0.0133 | 0.0173 | 25% |
| Ba–O | 2.771 | 1 | 0.0043 | 0.0050 | 0.0070 | 0.0095 | 0.0135 | 0.0177 | 29% |
| Ba–O | 2.783 | 1 | 0.0043 | 0.0050 | 0.0070 | 0.0094 | 0.0134 | 0.0175 | 22% |
| Ba–O | 2.787 | 1 | 0.0039 | 0.0048 | 0.0069 | 0.0093 | 0.0133 | 0.0174 | 18% |
| Ba–O | 2.797 | 1 | 0.0049 | 0.0058 | 0.0083 | 0.0114 | 0.0163 | 0.0214 | 21% |
| Ba–O | 2.800 | 1 | 0.0039 | 0.0049 | 0.0071 | 0.0096 | 0.0137 | 0.0180 | 19% |
| Ba–O | 2.800 | 1 | 0.0040 | 0.0047 | 0.0064 | 0.0085 | 0.0121 | 0.0157 | 26% |
| Ba–O | 2.803 | 1 | 0.0040 | 0.0049 | 0.0071 | 0.0096 | 0.0137 | 0.0179 | 20% |
| Ba–O | 2.804 | 1 | 0.0044 | 0.0051 | 0.0072 | 0.0097 | 0.0138 | 0.0181 | 27% |
| Ba–O | 2.804 | 1 | 0.0045 | 0.0053 | 0.0076 | 0.0103 | 0.0148 | 0.0193 | 22% |
| Ba–O | 2.806 | 1 | 0.0039 | 0.0048 | 0.0070 | 0.0095 | 0.0135 | 0.0177 | 24% |
| Ba–O | 2.806 | 1 | 0.0041 | 0.0050 | 0.0071 | 0.0097 | 0.0138 | 0.0181 | 17% |
| Ba–O | 2.809 | 1 | 0.0046 | 0.0057 | 0.0083 | 0.0113 | 0.0163 | 0.0213 | 19% |
| Ba–O | 2.809 | 1 | 0.0043 | 0.0054 | 0.0079 | 0.0108 | 0.0155 | 0.0203 | 18% |
| Ba–O | 2.810 | 1 | 0.0045 | 0.0053 | 0.0076 | 0.0104 | 0.0148 | 0.0194 | 26% |
| Ba–O | 2.812 | 1 | 0.0041 | 0.0047 | 0.0064 | 0.0086 | 0.0121 | 0.0158 | 26% |
| Ba–O | 2.815 | 1 | 0.0049 | 0.0062 | 0.0092 | 0.0127 | 0.0183 | 0.0240 | 14% |
| Ba–O | 2.816 | 1 | 0.0042 | 0.0052 | 0.0076 | 0.0104 | 0.0149 | 0.0195 | 19% |
| Ba–O | 2.819 | 1 | 0.0050 | 0.0059 | 0.0086 | 0.0119 | 0.0171 | 0.0224 | 24% |
| Ba–O | 2.821 | 1 | 0.0040 | 0.0046 | 0.0063 | 0.0084 | 0.0118 | 0.0154 | 25% |
| Ba–O | 2.824 | 1 | 0.0040 | 0.0048 | 0.0069 | 0.0094 | 0.0134 | 0.0175 | 19% |
| Ba–O | 2.827 | 1 | 0.0045 | 0.0053 | 0.0075 | 0.0102 | 0.0146 | 0.0191 | 26% |
| Ba–O | 2.832 | 1 | 0.0043 | 0.0053 | 0.0079 | 0.0108 | 0.0155 | 0.0203 | 17% |
| Ba–O | 2.832 | 1 | 0.0046 | 0.0055 | 0.0079 | 0.0108 | 0.0155 | 0.0203 | 19% |
| Ba–O | 2.838 | 1 | 0.0041 | 0.0051 | 0.0075 | 0.0102 | 0.0146 | 0.0191 | 13% |
| Ba–O | 2.847 | 1 | 0.0046 | 0.0055 | 0.0080 | 0.0110 | 0.0158 | 0.0207 | 23% |
| Ba–O | 2.848 | 1 | 0.0044 | 0.0056 | 0.0085 | 0.0117 | 0.0168 | 0.0221 | 14% |
| Ba–O | 2.855 | 1 | 0.0049 | 0.0064 | 0.0098 | 0.0136 | 0.0197 | 0.0259 | 18% |
| Ba–O | 2.868 | 1 | 0.0047 | 0.0057 | 0.0083 | 0.0113 | 0.0163 | 0.0213 | 20% |
| Ba–O | 2.868 | 1 | 0.0044 | 0.0056 | 0.0084 | 0.0117 | 0.0168 | 0.0220 | 20% |
| Ba–O | 2.887 | 1 | 0.0044 | 0.0052 | 0.0075 | 0.0102 | 0.0146 | 0.0191 | 20% |
| Ba–O | 2.889 | 1 | 0.0045 | 0.0057 | 0.0085 | 0.0117 | 0.0169 | 0.0221 | 10% |
| Ba–O | 2.901 | 1 | 0.0048 | 0.0061 | 0.0092 | 0.0128 | 0.0185 | 0.0243 | 20% |
| Ba–O | 2.915 | 1 | 0.0052 | 0.0069 | 0.0106 | 0.0149 | 0.0216 | 0.0284 | 13% |
| Ba–O | 2.927 | 1 | 0.0045 | 0.0055 | 0.0080 | 0.0109 | 0.0157 | 0.0205 | 16% |
| Ba–O | 2.928 | 1 | 0.0047 | 0.0058 | 0.0086 | 0.0119 | 0.0171 | 0.0224 | 14% |
| Ba–O | 2.969 | 1 | 0.0050 | 0.0063 | 0.0096 | 0.0133 | 0.0192 | 0.0253 | 11% |
| Pb–O | 2.354 | 1 | 0.0038 | 0.0047 | 0.0065 | 0.0088 | 0.0126 | 0.0164 | 43% |
| Pb–O | 2.389 | 1 | 0.0042 | 0.0058 | 0.0087 | 0.0120 | 0.0174 | 0.0228 | 28% |
| Pb–O | 2.403 | 1 | 0.0039 | 0.0047 | 0.0065 | 0.0088 | 0.0125 | 0.0163 | 28% |
| Pb–O | 2.414 | 1 | 0.0040 | 0.0049 | 0.0070 | 0.0096 | 0.0137 | 0.0179 | 24% |
| Pb–O | 2.415 | 1 | 0.0048 | 0.0070 | 0.0110 | 0.0155 | 0.0225 | 0.0296 | 18% |
| Pb–O | 2.419 | 1 | 0.0045 | 0.0061 | 0.0092 | 0.0127 | 0.0184 | 0.0242 | 24% |
| Pb–O | 2.428 | 1 | 0.0043 | 0.0053 | 0.0077 | 0.0105 | 0.0150 | 0.0197 | 24% |
| Pb–O | 2.428 | 1 | 0.0049 | 0.0074 | 0.0118 | 0.0167 | 0.0243 | 0.0321 | 21% |
| Pb–O | 2.481 | 1 | 0.0061 | 0.0115 | 0.0199 | 0.0289 | 0.0426 | 0.0564 | 3% |
| Pb–O | 2.498 | 1 | 0.0084 | 0.0207 | 0.0383 | 0.0564 | 0.0839 | 0.1116 | −45% |
| Pb–O | 2.516 | 1 | 0.0078 | 0.0199 | 0.0367 | 0.0540 | 0.0804 | 0.1068 | −22% |
| Pb–O | 2.589 | 1 | 0.0089 | 0.0217 | 0.0401 | 0.0591 | 0.0879 | 0.1168 | −44% |
| Pb–O | 2.629 | 1 | 0.0047 | 0.0069 | 0.0110 | 0.0155 | 0.0225 | 0.0296 | 7% |
| Pb–O | 2.636 | 1 | 0.0106 | 0.0303 | 0.0573 | 0.0850 | 0.1267 | 0.1686 | −58% |
| Pb–O | 2.637 | 1 | 0.0046 | 0.0078 | 0.0131 | 0.0187 | 0.0273 | 0.0361 | 9% |
| Pb–O | 2.665 | 1 | 0.0047 | 0.0081 | 0.0137 | 0.0196 | 0.0287 | 0.0379 | 5% |
| Pb–O | 2.726 | 1 | 0.0079 | 0.0174 | 0.0316 | 0.0463 | 0.0688 | 0.0914 | −28% |
| Pb–O | 2.739 | 1 | 0.0069 | 0.0126 | 0.0221 | 0.0320 | 0.0473 | 0.0628 | −17% |
| Pb–O | 2.746 | 1 | 0.0058 | 0.0097 | 0.0163 | 0.0235 | 0.0345 | 0.0456 | −5% |
| Ba–Sr | 3.276 | 1 | 0.0020 | 0.0025 | 0.0040 | 0.0057 | 0.0084 | 0.0111 | 44% |
| Ba–Sr | 3.847 | 1 | 0.0026 | 0.0040 | 0.0069 | 0.0100 | 0.0148 | 0.0197 | 25% |
| Ba–Sr | 3.861 | 1 | 0.0025 | 0.0037 | 0.0064 | 0.0093 | 0.0137 | 0.0181 | 27% |
| Ba–Sr | 3.861 | 1 | 0.0026 | 0.0038 | 0.0065 | 0.0095 | 0.0140 | 0.0185 | 26% |
| Ba–Sr | 3.905 | 1 | 0.0029 | 0.0047 | 0.0082 | 0.0121 | 0.0179 | 0.0237 | 26% |
| Ba–Sr | 3.925 | 1 | 0.0027 | 0.0042 | 0.0072 | 0.0106 | 0.0156 | 0.0207 | 24% |
| Ba–Pb | 3.298 | 1 | 0.0015 | 0.0022 | 0.0037 | 0.0053 | 0.0079 | 0.0104 | 51% |
| Ba–Pb | 3.322 | 1 | 0.0016 | 0.0022 | 0.0037 | 0.0054 | 0.0080 | 0.0106 | 49% |
| Ba–Pb | 3.324 | 1 | 0.0016 | 0.0022 | 0.0037 | 0.0054 | 0.0079 | 0.0105 | 49% |
| Ba–Pb | 3.712 | 1 | 0.0023 | 0.0046 | 0.0086 | 0.0127 | 0.0189 | 0.0252 | 43% |
| Ba–Pb | 3.752 | 1 | 0.0021 | 0.0039 | 0.0072 | 0.0105 | 0.0157 | 0.0208 | 31% |
| Ba–Pb | 3.770 | 1 | 0.0027 | 0.0066 | 0.0125 | 0.0186 | 0.0278 | 0.0369 | 33% |
| Ba–Pb | 3.777 | 1 | 0.0023 | 0.0049 | 0.0091 | 0.0134 | 0.0200 | 0.0266 | 25% |
| Ba–Pb | 3.780 | 1 | 0.0021 | 0.0039 | 0.0070 | 0.0103 | 0.0154 | 0.0205 | 29% |
| Ba–Pb | 3.882 | 1 | 0.0036 | 0.0108 | 0.0210 | 0.0313 | 0.0468 | 0.0623 | 33% |
| Ba–Pb | 3.927 | 1 | 0.0028 | 0.0069 | 0.0131 | 0.0194 | 0.0289 | 0.0385 | 28% |

Where a shell is narrow, a measurement sees its thermal σ² and the static variance of its lengths added together. By kind, and split at any gap of over 0.2 Å, these are:

| Pair | Contacts in the primitive cell | Mean length (Å) | Static variance (Å²) | Thermal σ² at 20 K (Å²) | At 300 K | Range of lengths (Å) | Range of σ² at 300 K |
| --- | --- | --- | --- | --- | --- | --- | --- |
| Sr–O | 44 | 2.769 | 0.0117 | 0.0055 | 0.0158 | 2.576 to 2.975 | 0.0081 to 0.0247 |
| Mo–O | 72 | 2.029 | 0.0093 | 0.0025 | 0.0034 | 1.901 to 2.223 | 0.0025 to 0.0056 |
| Ba–O | 44 | 2.819 | 0.0033 | 0.0043 | 0.0104 | 2.690 to 2.969 | 0.0068 to 0.0149 |
| Pb–O | 19 | 2.532 | 0.0165 | 0.0058 | 0.0281 | 2.354 to 2.746 | 0.0088 to 0.0850 |
| Ba–Sr from 3.28 Å | 1 | 3.276 | 0.0000 | 0.0020 | 0.0057 | 3.276 to 3.276 | 0.0057 to 0.0057 |
| Ba–Sr from 3.85 Å | 5 | 3.880 | 0.0009 | 0.0027 | 0.0103 | 3.847 to 3.925 | 0.0093 to 0.0121 |
| Ba–Pb from 3.30 Å | 3 | 3.315 | 0.0001 | 0.0016 | 0.0054 | 3.298 to 3.324 | 0.0053 to 0.0054 |
| Ba–Pb from 3.71 Å | 7 | 3.800 | 0.0050 | 0.0026 | 0.0166 | 3.712 to 3.927 | 0.0103 to 0.0313 |

#### Pair distribution

Every pair within 13.5 Å adds a Gaussian of variance σ² at its distance. With ρᵢⱼ(r) the pairs of two elements per Å and per atom, each counted from both of its atoms, ρ the atoms per Å³ and w an element's weight, G(r) = Σ wᵢ·wⱼ·ρᵢⱼ(r)/(⟨w⟩²·r) − 4πr·ρ. Here ρ = 1/12.698. For X-rays w is taken as the atomic number, and for neutrons it is the natural element's scattering length in pymatgen's table. At 300 K, in 1/Å²:

| r (Å) | X-rays | neutrons |
| --- | --- | --- |
| 1.20 | −1.19 | −1.19 |
| 1.30 | −1.29 | −1.29 |
| 1.40 | −1.39 | −1.39 |
| 1.50 | −1.48 | −1.48 |
| 1.60 | −1.58 | −1.58 |
| 1.70 | −1.68 | −1.68 |
| 1.80 | −1.70 | −1.63 |
| 1.90 | −0.14 | 1.32 |
| 2.00 | 0.48 | 2.54 |
| 2.10 | −0.93 | 0.02 |
| 2.20 | −1.19 | −0.42 |
| 2.30 | −1.72 | −1.46 |
| 2.40 | −1.17 | −1.27 |
| 2.50 | −0.05 | −0.59 |
| 2.60 | −1.32 | −0.21 |
| 2.70 | −0.46 | 2.70 |
| 2.80 | 0.31 | 6.04 |
| 2.90 | −0.35 | 4.14 |
| 3.00 | −1.42 | 0.14 |
| 3.10 | −1.20 | −1.12 |
| 3.20 | 0.19 | −0.78 |
| 3.30 | 2.06 | −0.58 |
| 3.40 | 3.75 | −0.85 |
| 3.50 | 5.50 | −0.73 |
| 3.60 | 2.97 | −1.55 |
| 3.70 | 0.70 | −2.17 |
| 3.80 | 0.98 | −1.46 |
| 3.90 | 0.27 | −1.21 |
| 4.00 | −2.32 | −2.11 |
| 4.10 | −2.92 | −1.89 |
| 4.20 | −2.11 | −1.25 |
| 4.30 | 0.20 | 0.58 |
| 4.40 | 2.11 | 1.66 |
| 4.50 | 2.53 | 1.64 |
| 4.60 | 2.13 | 2.22 |
| 4.70 | 0.93 | 3.01 |
| 4.80 | −0.06 | 3.82 |
| 4.90 | −0.91 | 3.22 |
| 5.00 | −1.56 | 0.91 |
| 5.10 | −1.85 | −1.21 |
| 5.20 | −2.24 | −2.60 |
| 5.30 | −2.29 | −3.24 |
| 5.40 | −2.20 | −3.26 |
| 5.50 | −2.14 | −2.55 |
| 5.60 | −1.77 | −1.27 |
| 5.70 | 0.07 | 0.20 |
| 5.80 | 1.69 | 1.41 |
| 5.90 | −0.44 | 0.48 |
| 6.00 | −1.55 | 0.45 |
| 6.10 | −1.09 | 0.79 |
| 6.20 | 0.07 | 1.00 |
| 6.30 | 1.94 | 1.87 |
| 6.40 | 3.39 | 2.17 |
| 6.50 | 3.23 | 0.88 |
| 6.60 | 1.70 | −0.70 |
| 6.70 | 0.53 | −1.65 |
| 6.80 | −0.13 | −2.12 |
| 6.90 | −0.30 | −2.24 |
| 7.00 | 0.50 | −1.61 |
| 7.10 | −0.28 | −1.12 |
| 7.20 | −1.04 | −0.21 |
| 7.30 | 0.69 | 2.71 |
| 7.40 | 3.97 | 6.08 |
| 7.50 | 2.95 | 4.75 |
| 7.60 | −0.40 | 0.85 |
| 7.70 | −1.31 | −1.38 |
| 7.80 | −2.16 | −2.97 |
| 7.90 | −2.04 | −3.18 |
| 8.00 | −1.65 | −2.57 |

#### Kinetic energies and isotopes

An atom's kinetic energy K is half of its share of every mode's energy, and its mean force constant is its mass times its mean square angular frequency. K exceeds the classical 3kT/2 by an amount that, when hot, goes as the force constant over the mass, so among one element's sites the stiffest draws the heavy isotopes most. Modes too soft to count elsewhere are given their classical energy here. For a nominal isotope one unit heavier than the element's mean mass m, whether or not it has one, ln β = (K/kT − 3/2)/(m + 1), to first order in the mass. For the first site below at 300 K that is (53.242/25.852 − 1.5)/(16.00 + 1) = 32.91×10⁻³. Between two phases at equilibrium the difference of their 1000 ln β is the vibrational part of the fractionation, per thousand. In the heaviest elements the nucleus's size matters more.

| Element | Atoms | Nearest neighbour (Å) | K at 20 K (meV) | K at 300 K | K at 600 K | Force constant (N/m) | 1000 ln β at 300 K | At 600 K |
| --- | --- | --- | --- | --- | --- | --- | --- | --- |
| O | 1 | 1.941 | 39.951 | 53.242 | 85.414 | 206 | 32.91 | 8.94 |
| O | 1 | 1.959 | 42.146 | 54.379 | 86.026 | 222 | 35.50 | 9.64 |
| O | 1 | 1.973 | 42.083 | 54.297 | 85.971 | 220 | 35.31 | 9.57 |
| O | 1 | 1.911 | 41.478 | 54.103 | 85.896 | 219 | 34.87 | 9.49 |
| O | 1 | 2.154 | 33.920 | 49.002 | 82.938 | 139 | 23.26 | 6.12 |
| O | 1 | 2.136 | 33.550 | 48.799 | 82.825 | 136 | 22.80 | 6.00 |
| O | 1 | 1.950 | 40.818 | 53.663 | 85.638 | 212 | 33.87 | 9.20 |
| O | 1 | 1.983 | 41.300 | 53.707 | 85.620 | 211 | 33.97 | 9.18 |
| O | 1 | 1.971 | 41.576 | 53.926 | 85.752 | 214 | 34.47 | 9.32 |
| O | 1 | 1.901 | 41.301 | 53.994 | 85.833 | 217 | 34.62 | 9.42 |
| O | 1 | 2.155 | 33.122 | 48.466 | 82.637 | 131 | 22.05 | 5.78 |
| O | 1 | 2.185 | 32.446 | 48.112 | 82.441 | 126 | 21.24 | 5.56 |
| O | 1 | 1.913 | 42.840 | 55.047 | 86.463 | 234 | 37.02 | 10.13 |
| O | 1 | 1.985 | 41.173 | 53.785 | 85.684 | 213 | 34.15 | 9.25 |
| O | 1 | 1.991 | 40.703 | 53.417 | 85.461 | 206 | 33.31 | 8.99 |
| O | 1 | 1.927 | 40.535 | 53.473 | 85.528 | 209 | 33.44 | 9.07 |
| O | 1 | 2.083 | 36.065 | 50.438 | 83.757 | 161 | 26.53 | 7.05 |
| O | 1 | 2.126 | 33.888 | 48.964 | 82.914 | 138 | 23.18 | 6.10 |
| O | 1 | 1.910 | 41.755 | 54.327 | 86.031 | 222 | 35.38 | 9.64 |
| O | 1 | 1.977 | 39.910 | 53.108 | 85.310 | 203 | 32.61 | 8.82 |
| O | 1 | 1.984 | 40.074 | 53.290 | 85.421 | 206 | 33.02 | 8.95 |
| O | 1 | 1.937 | 41.210 | 53.564 | 85.536 | 208 | 33.65 | 9.08 |
| O | 1 | 2.217 | 31.836 | 47.711 | 82.215 | 120 | 20.33 | 5.30 |
| O | 1 | 2.163 | 34.266 | 49.026 | 82.938 | 139 | 23.32 | 6.12 |
| O | 1 | 1.912 | 41.361 | 54.070 | 85.891 | 219 | 34.80 | 9.48 |
| O | 1 | 1.989 | 39.924 | 53.120 | 85.312 | 203 | 32.64 | 8.82 |
| O | 1 | 1.998 | 39.447 | 52.758 | 85.099 | 197 | 31.81 | 8.58 |
| O | 1 | 1.927 | 40.923 | 53.653 | 85.621 | 211 | 33.85 | 9.18 |
| O | 1 | 2.159 | 33.650 | 48.647 | 82.727 | 133 | 22.46 | 5.88 |
| O | 1 | 2.180 | 33.409 | 48.522 | 82.660 | 132 | 22.17 | 5.81 |
| O | 1 | 1.941 | 42.619 | 54.521 | 86.095 | 223 | 35.82 | 9.71 |
| O | 1 | 1.999 | 40.768 | 53.392 | 85.441 | 206 | 33.26 | 8.97 |
| O | 1 | 1.986 | 40.782 | 53.454 | 85.485 | 207 | 33.40 | 9.02 |
| O | 1 | 1.955 | 39.768 | 53.073 | 85.300 | 203 | 32.53 | 8.81 |
| O | 1 | 2.167 | 34.769 | 49.142 | 82.988 | 140 | 23.58 | 6.18 |
| O | 1 | 2.106 | 34.807 | 49.425 | 83.168 | 145 | 24.23 | 6.39 |
| Sr | 1 | 2.593 | 11.139 | 39.982 | 78.164 | 85 | 0.53 | 0.13 |
| Sr | 1 | 2.656 | 10.556 | 39.847 | 78.095 | 75 | 0.47 | 0.12 |
| Sr | 1 | 2.576 | 11.589 | 40.088 | 78.218 | 92 | 0.57 | 0.14 |
| Sr | 1 | 2.617 | 11.556 | 40.052 | 78.199 | 90 | 0.56 | 0.14 |
| Mo | 1 | 1.930 | 24.625 | 44.796 | 80.696 | 485 | 2.40 | 0.63 |
| Mo | 1 | 1.915 | 24.811 | 44.967 | 80.796 | 501 | 2.47 | 0.65 |
| Mo | 1 | 1.901 | 24.260 | 44.707 | 80.656 | 479 | 2.37 | 0.62 |
| Mo | 1 | 1.910 | 24.741 | 44.951 | 80.791 | 501 | 2.46 | 0.65 |
| Mo | 1 | 1.911 | 24.359 | 44.760 | 80.684 | 484 | 2.39 | 0.62 |
| Mo | 1 | 1.913 | 24.629 | 44.846 | 80.728 | 490 | 2.42 | 0.63 |
| Mo | 1 | 1.940 | 24.316 | 44.636 | 80.608 | 471 | 2.34 | 0.61 |
| Mo | 1 | 1.940 | 24.774 | 44.879 | 80.743 | 493 | 2.43 | 0.64 |
| Mo | 1 | 1.927 | 24.608 | 44.821 | 80.715 | 488 | 2.41 | 0.63 |
| Mo | 1 | 1.912 | 24.339 | 44.771 | 80.695 | 486 | 2.39 | 0.63 |
| Mo | 1 | 1.927 | 24.299 | 44.669 | 80.632 | 476 | 2.35 | 0.61 |
| Mo | 1 | 1.939 | 24.546 | 44.756 | 80.675 | 482 | 2.39 | 0.62 |
| Ba | 1 | 2.709 | 10.924 | 39.894 | 78.118 | 123 | 0.31 | 0.08 |
| Ba | 1 | 2.719 | 10.847 | 39.878 | 78.110 | 121 | 0.31 | 0.08 |
| Ba | 1 | 2.752 | 11.084 | 39.927 | 78.135 | 126 | 0.32 | 0.08 |
| Ba | 1 | 2.690 | 11.130 | 39.946 | 78.145 | 129 | 0.33 | 0.08 |
| Pb | 1 | 2.389 | 7.523 | 39.418 | 77.880 | 107 | 0.12 | 0.03 |
| Pb | 1 | 2.414 | 7.249 | 39.381 | 77.861 | 101 | 0.11 | 0.03 |
| Pb | 1 | 2.403 | 6.819 | 39.340 | 77.841 | 94 | 0.10 | 0.03 |
| Pb | 1 | 2.354 | 7.265 | 39.369 | 77.855 | 99 | 0.11 | 0.03 |

### Limits

As a test, six supercells were drawn from the harmonic phonons' own distribution of displacements, with zero-point motion. This is the rms force that the harmonic constants miss in them, as a share of the whole, at the first of 100, 300 and 600 K where it passes 40%. The test's supercell is smaller than the phonons', and has harmonic constants of its own. A large share need not shift an element's mean frequency much.

| T (K) | All atoms of ordering F2-1 | O | Sr | Mo | Ba | Pb |
| --- | --- | --- | --- | --- | --- | --- |
| 100 | 17% | 14% | 22% | 17% | 16% | 40% |
| 600 | 47% | 45% | 40% | 27% | 30% | 85% |

| T (K) | All atoms of ordering F2-20 | O | Sr | Mo | Ba | Pb |
| --- | --- | --- | --- | --- | --- | --- |
| 300 | 21% | 20% | 26% | 20% | 19% | 44% |

| T (K) | All atoms of ordering F2-219 | Ba | Mo | O | Pb | Sr |
| --- | --- | --- | --- | --- | --- | --- |
| 100 | 17% | 17% | 18% | 15% | 49% | 21% |
| 600 | 51% | 31% | 26% | 49% | 89% | 39% |

The motion is harmonic, so the peaks are symmetric. These values have no error bar of their own. The potential has no spins, so magnetic order, its heat capacity and its coupling to the lattice are left out. With the force constants interpolated between the supercell's own wave vectors, ordering F2-219 has imaginary modes down to 0.51i THz, which are left out of any sum that meets them. At q = (0, 1/2, 1/2) in the conventional cell's reciprocal axes, interpolation gives 0.51i THz, and a supercell that holds that wave vector gives 0.48i THz. So the structure may distort when cold, and values that hang on the lowest modes are unsure. In ordering F2-1 47% of the rms force at 600 K isn't harmonic, so its values at that temperature and above are rough. For Pb in ordering F2-1 40% of the rms force isn't harmonic at 100 K, so that element's motion is rough from there. For Pb in ordering F2-20 44% of the rms force isn't harmonic at 300 K, so that element's motion is rough from there. In ordering F2-219 51% of the rms force at 600 K isn't harmonic, so its values at that temperature and above are rough. For Pb in ordering F2-219 49% of the rms force isn't harmonic at 100 K, so that element's motion is rough from there. No separate long-range electric term is added to the phonons, so the splitting of longitudinal from transverse optical modes is missing at Γ and rough near it.

## Fermi surface and conduction of BaSrMo3PbO9 (F2)

The bands are VASP's, in r²SCAN, with a Hubbard U where the polymorph has one.

The values are those of state F2-1, which stands for 60% of the polymorph at 300 K. The other orderings are left out.

The cell, in Å, is the one relaxed in r²SCAN+rVV10, with 30 atoms. Tensors are in its Cartesian frame.

```
    7.0129     0.0028    -0.0001
   -0.3534     7.4240    -0.0034
   -0.2745    -1.1657     7.3824
```

The density was found in r²SCAN without spin polarisation or U, in VASP, with plane waves to 500 eV on a 5×5×5 mesh. The levels were then calculated on a 10×10×10 mesh, at 504 distinct points, and BoltzTraP2's Fourier series carried them to a 75×75×75 one. All that took 7497 s on 16 CPUs (Intel Xeon). These are the levels of the 7 bands that come nearest to the Fermi level, in eV from VASP's value of it, at the 120 points where one is nearest.

| k | Band 130 | Band 131 | Band 132 | Band 133 | Band 134 | Band 135 | Band 136 |
| --- | --- | --- | --- | --- | --- | --- | --- |
| (0.1, 0.3, 0.1) | −0.794 | −0.558 | −0.256 | 0.001 | 0.598 | 0.644 | 0.736 |
| (0.5, 0.2, 0.3) | −0.815 | −0.670 | 0.002 | 0.248 | 0.351 | 0.854 | 0.884 |
| (−0.1, 0.2, 0.4) | −0.869 | −0.589 | −0.305 | −0.002 | 0.544 | 0.662 | 0.842 |
| (0.3, 0.3, 0.4) | −0.972 | −0.871 | −0.002 | 0.268 | 0.508 | 0.879 | 0.979 |
| (0.1, −0.3, 0.2) | −0.969 | −0.679 | −0.003 | 0.174 | 0.517 | 0.819 | 0.934 |
| (0, 0.5, 0.5) | −1.146 | −1.111 | 0.003 | 0.296 | 0.719 | 0.906 | 1.010 |
| (0.1, 0.1, 0.2) | −0.650 | −0.566 | −0.095 | −0.004 | 0.448 | 0.611 | 0.642 |
| (−0.1, 0.1, 0.4) | −0.728 | −0.671 | −0.178 | −0.004 | 0.435 | 0.626 | 0.835 |
| (0.3, 0.2, 0) | −0.684 | −0.570 | −0.137 | 0.005 | 0.550 | 0.613 | 0.699 |
| (0.1, −0.4, 0.3) | −1.087 | −0.895 | −0.005 | 0.230 | 0.627 | 0.919 | 0.948 |
| (0.1, 0.4, 0.5) | −1.099 | −1.079 | −0.005 | 0.292 | 0.682 | 0.903 | 1.008 |
| (0.3, 0, 0.2) | −0.663 | −0.555 | −0.138 | 0.006 | 0.537 | 0.636 | 0.688 |
| (−0.3, 0.1, 0.2) | −0.740 | −0.468 | 0.006 | 0.214 | 0.284 | 0.704 | 0.911 |
| (0, 0.1, 0.3) | −0.687 | −0.625 | −0.154 | −0.007 | 0.451 | 0.633 | 0.726 |
| (0.1, 0.5, 0.4) | −1.135 | −1.041 | 0.008 | 0.276 | 0.685 | 0.906 | 0.998 |
| (0.4, 0.3, 0.2) | −0.897 | −0.683 | −0.009 | 0.271 | 0.409 | 0.726 | 0.896 |
| (0.5, 0, 0) | −0.610 | −0.523 | −0.082 | −0.010 | 0.522 | 0.687 | 0.705 |
| (0.4, 0.1, 0) | −0.631 | −0.535 | −0.104 | 0.010 | 0.524 | 0.644 | 0.704 |
| (0.5, 0.4, 0.5) | −0.830 | −0.618 | −0.428 | −0.010 | 0.608 | 0.633 | 0.912 |
| (0.4, 0, 0.1) | −0.625 | −0.530 | −0.106 | 0.011 | 0.523 | 0.640 | 0.720 |
| (0.2, 0.1, 0.1) | −0.615 | −0.545 | −0.054 | 0.011 | 0.441 | 0.579 | 0.637 |
| (0.5, −0.1, 0.1) | −0.631 | −0.575 | −0.057 | −0.011 | 0.516 | 0.608 | 0.699 |
| (−0.1, 0.3, 0.3) | −0.899 | −0.541 | −0.345 | −0.011 | 0.598 | 0.677 | 0.788 |
| (0.1, 0.1, 0.3) | −0.776 | −0.546 | −0.253 | 0.012 | 0.561 | 0.660 | 0.764 |
| (0.5, 0.5, 0.4) | −0.824 | −0.651 | −0.404 | −0.012 | 0.611 | 0.664 | 0.876 |
| (−0.4, −0.4, 0.2) | −0.802 | −0.647 | −0.196 | 0.013 | 0.471 | 0.622 | 0.814 |
| (0.2, 0.4, 0.4) | −1.062 | −0.995 | 0.013 | 0.270 | 0.617 | 0.892 | 0.996 |
| (−0.3, 0.2, 0.5) | −0.769 | −0.665 | −0.205 | −0.013 | 0.424 | 0.614 | 0.888 |
| (0.5, 0.2, 0.2) | −0.751 | −0.672 | −0.014 | 0.287 | 0.365 | 0.720 | 0.827 |
| (0, −0.4, 0.4) | −1.100 | −1.052 | −0.014 | 0.278 | 0.691 | 0.912 | 0.992 |
| (−0.2, 0.1, 0.5) | −0.773 | −0.654 | −0.185 | 0.014 | 0.414 | 0.617 | 0.874 |
| (0, 0.4, 0) | −0.773 | −0.647 | −0.270 | 0.017 | 0.581 | 0.601 | 0.792 |
| (−0.4, 0.2, 0.1) | −0.778 | −0.499 | −0.018 | 0.262 | 0.331 | 0.709 | 0.774 |
| (−0.2, 0, 0.2) | −0.772 | −0.375 | −0.018 | 0.198 | 0.259 | 0.681 | 0.923 |
| (0, 0.3, 0.2) | −0.858 | −0.525 | −0.321 | 0.018 | 0.587 | 0.667 | 0.743 |
| (0.3, 0.3, 0.3) | −0.915 | −0.856 | −0.019 | 0.304 | 0.498 | 0.729 | 0.970 |
| (0, 0.1, 0.4) | −0.806 | −0.613 | −0.253 | −0.019 | 0.551 | 0.657 | 0.817 |
| (0.1, 0.3, 0) | −0.703 | −0.639 | −0.208 | 0.020 | 0.570 | 0.590 | 0.717 |
| (0, −0.1, 0.1) | −0.701 | −0.370 | 0.020 | 0.121 | 0.330 | 0.564 | 0.939 |
| (0.4, 0.5, 0.5) | −0.890 | −0.609 | −0.474 | 0.020 | 0.627 | 0.712 | 0.851 |
| (−0.1, 0.4, 0.2) | −0.877 | −0.584 | −0.323 | −0.021 | 0.590 | 0.672 | 0.805 |
| (0.2, −0.4, 0.2) | −1.062 | −0.670 | 0.021 | 0.165 | 0.490 | 0.899 | 0.928 |
| (0.2, 0.5, 0.3) | −1.106 | −0.866 | 0.021 | 0.224 | 0.586 | 0.905 | 0.970 |
| (−0.4, 0.3, 0.5) | −0.790 | −0.645 | −0.317 | −0.021 | 0.512 | 0.614 | 0.927 |
| (−0.1, 0, 0.1) | −0.664 | −0.304 | 0.022 | 0.133 | 0.253 | 0.549 | 0.938 |
| (−0.2, 0.5, 0.1) | −0.785 | −0.670 | −0.190 | −0.022 | 0.490 | 0.597 | 0.846 |
| (0, −0.2, 0.2) | −0.854 | −0.620 | −0.022 | 0.180 | 0.483 | 0.725 | 0.934 |
| (0.5, −0.4, 0.3) | −0.825 | −0.646 | −0.303 | 0.023 | 0.542 | 0.655 | 0.803 |
| (−0.2, 0.2, 0.5) | −0.839 | −0.643 | −0.270 | −0.023 | 0.520 | 0.646 | 0.845 |
| (0.5, 0.3, 0.1) | −0.904 | −0.497 | −0.025 | 0.247 | 0.330 | 0.735 | 0.835 |
| (−0.4, −0.2, 0.1) | −0.663 | −0.629 | −0.067 | −0.025 | 0.529 | 0.586 | 0.684 |
| (0.4, 0.3, 0.3) | −0.871 | −0.804 | 0.025 | 0.234 | 0.435 | 0.869 | 0.928 |
| (0.5, −0.3, 0.4) | −0.826 | −0.604 | −0.336 | 0.026 | 0.524 | 0.591 | 0.895 |
| (−0.3, −0.4, 0.1) | −0.809 | −0.622 | −0.187 | 0.027 | 0.466 | 0.597 | 0.829 |
| (0.4, −0.1, 0.2) | −0.651 | −0.617 | −0.061 | −0.027 | 0.520 | 0.586 | 0.704 |
| (0, 0.2, 0.3) | −0.852 | −0.525 | −0.314 | 0.027 | 0.559 | 0.671 | 0.772 |
| (0.1, 0.2, 0.1) | −0.664 | −0.572 | −0.073 | −0.029 | 0.467 | 0.584 | 0.645 |
| (0.1, −0.2, 0.1) | −0.808 | −0.446 | 0.029 | 0.119 | 0.383 | 0.658 | 0.941 |
| (0.3, 0.4, 0.2) | −1.024 | −0.694 | −0.029 | 0.264 | 0.461 | 0.738 | 0.948 |
| (−0.1, −0.1, 0.2) | −0.801 | −0.465 | −0.029 | 0.186 | 0.356 | 0.685 | 0.931 |
| (0.2, 0.4, 0.3) | −1.054 | −0.894 | −0.029 | 0.306 | 0.586 | 0.744 | 1.012 |
| (0.2, 0.3, 0.5) | −1.063 | −0.905 | −0.029 | 0.286 | 0.577 | 0.896 | 0.996 |
| (0.4, −0.2, 0.4) | −0.789 | −0.622 | −0.214 | 0.030 | 0.421 | 0.591 | 0.879 |
| (−0.4, 0.1, 0.3) | −0.845 | −0.485 | −0.031 | 0.248 | 0.278 | 0.820 | 0.890 |
| (0.4, 0.2, 0.4) | −0.935 | −0.666 | −0.031 | 0.272 | 0.377 | 0.872 | 0.941 |
| (−0.4, 0.2, 0.2) | −0.730 | −0.620 | 0.032 | 0.210 | 0.336 | 0.765 | 0.895 |
| (0.3, 0.4, 0.3) | −1.026 | −0.829 | 0.032 | 0.225 | 0.516 | 0.885 | 0.966 |
| (−0.4, 0.5, 0.3) | −0.783 | −0.681 | −0.297 | −0.032 | 0.551 | 0.642 | 0.883 |
| (0.1, 0.5, 0) | −0.827 | −0.621 | −0.295 | 0.033 | 0.569 | 0.594 | 0.830 |
| (−0.2, 0.1, 0.1) | −0.675 | −0.373 | 0.035 | 0.149 | 0.279 | 0.589 | 0.933 |
| (−0.2, 0.2, 0.4) | −0.751 | −0.661 | −0.195 | −0.035 | 0.442 | 0.632 | 0.832 |
| (0.4, 0.2, 0.3) | −0.841 | −0.721 | −0.036 | 0.312 | 0.399 | 0.716 | 0.911 |
| (0, −0.3, 0.3) | −0.998 | −0.869 | −0.036 | 0.234 | 0.610 | 0.894 | 0.926 |
| (0, 0.2, 0.2) | −0.708 | −0.567 | −0.116 | −0.037 | 0.461 | 0.618 | 0.658 |
| (0.2, 0, 0.3) | −0.709 | −0.603 | −0.166 | −0.037 | 0.564 | 0.651 | 0.708 |
| (−0.1, 0.1, 0.5) | −0.790 | −0.667 | −0.229 | −0.037 | 0.531 | 0.649 | 0.820 |
| (−0.3, 0.1, 0.1) | −0.700 | −0.434 | −0.038 | 0.267 | 0.310 | 0.629 | 0.769 |
| (−0.4, −0.4, 0.4) | −0.887 | −0.569 | −0.462 | 0.038 | 0.601 | 0.656 | 0.868 |
| (0.3, −0.2, 0.4) | −0.780 | −0.673 | −0.209 | −0.039 | 0.512 | 0.619 | 0.805 |
| (0.2, 0.2, 0) | −0.655 | −0.587 | −0.131 | 0.040 | 0.486 | 0.592 | 0.676 |
| (0.3, 0.5, 0.2) | −1.074 | −0.646 | 0.040 | 0.160 | 0.444 | 0.908 | 0.933 |
| (0.1, 0, 0.3) | −0.678 | −0.623 | −0.211 | 0.040 | 0.523 | 0.623 | 0.730 |
| (−0.1, 0.2, 0.3) | −0.739 | −0.608 | −0.170 | −0.040 | 0.459 | 0.642 | 0.729 |
| (0.5, 0.5, 0) | −1.041 | −0.329 | 0.042 | 0.077 | 0.246 | 0.875 | 0.926 |
| (0, 0.4, 0.1) | −0.820 | −0.622 | −0.267 | −0.042 | 0.604 | 0.656 | 0.778 |
| (0.2, −0.3, 0.1) | −0.944 | −0.460 | 0.042 | 0.111 | 0.369 | 0.781 | 0.941 |
| (0.2, 0, 0.2) | −0.627 | −0.580 | −0.130 | 0.042 | 0.494 | 0.622 | 0.646 |
| (−0.3, 0.5, 0.2) | −0.769 | −0.691 | −0.195 | −0.042 | 0.485 | 0.623 | 0.851 |
| (0.4, −0.4, 0.4) | −0.877 | −0.630 | −0.411 | 0.042 | 0.598 | 0.704 | 0.800 |
| (0.2, 0.2, 0.1) | −0.733 | −0.511 | −0.223 | 0.043 | 0.557 | 0.632 | 0.705 |
| (−0.4, 0.1, 0.2) | −0.757 | −0.519 | −0.043 | 0.291 | 0.319 | 0.709 | 0.785 |
| (0.3, 0.1, 0.1) | −0.664 | −0.503 | −0.172 | 0.044 | 0.532 | 0.638 | 0.707 |
| (0, 0, 0.4) | −0.758 | −0.633 | −0.259 | 0.044 | 0.515 | 0.623 | 0.852 |
| (−0.4, 0.4, 0.4) | −0.784 | −0.653 | −0.369 | −0.044 | 0.592 | 0.627 | 0.916 |
| (−0.1, −0.3, 0.4) | −1.064 | −0.923 | −0.044 | 0.276 | 0.619 | 0.912 | 0.973 |
| (0, 0, 0) | −0.628 | −0.233 | 0.045 | 0.078 | 0.241 | 0.494 | 0.946 |
| (0.2, 0.3, 0) | −0.734 | −0.624 | −0.169 | −0.045 | 0.588 | 0.655 | 0.699 |
| (0.2, 0.1, 0.2) | −0.719 | −0.503 | −0.226 | 0.045 | 0.545 | 0.652 | 0.693 |
| (−0.2, 0.5, 0.2) | −0.853 | −0.638 | −0.291 | −0.045 | 0.567 | 0.676 | 0.841 |
| (0.5, 0.3, 0.2) | −0.860 | −0.639 | 0.046 | 0.192 | 0.366 | 0.843 | 0.890 |
| (0.5, −0.2, 0.2) | −0.673 | −0.669 | −0.056 | −0.047 | 0.528 | 0.557 | 0.708 |
| (−0.1, 0.1, 0) | −0.668 | −0.288 | 0.048 | 0.086 | 0.281 | 0.534 | 0.944 |
| (−0.1, 0.4, 0.1) | −0.721 | −0.698 | −0.175 | −0.048 | 0.510 | 0.603 | 0.785 |
| (0.4, 0.4, 0.2) | −0.999 | −0.633 | 0.048 | 0.171 | 0.400 | 0.887 | 0.917 |
| (0.2, −0.1, 0.4) | −0.738 | −0.685 | −0.182 | −0.048 | 0.522 | 0.634 | 0.783 |
| (−0.4, 0.4, 0) | −1.008 | −0.337 | 0.049 | 0.080 | 0.257 | 0.847 | 0.930 |
| (0.1, 0.4, 0.4) | −1.084 | −1.043 | −0.049 | 0.347 | 0.674 | 0.759 | 1.061 |
| (0, 0.3, 0.1) | −0.697 | −0.638 | −0.133 | −0.050 | 0.509 | 0.602 | 0.698 |
| (0.4, −0.2, 0.3) | −0.717 | −0.679 | −0.123 | −0.050 | 0.526 | 0.575 | 0.753 |
| (0.3, −0.1, 0.3) | −0.677 | −0.668 | −0.111 | −0.050 | 0.524 | 0.611 | 0.725 |
| (0.3, −0.1, 0.4) | −0.782 | −0.605 | −0.188 | 0.050 | 0.402 | 0.608 | 0.847 |
| (−0.3, 0.2, 0.1) | −0.753 | −0.448 | 0.051 | 0.154 | 0.306 | 0.682 | 0.923 |
| (0.2, 0.3, 0.4) | −1.003 | −0.937 | −0.051 | 0.339 | 0.583 | 0.745 | 1.025 |
| (−0.3, 0.3, 0.4) | −0.770 | −0.650 | −0.287 | −0.051 | 0.515 | 0.631 | 0.861 |
| (0.4, 0.4, 0.1) | −1.006 | −0.489 | −0.052 | 0.234 | 0.339 | 0.741 | 0.893 |
| (−0.2, 0.3, 0.4) | −0.897 | −0.589 | −0.333 | −0.052 | 0.594 | 0.662 | 0.857 |
| (0.1, 0.2, 0.2) | −0.797 | −0.491 | −0.289 | 0.053 | 0.555 | 0.659 | 0.706 |
| (0.3, −0.4, 0.1) | −1.034 | −0.447 | 0.054 | 0.097 | 0.335 | 0.863 | 0.935 |
| (−0.3, 0.2, 0) | −0.811 | −0.354 | −0.055 | 0.232 | 0.311 | 0.677 | 0.780 |
| (−0.2, 0.2, 0) | −0.782 | −0.343 | 0.055 | 0.094 | 0.301 | 0.649 | 0.943 |

For the density VASP printed:

```
       N       E                     dE             d eps       ncg     rms          rms(c)
DAV:   1    -0.546336116422E+03   -0.54634E+03   -0.72346E+00 30400   0.152E+01    0.104E+01
DAV:   2    -0.546557546643E+03   -0.22143E+00   -0.40344E+00 37504   0.780E+00    0.725E+00
DAV:   3    -0.546303337017E+03    0.25421E+00   -0.34029E+00 35568   0.549E+00    0.521E+00
DAV:   4    -0.546265237995E+03    0.38099E-01   -0.48724E-01 38464   0.298E+00    0.120E+00
DAV:   5    -0.546257910505E+03    0.73275E-02   -0.63380E-02 38672   0.149E+00    0.523E-01
DAV:   6    -0.546256745545E+03    0.11650E-02   -0.11246E-02 36512   0.650E-01    0.311E-01
DAV:   7    -0.546256958822E+03   -0.21328E-03   -0.25718E-03 39216   0.273E-01    0.152E-01
DAV:   8    -0.546256994571E+03   -0.35749E-04   -0.21888E-04 20344   0.121E-01    0.393E-02
DAV:   9    -0.546257001919E+03   -0.73478E-05   -0.68856E-05 17928   0.673E-02    0.156E-02
DAV:  10    -0.546257007148E+03   -0.52294E-05   -0.45558E-05 16752   0.547E-02
   1 F= -.54625701E+03 E0= -.54624518E+03  d E =-.236603E-01
```

### The Fermi surface

Counting the electrons on the fine mesh at 300 K puts the Fermi level −23 meV from VASP's. The sheets are:

| Band | Share of the zone filled | States per eV and cell | Speed (10⁶ m/s) | Width (eV) |
| --- | --- | --- | --- | --- |
| 132 | 0.911 | 2.67 | 0.33 | 0.56 |
| 133 | 0.089 | 2.31 | 0.39 | 0.67 |

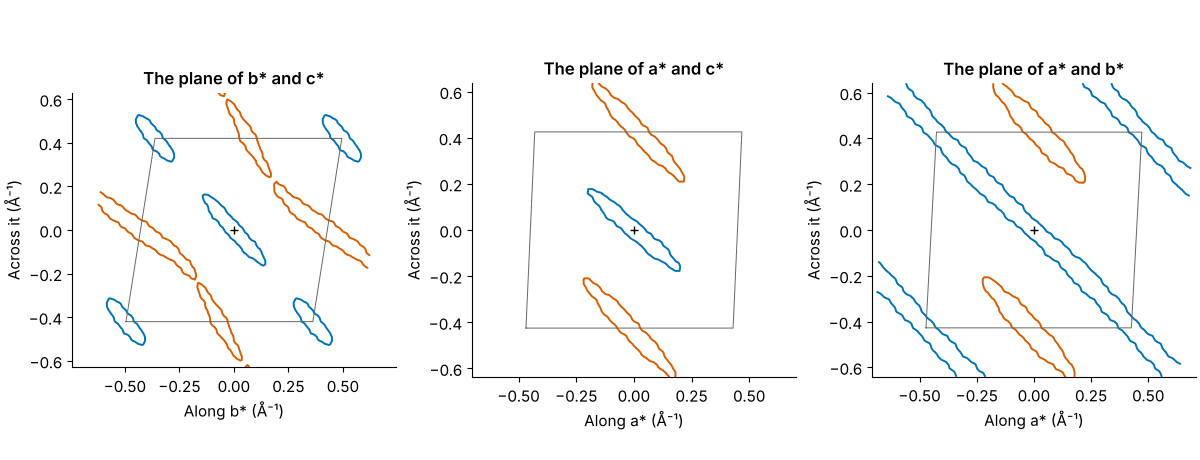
The Fermi surface of BaSrMo3PbO9 (F2), cut by three planes through Γ, which the cross marks. The grey outline is one cell of the reciprocal lattice, whose a*, b* and c* lie along the Cartesian directions (1.00, 0.05, 0.04), (0.00, 0.99, 0.16) and (0.00, 0.00, 1.00). Colours tell the bands apart.

### Conduction

With one time τ between collisions, σ/τ = e² ∑ vv (−∂f/∂E) over a unit volume. At 300 K, in 10¹⁹ S/(m s), it is:

```
    8.221     7.464     9.169
    7.464     7.502     8.409
    9.169     8.409    10.987
```

Each principal value gives a plasma energy ħ√(σ/τε₀). With one free path λ instead, σ/λ is the same sum with each term over its speed. In 10¹⁴ S/m² it is:

```
    1.991     1.787     2.177
    1.787     1.909     1.979
    2.177     1.979     2.694
```

2 bands cross the Fermi level, with 0.17 states per eV and atom and a root mean square speed of 0.36×10⁶ m/s. The unscreened plasma energies along the principal axes are 0.36, 0.57 and 3.6 eV. The product of the resistivity and the free path is 45×10⁻¹⁶ Ω m², the inverse of the mean σ/λ, which is for grains side by side.

| T (K) | Fermi level (meV) | States per eV and atom | σ/τ (S/(m s)) | σ/τ on the coarser mesh | S (μV/K) | S on the coarser mesh |
| --- | --- | --- | --- | --- | --- | --- |
| 300 | −23 | 0.166 | 8.90×10¹⁹ | 3.51×10¹⁹ | −5.3 | −1.8 |
| 600 | −17 | 0.150 | 9.22×10¹⁹ | 4.35×10¹⁹ | −4.5 | −10.0 |
| 900 | −12 | 0.152 | 9.54×10¹⁹ | 4.83×10¹⁹ | −5.8 | −12.3 |

### Limits

With the bands that adjoin them, those at the Fermi level span at least 2.2 eV. A large cell folds its bands, so one band's width doesn't show that the electrons are localised. The crystal conducts over twenty times better along (0.56, 0.52, 0.64) than across it. A metal so nearly one-dimensional is prone to a distortion or a spin wave that a larger cell would allow. Across that axis band transport hardly applies. Two bands touch within 0.1 eV of the Fermi level. The Fourier series rounds that crossing, which tends to make the density of states too high and the speeds too low. Spin–orbit coupling, which is strong on Pb, may split bands and reshape the sheets. A mesh twice as coarse, on the same density, changes the mean σ/τ by 61%, and a Fourier series smooths the places where bands cross. Spin–orbit coupling is left out. The time between collisions wasn't calculated, since that needs the coupling to phonons, so no resistivity is predicted. One time for all carriers often gives a metal's Seebeck coefficient the wrong sign.
